# Simulated properties of TlAgAs3AuO9, polymorph S32 (part 2 of 2)

The nominal charges in TlAgAs3AuO9 are Tl +1, Ag +1, As +5, Au +1 and O -2. A structure search gave the polymorphs and their orderings their names. “The learned potential” is the interatomic potential of that search. PET-MAD and PET-OMat are open learned potentials, and are named wherever they're used. These logs supplement a report on the compound, whose other calculations supply the inputs that aren't derived here.

S32, an ordered state, as relaxed in r²SCAN+rVV10 with no U, in fractional coordinates:
C2/m; a 14.684, b 8.462, c 6.412, α 90.0, β 102.9, γ 90.0
Tl 4i 0.632 0.500 0.023
Ag 4i 0.667 0.000 0.994
As 8j 0.668 0.831 0.496
As 4h 0.000 0.836 0.500
Au 4g 0.000 0.685 0.000
O 4i 0.641 0.000 0.654
O 8j 0.955 0.688 0.675
O 8j 0.785 0.808 0.668
O 4i 0.693 0.000 0.335
O 8j 0.882 0.807 0.345
O 4i 0.977 0.000 0.667
Tl has 6 O at 2.64–2.84 Å; Ag has 2 O at 2.13 Å; As has 6 O at 1.81–1.90 Å; Au has 2 O at 2.04 Å.
By those neighbours, the Tl polyhedra share edges with one another and form isolated groups; no two Ag share an anion; the As polyhedra share edges with one another and form sheets; no two Au share an anion. All the bonds between cations and anions together form a three-dimensional network.

A calculation below may use another cell or other axes, or relax the structure again.

## Native point defects in polymorph S32 of TlAgAs₃AuO₉

### The set-up

The host is state S32. Its space group is C2/m, with 30 atoms in its smallest cell.

Each defect is put in a supercell of 90 atoms, whose edges are 9.58, 10.62 and 11.58 Å and whose angles are 82.6°, 87.4° and 92.9°. A defect lies 9.58 Å from its nearest image. The supercell's vectors are the rows (−1, 0, −1), (−1, −1, 0) and (−1, 1, 1) in the small cell's. The cell is held at the perfect crystal's size and shape, as suits a dilute defect, and all the atoms move, with no symmetry imposed.

The energies are from VASP in r²SCAN+rVV10, with plane waves to 420 eV and lighter PAW datasets than the crystal's own relaxation had, as is usual for supercells. The supercell has one k-point, (0.230, −0.230, 0.250), chosen so that the waves of the shortest lattice vectors are small there, which is meant to average a defect level's dispersion. A second point, (0.188, −0.355, −0.208), is used to measure the error of that choice. VASP's output for the small cell, with these settings, ended as follows.

```
       N       E                     dE             d eps       ncg     rms          rms(c)
DAV:   1    -0.472268071418E+03   -0.47227E+03   -0.43308E+00  4170   0.833E+00    0.383E+00
DAV:   2    -0.472223159956E+03    0.44911E-01   -0.37406E-01  4245   0.290E+00    0.170E+00
DAV:   3    -0.472224511800E+03   -0.13518E-02   -0.39020E-02  4380   0.641E-01    0.100E+00
DAV:   4    -0.472225418212E+03   -0.90641E-03   -0.42798E-03  4740   0.343E-01    0.318E-01
DAV:   5    -0.472225528336E+03   -0.11012E-03   -0.13196E-03  4215   0.142E-01    0.905E-02
DAV:   6    -0.472225541190E+03   -0.12855E-04   -0.43816E-04  4410   0.817E-02    0.507E-02
DAV:   7    -0.472225516633E+03    0.24558E-04   -0.93729E-05  4560   0.451E-02    0.274E-02
DAV:   8    -0.472225528327E+03   -0.11695E-04   -0.21474E-05  2520   0.151E-02
   1 F= -.47222553E+03 E0= -.47222553E+03  d E =-.524025E-23

  free  energy   TOTEN  =      -472.22552833 eV
  energy  without entropy=     -472.22552833  energy(sigma->0) =     -472.22552833
```

The perfect supercell's runs took 2 min of wall time on 16 CPU cores. VASP's last iterations for it, and its energy in eV, were these.

```
       N       E                     dE             d eps       ncg     rms          rms(c)
...
DAV:   2    -0.141670153638E+04    0.16845E+00   -0.15617E+00   664   0.367E+00    0.304E+00
DAV:   3    -0.141669601544E+04    0.55209E-02   -0.33875E-01   744   0.119E+00    0.183E+00
DAV:   4    -0.141669718973E+04   -0.11743E-02   -0.37759E-02   880   0.595E-01    0.772E-01
DAV:   5    -0.141669880657E+04   -0.16168E-02   -0.15645E-02   672   0.272E-01    0.247E-01
DAV:   6    -0.141669826873E+04    0.53784E-03   -0.35209E-03   808   0.165E-01    0.118E-01
DAV:   7    -0.141669836228E+04   -0.93554E-04   -0.15082E-03   656   0.899E-02
   1 F= -.14166984E+04 E0= -.14166984E+04  d E =-.207691E-27

  free  energy   TOTEN  =     -1416.69836228 eV
  energy  without entropy=    -1416.69836228  energy(sigma->0) =    -1416.69836228
```

With the second sampling of k, which measures the error of the first, it gave this.

```
   1 F= -.14167814E+04 E0= -.14167814E+04  d E =-.102374E-11
```

Its levels round the gap, in eV, were these.

```
 k-point     1 :       0.2300   -0.2300    0.2500
  band No.  band energies     occupation
    307       3.5498      2.00000
    308       3.5669      2.00000
    309       3.5761      2.00000
    310       3.7107      2.00000
    311       4.0338      2.00000
    312       4.1758      2.00000
    313       6.1586      0.00000
    314       6.8064      0.00000
    315       7.0193      0.00000
    316       7.0223      0.00000
    317       7.2082      0.00000
    318       7.2145      0.00000
```

It printed this electrostatic potential at each atom, as an electron's energy in eV. Its atoms are O 1 to 54, As 55 to 72, Ag 73 to 78, Au 79 to 84 and Tl 85 to 90.

```
       1 -74.9477       2 -75.1897       3 -74.4890       4 -74.9334       5 -75.1888
       6 -74.5511       7 -74.9334       8 -74.5510       9 -75.1887      10 -74.9474
      11 -74.4887      12 -75.1897      13 -74.4919      14 -74.4869      15 -74.5473
      16 -74.4919      17 -74.5474      18 -74.4874      19 -74.9480      20 -75.1893
      21 -74.4885      22 -74.9335      23 -75.1881      24 -74.5509      25 -74.9336
      26 -74.5508      27 -75.1886      28 -74.9484      29 -74.4887      30 -75.1900
      31 -74.4921      32 -74.4871      33 -74.5472      34 -74.4921      35 -74.5473
      36 -74.4870      37 -74.9479      38 -75.1896      39 -74.4887      40 -74.9334
      41 -75.1883      42 -74.5512      43 -74.9338      44 -74.5508      45 -75.1889
      46 -74.9476      47 -74.4884      48 -75.1897      49 -74.4919      50 -74.4870
      51 -74.5473      52 -74.4923      53 -74.5471      54 -74.4869      55 -56.5442
      56 -56.5427      57 -56.5427      58 -56.5443      59 -56.5241      60 -56.5241
      61 -56.5442      62 -56.5427      63 -56.5427      64 -56.5442      65 -56.5241
      66 -56.5242      67 -56.5443      68 -56.5427      69 -56.5427      70 -56.5443
      71 -56.5241      72 -56.5242      73 -78.2516      74 -78.2516      75 -78.2516
      76 -78.2512      77 -78.2517      78 -78.2514      79 -73.6861      80 -73.6861
      81 -73.6861      82 -73.6861      83 -73.6860      84 -73.6861      85 -89.3452
      86 -89.3452      87 -89.3452      88 -89.3452      89 -89.3452      90 -89.3452
```

With these settings the largest force in the small cell was 0.075 eV/Å, so its atoms were relaxed again, which left 0.010 eV/Å on a 4×3×3 mesh. All the work on the small cell took 5 min of wall time on 60 CPU cores. The perfect supercell's energy is −1416.6984 eV, or −15.7411 eV per atom, against −472.2255/30 = −15.7409 from the small cell on that mesh. Defects are compared with the perfect supercell, and the second sampling shows how much of that difference cancels.

A defect's formation energy is

E_f = E_defect − E_perfect + E_corr − Σ n_i μ_i + q (E_v + E_F),

where n_i atoms of element i are added from a reservoir at the chemical potential μ_i, q is the defect's charge, E_v is the top of the valence band, E_F is the Fermi level above it, and E_corr removes what the charge owes to the cell's finite size. The sections that follow find each term.

### The band edges and the screening

These are the small cell's levels, in eV, at the k-points that hold the valence band's top and the conduction band's bottom.

```
 k-point    14 :       0.5000    0.3333    0.3333
  band No.  band energies     occupation
    101       3.0593      2.00000
    102       3.3152      2.00000
    103       3.9129      2.00000
    104       4.3558      2.00000
    105       7.3353      0.00000
    106       7.4839      0.00000
    107       7.5579      0.00000

 k-point     1 :       0.0000    0.0000    0.0000
  band No.  band energies     occupation
    102       3.2425      2.00000
    103       3.3178      2.00000
    104       3.5391      2.00000
    105       5.9540      0.00000
    106       7.2145      0.00000
    107       7.2942      0.00000
    108       7.4641      0.00000
```

In the small cell the valence band's top is at 4.356 eV and the conduction band's bottom at 5.954 eV, from the cell's mean electrostatic potential. That is a gap of 1.60 eV, against 1.62 eV with the fuller PAW datasets and cutoff of the crystal's own relaxation.

A semilocal gap is too narrow, and it's mostly the edges that are wrong, while a localised level stays nearly put against the mean potential. So the edges were also calculated in HSE06, at the same geometry, and both functionals were given the same 3×2×2 mesh. Together the two took 12 min of wall time on 60 CPU cores.

r²SCAN+rVV10 gave these levels at the two edges.

```
 k-point     6 :       0.3333    0.0000    0.5000
  band No.  band energies     occupation
    101       3.0272      2.00000
    102       3.1155      2.00000
    103       3.8596      2.00000
    104       4.2731      2.00000
    105       6.9786      0.00000
    106       7.4370      0.00000
    107       7.4440      0.00000

 k-point     1 :       0.0000    0.0000    0.0000
  band No.  band energies     occupation
    102       3.2424      2.00000
    103       3.3186      2.00000
    104       3.5375      2.00000
    105       5.9541      0.00000
    106       7.2148      0.00000
    107       7.2939      0.00000
    108       7.4642      0.00000
```

HSE06 gave these levels at the two edges.

```
 k-point     6 :       0.3333    0.0000    0.5000
  band No.  band energies     occupation
    101       2.3527      2.00000
    102       2.5409      2.00000
    103       3.3507      2.00000
    104       3.8015      2.00000
    105       7.4203      0.00000
    106       7.6358      0.00000
    107       7.8666      0.00000

 k-point     1 :       0.0000    0.0000    0.0000
  band No.  band energies     occupation
    102       2.5895      2.00000
    103       2.6968      2.00000
    104       3.1103      2.00000
    105       6.2897      0.00000
    106       7.6362      0.00000
    107       7.6443      0.00000
    108       7.8674      0.00000
```

| Edge on that mesh | r²SCAN+rVV10 (eV) | HSE06 (eV) | Shift (eV) |
|---|---|---|---|
| Valence top | 4.273 | 3.801 | −0.472 |
| Conduction bottom | 5.954 | 6.290 | +0.336 |

With those shifts E_v = 4.356 + (−0.472) = 3.884 eV, and the gap is 5.954 + (0.336) − (3.884) = 2.41 eV. All Fermi levels and transition levels below are measured from this E_v. The defects' own energies stay those of r²SCAN+rVV10. Spin–orbit coupling is left out.

A charged defect is screened by both the electrons and the relaxed ions, so its correction needs the static permittivity.

The tensor is the one that DFT gave for this polymorph's dielectric response, and its principal values are 11.1, 11.2 and 11.7.

| Static permittivity | x | y | z |
|---|---|---|---|
| x | 11.43 | 0.00 | −0.32 |
| y | 0.00 | 11.22 | 0.00 |
| z | −0.32 | 0.00 | 11.43 |

### The chemical potentials

The potentials must add up to the crystal's energy, and mustn't be so high that another phase would grow instead. From the competing phases that the structure search had relaxed in its learned potential, those that bound this region were picked, with the pure elements, and calculated with the supercells' settings. Each takes the form that that potential puts lowest at 0 K, or a nearly equal one, so molecular elements are solids or lone molecules with no thermal energy. A phase marked as estimated was too large, didn't finish or ended in a false electronic state, and keeps the height that the learned potential gives it against the calculated ones. A phase whose cell had already been relaxed in DFT, for the crystal's stability, keeps that cell, and only its atoms move. AgAs₂O₆ was first run without spin, and ended lower in a second run in that cell, which started with parallel moments. A large or difficult phase's cell was relaxed in the machine-learned potential that the table names, and only its atoms in DFT.

VASP's last line for each phase is this, with the cell that it's for.

```
As8O20          1 F= -.26675028E+03 E0= -.26675028E+03  d E =-.104981E-25
Au4O6           1 F= -.23770055E+03 E0= -.23770055E+03  d E =-.601584E-35
As2Au2O8        1 F= -.18567479E+03 E0= -.18567479E+03  d E =-.132572E-41
O8As2Ag6        1 F= -.21357952E+03 E0= -.21357882E+03  d E =-.141149E-02
As8O16          1 F= -.23916694E+03 E0= -.23916694E+03  d E =-.188766E-39
Au1             1 F= -.50384046E+02 E0= -.50383487E+02  d E =-.111702E-02
Ag1             1 F= -.21035940E+02 E0= -.21035164E+02  d E =-.155172E-02
As2             1 F= -.29191926E+02 E0= -.29191581E+02  d E =-.689278E-03
Ag3Au1          1 F= -.11373338E+03 E0= -.11373136E+03  d E =-.404892E-02
Ag1Au1          1 F= -.71586892E+02 E0= -.71585717E+02  d E =-.235041E-02
O6As2Ag2        1 F= -.11616240E+03 E0= -.11616240E+03  d E =-.319335E-12
As2O6Ag1        1 F= -.94649542E+02 E0= -.94644911E+02  d E =-.926225E-02  mag=     0.9996
Tl2As2O6        1 F= -.18226729E+03 E0= -.18226729E+03  d E =-.120654E-21
Tl2As2O8        1 F= -.19498791E+03 E0= -.19498791E+03  d E =-.120759E-39
O12As4Tl2       1 F= -.25634612E+03 E0= -.25634612E+03  d E =-.138562E-18
O28As8Tl8       1 F= -.75370037E+03 E0= -.75370037E+03  d E =-.502302E-26
Tl1Au3O6        1 F= -.24238465E+03 E0= -.24238465E+03  d E =-.389899E-32
Tl1Ag2As1O4     1 F= -.13984904E+03 E0= -.13984904E+03  d E =-.197032E-18
Ag2Au1          1 F= -.92645905E+02 E0= -.92643710E+02  d E =-.438931E-02
Ag3Au5          1 F= -.31553747E+03 E0= -.31552920E+03  d E =-.165520E-01
Ag1Au3          1 F= -.17242456E+03 E0= -.17242164E+03  d E =-.584209E-02
Tl4Ag6As6O24    1 F= -.60327708E+03 E0= -.60327708E+03  d E =-.168991E-05
Ag4Au1          1 F= -.13476530E+03 E0= -.13476209E+03  d E =-.642259E-02
O2              1 F= -.11352063E+02 E0= -.11352063E+02  d E =-.307837E-23  mag=     2.0000
Tl2             1 F= -.10563237E+03 E0= -.10563047E+03  d E =-.379779E-02
Ag8Au1          1 F= -.21890277E+03 E0= -.21889729E+03  d E =-.109605E-01
Ag1Au7          1 F= -.37394415E+03 E0= -.37393874E+03  d E =-.108170E-01
```

A phase's energy is its E0 over its atoms, and its formation energy is that less the pure elements' in the same proportions. For the crystal that is −15.7409 − (0.0667 × (−52.8152) + 0.0667 × (−21.0352) + 0.2000 × (−14.5958) + 0.0667 × (−50.3835) + 0.6000 × (−5.6760)) = −1.134 eV per atom.

| Phase | Space group | Energy (eV/atom) | Formation energy (eV/atom) | In the learned potential | Source | Wall time |
|---|---|---|---|---|---|---|
| As₂O₃ | Fd-3m | −10.5766 | −1.333 | −1.346 | estimated |  |
| As₂O₅ | P2_12_12_1 | −9.5268 | −1.302 | −1.311 | DFT | 49 min on 60 CPU cores, with the cell's relaxation |
| Au₂O₃ | Fdd2 | −23.7701 | −0.211 | −0.025 | DFT | 3 min on 60 CPU cores, with the cell's relaxation |
| AsAuO₄ | C2/c | −15.4729 | −0.859 | −0.812 | DFT | 15 min on 16 CPU cores, with the cell's relaxation |
| Ag₃AsO₄ | P-43n | −13.3487 | −0.798 | −0.772 | DFT | 9 min on 60 CPU cores, with the cell held |
| AsO₂ | Pnma | −9.9653 | −1.316 | −1.331 | DFT | 53 min on 60 CPU cores, with the cell's relaxation |
| Au | Fm-3m | −50.3835 | 0.000 | 0.000 | DFT | 2 min on 16 CPU cores, with the cell's relaxation |
| Ag | Fm-3m | −21.0352 | 0.000 | 0.000 | DFT | 1 min on 16 CPU cores, with the cell's relaxation |
| As | R-3m | −14.5958 | 0.000 | 0.000 | DFT | 6 min on 16 CPU cores, with the cell's relaxation |
| Ag₃Au | I4/mmm | −28.4328 | −0.061 | −0.051 | DFT | 57 s on 16 CPU cores, with the cell held |
| AgAu | P4/mmm | −35.7929 | −0.084 | −0.070 | DFT | 48 s on 16 CPU cores, with the cell held |
| AgAsO₃ | R-3 | −11.6162 | −1.084 | −1.054 | DFT | 2 min on 16 CPU cores, with the cell held |
| AgAs₂O₆ | P-31m | −10.5161 | −1.151 | −1.096 | DFT | 7 min on 16 CPU cores, with the cell's relaxation |
| TlAsO₃ | R-3 | −18.2267 | −1.339 | −1.283 | DFT | 6 min on 16 CPU cores, with the cell's relaxation |
| TlAsO₄ | I4_1/a | −16.2490 | −1.230 | −1.187 | DFT | 5 min on 16 CPU cores, with the cell's relaxation |
| TlAs₂O₆ | P-31m | −14.2415 | −1.346 | −1.308 | DFT | 2 min on 60 CPU cores, with the cell held |
| Tl₂As₂O₇ | P-1 | −17.1296 | −1.261 | −1.234 | DFT | 15 min on 60 CPU cores, with the cell held |
| TlAu₃O₆ | C2/m | −24.2385 | −0.436 | −0.266 | DFT | 6 min on 16 CPU cores, with the cell's relaxation |
| TlAg₂AsO₄ | I-42m | −17.4811 | −0.958 | −0.914 | DFT | 4 min on 16 CPU cores, with the cell's relaxation |
| Ag₂Au | Immm | −30.8812 | −0.063 | −0.059 | DFT | 6 min on 16 CPU cores, with the cell's relaxation |
| Ag₃Au₅ | Cmmm | −39.4411 | −0.063 | −0.062 | DFT | 8 min on 16 CPU cores, with the cell's relaxation |
| AgAu₃ | Pm-3m | −43.1054 | −0.059 | −0.052 | DFT | 6 min on 16 CPU cores, with the cell's relaxation |
| Tl₂Ag₃As₃O₁₂ | C2/c | −15.0819 | −1.050 | −1.031 | DFT, in PET-MAD's cell | 9 min on 60 CPU cores, with the cell held |
| Ag₄Au | I4/m | −26.9524 | −0.048 | −0.042 | DFT | 9 min on 16 CPU cores, with the cell's relaxation |
| O | a lone molecule | −5.6760 | 0.000 | 0.000 | DFT | 9 min on 16 CPU cores, with the cell held |
| Tl | P6_3/mmc | −52.8152 | 0.000 | 0.000 | DFT | 3 min on 16 CPU cores, with the cell's relaxation |
| Ag₈Au | I4/mmm | −24.3219 | −0.026 | −0.024 | DFT | 16 min on 16 CPU cores, with the cell's relaxation |
| AgAu₇ | Fm-3m | −46.7423 | −0.027 | −0.027 | DFT | 6 min on 16 CPU cores, with the cell's relaxation |
| TlAgAs₃AuO₉ | C2/m | −15.7409 | −1.134 |  | DFT |  |

With these settings the crystal lies 35 meV per atom above a mixture of Au, AgAsO₃ and TlAs₂O₆, so no chemical potentials make it stable. A choice has to be made, and the one made here is to raise every other phase by those 35 meV per atom. The crystal then just touches that mixture, and the potentials can move only as far as the mixture's own can. This describes a metastable crystal that is kept from splitting, and a potential can exceed its pure element's by that much.

Writing Δμ for a potential less the pure element's, the crystal requires 0.0667 Δμ(Tl) + 0.0667 Δμ(Ag) + 0.2000 Δμ(As) + 0.0667 Δμ(Au) + 0.6000 Δμ(O) = −1.134 eV. The region's corners are these, in eV.

| Δμ(Tl) | Δμ(Ag) | Δμ(As) | Δμ(Au) | Δμ(O) | Phases that it touches |
|---|---|---|---|---|---|
| −2.20 | −0.45 | −3.84 | 0.04 | −0.32 | Au, AgAsO₃, AgAs₂O₆, TlAs₂O₆, TlAu₃O₆ |
| −1.77 | −0.23 | −3.84 | 0.03 | −0.39 | Ag₃AsO₄, Au, AgAsO₃, TlAsO₄, TlAs₂O₆, TlAu₃O₆ |
| −1.70 | −0.20 | −1.44 | 0.03 | −1.20 | As₂O₃, AsO₂, Au, AgAsO₃, TlAs₂O₆, AgAu₃ |
| −1.70 | −0.20 | −3.68 | 0.03 | −0.46 | Ag₃AsO₄, Au, AgAsO₃, TlAs₂O₆, AgAu₃ |
| −2.20 | −0.45 | −2.61 | 0.04 | −0.73 | As₂O₅, Au, AgAsO₃, AgAs₂O₆, TlAs₂O₆ |
| −1.74 | −0.22 | −1.47 | 0.04 | −1.18 | As₂O₅, AsO₂, Au, AgAsO₃, TlAs₂O₆ |

Two conditions are followed in full, each the mean of the corners at one extreme. O-rich, where the crystal touches Au, AgAsO₃, AgAs₂O₆, TlAs₂O₆ and TlAu₃O₆, has Δμ = −2.20 eV for Tl, −0.45 eV for Ag, −3.84 eV for As, 0.04 eV for Au and −0.32 eV for O. O-poor, where the crystal touches As₂O₃, As₂O₅, AsO₂, Au, AgAsO₃ and TlAs₂O₆, has Δμ = −1.72 eV for Tl, −0.21 eV for Ag, −1.46 eV for As, 0.03 eV for Au and −1.19 eV for O.

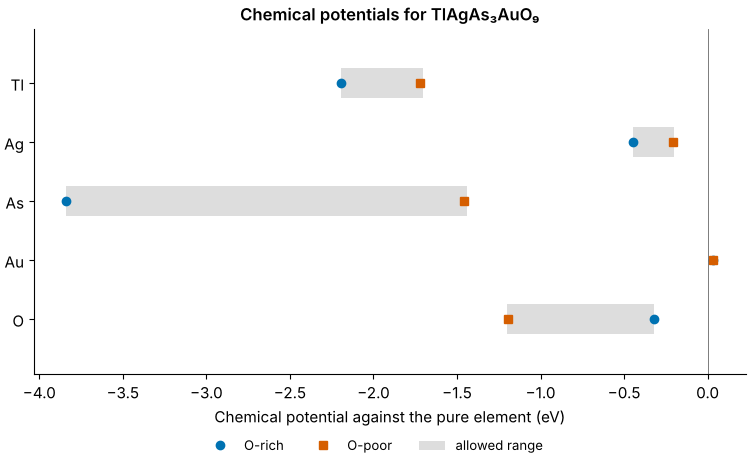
The range over which each element's chemical potential can vary, and its values under the two conditions that are used. The ranges aren't independent, since the potentials must add up to the crystal's own energy.

### Choosing each defect's site

The small cell has 11 distinct sites, and the widest corners of the atoms' Voronoi cells give 8 distinct voids. Its vectors are (1.456, 0.000, −6.245), (0.000, −8.462, 0.000) and (−7.342, 4.231, −0.024) Å.

| Site | Fractional coordinates | In the small cell | Nearest atom (Å) |
|---|---|---|---|
| Tl1 | 0.977 0.868 0.736 | 2 |  |
| Ag1 | 0.006 0.333 0.667 | 2 |  |
| As1 | 0.504 0.501 0.664 | 4 |  |
| As2 | 0.500 0.164 0.000 | 2 |  |
| Au1 | 0.000 0.315 0.000 | 2 |  |
| O1 | 0.346 0.359 0.718 | 2 |  |
| O2 | 0.325 0.357 0.090 | 4 |  |
| O3 | 0.332 0.407 0.430 | 4 |  |
| O4 | 0.665 0.307 0.613 | 2 |  |
| O5 | 0.655 0.311 0.235 | 4 |  |
| O6 | 0.333 0.023 0.046 | 2 |  |
| void 1 | 0.024 0.990 0.533 | 4 | 2.37 |
| void 2 | 0.991 0.931 0.349 | 4 | 2.17 |
| void 3 | 0.511 0.834 0.667 | 2 | 2.12 |
| void 4 | 0.500 0.508 0.000 | 1 | 2.08 |
| void 5 | 0.178 0.469 0.938 | 2 | 2.05 |
| void 6 | 0.026 0.925 0.003 | 4 | 2.02 |
| void 7 | 0.231 0.812 0.623 | 2 | 1.99 |
| void 8 | 0.155 0.565 0.129 | 2 | 1.98 |

Every vacancy, interstitial and antisite was first relaxed, shaken and neutral, in the potential PET-MAD, with the far atoms held, and the lowest site of each kind went on to DFT. Cations and anions were put on one another's sites only where their electronegativities are close. Such a potential knows no charge states, so a charged defect may prefer another site. The table gives the energy that it returned for each, in eV, with a star where the relaxation hadn't ended. The perfect supercell's was −545.453.

| Defect | Sites | Chosen |
|---|---|---|
| Tl vacancy | Tl1 −540.767 | Tl1 |
| Tl interstitial | void 1 −547.648; void 2 −547.894; void 3 −545.873*; void 4 −543.720; void 5 −547.957; void 6 −545.644*; void 7 −547.636*; void 8 −547.608* | void 5 |
| Tl-on-Ag antisite | Ag1 −545.264 | Ag1 |
| Tl-on-As antisite | As1 −538.135; As2 −538.250 | As2 |
| Tl-on-Au antisite | Au1 −544.746 | Au1 |
| Ag vacancy | Ag1 −541.841 | Ag1 |
| Ag interstitial | void 1 −548.073; void 2 −548.074; void 3 −546.671; void 4 −546.193; void 5 −546.192; void 6 −546.907; void 7 −547.025; void 8 −546.169 | void 2 |
| Ag-on-Tl antisite | Tl1 −544.662 | Tl1 |
| Ag-on-As antisite | As1 −537.357; As2 −537.351 | As1 |
| Ag-on-Au antisite | Au1 −545.351 | Au1 |
| As vacancy | As1 −529.952; As2 −530.475 | As2 |
| As interstitial | void 1 −548.714; void 2 −548.778; void 3 −546.354; void 4 −546.140; void 5 −548.775*; void 6 −548.282; void 7 −547.026; void 8 −547.701 | void 2 |
| As-on-Tl antisite | Tl1 −545.627 | Tl1 |
| As-on-Ag antisite | Ag1 −546.065 | Ag1 |
| As-on-Au antisite | Au1 −546.172 | Au1 |
| Au vacancy | Au1 −541.523 | Au1 |
| Au interstitial | void 1 −547.503; void 2 −547.466; void 3 −546.321; void 4 −546.513*; void 5 −547.916*; void 6 −546.726; void 7 −546.449; void 8 −547.678* | void 5 |
| Au-on-Tl antisite | Tl1 −543.743 | Tl1 |
| Au-on-Ag antisite | Ag1 −545.338 | Ag1 |
| Au-on-As antisite | As1 −538.773; As2 −538.726 | As1 |
| O vacancy | O1 −536.294; O2 −536.490; O3 −536.402; O4 −536.255; O5 −536.615; O6 −535.954 | O5 |
| O interstitial | void 1 −548.545; void 2 −548.848*; void 3 −547.615; void 4 −547.783; void 5 −548.683; void 6 −549.000; void 7 −548.110; void 8 −548.674 | void 6 |

Together these 66 relaxations took 3 min of wall time on 60 CPU cores.

### How a charged supercell is read

A charged supercell has a neutralising background, and its charge meets its own images. The correction is that of Kumagai and Oba: the energy of a point charge's lattice in the permittivity above is taken away, and so is q times the constant by which the potential at the far atoms differs from that point charge's. The scatter about that constant, to which strain, shifted layers and any carrier held far from the defect also add, goes into the error bar. One thing is added to their method. A host atom whose potential misses the far atoms' median by over 1.5 V, and five times their median miss, has usually changed its charge or its bonds. So it and its nearest neighbours aren't counted among the far atoms.

Each defect's orbitals are measured from the perfect supercell's highest filled level, 4.176 eV, after aligning the two cells' mean potentials. Those well inside its gap, which ends at 1.98 eV on this scale, are listed, with the last filled and first empty ones. That highest level isn't E_v, since the supercell's one k-point misses the true band edges. In the same functional those lie at 0.18 and 1.78 eV on this scale. Atoms are numbered as in each supercell.

An orbital spans 1/Σw² atoms, where w are its shares in the atoms' spheres. The perfect supercell's highest filled and lowest empty orbitals span 31.8 and 53.3. A carrier counts as gone to a band if its orbital spans over 40% as many atoms as that band's, and lies no more than 0.35 eV into the gap from it. If the orbital closely resembles the band's own, twice that depth is allowed. An orbital that spans at most 12 atoms, and is centred within 3.2 Å of the defect, always counts as the defect's own. So does one that is mostly on a single ion, or whose band's edge is itself a level of single ions.

### The defects, one by one

Each energy's error bar adds these in quadrature, in this order: its change with the second sampling of k, the charge times the scatter of the far atoms' potentials, and the energy that the optimiser still expected to gain, or that of the last three steps where a large force was left. The sum goes up to the next 0.01 eV, unless it's within 0.003 eV of the one below, and is never under 0.01 eV. In VASP's lines F is the free energy and E0 the energy without smearing, which is the one used, and the count of steps starts again whenever the program did. Each defect's first charges were guessed from its ions' nominal charges or valence electrons, and go up to three steps towards neutral or just past it. The cheaper defects at least got a further charge where the last had a half-filled level or lost a carrier to a band, and some a second start where two charges had relaxed to different structures. Where a cation can lose or gain a lone pair, a charge two away from the nominal one was also started that way, though its carriers may have ended elsewhere, as its orbitals show. A transition level's error bar is found in the same way, from the difference of its two states' changes with k and from their other parts, over the change of charge.

The nominal charges, +1 for Tl, +1 for Ag, +5 for As, +1 for Au and −2 for O, balance the formula and choose the charges and dopants that are tried. They needn't be the ions' real ones.

#### The Tl vacancy, on site Tl1

##### Charge +1, started with one Tl oxidised by two

VASP printed this energy after each step of the relaxation, in eV, and then these last iterations.

```
   1 F= -.13573367E+04 E0= -.13573367E+04  d E =-.721631E-06
   1 F= -.13621294E+04 E0= -.13621293E+04  d E =-.136213E+04
   2 F= -.13642335E+04 E0= -.13642330E+04  d E =-.136423E+04
   3 F= -.13640070E+04 E0= -.13640069E+04  d E =-.136401E+04
   4 F= -.13646340E+04 E0= -.13646339E+04  d E =-.136463E+04
   5 F= -.13647018E+04 E0= -.13647018E+04  d E =-.136470E+04
   6 F= -.13646319E+04 E0= -.13646319E+04  d E =-.136463E+04
   7 F= -.13648374E+04 E0= -.13648374E+04  d E =-.136484E+04
   8 F= -.13647074E+04 E0= -.13647074E+04  d E =-.136471E+04
   9 F= -.13648988E+04 E0= -.13648988E+04  d E =-.136490E+04
  10 F= -.13648618E+04 E0= -.13648618E+04  d E =-.136486E+04
  11 F= -.13649179E+04 E0= -.13649179E+04  d E =-.136492E+04
  12 F= -.13649152E+04 E0= -.13649152E+04  d E =-.136492E+04
  13 F= -.13649211E+04 E0= -.13649211E+04  d E =-.136492E+04
  14 F= -.13649184E+04 E0= -.13649184E+04  d E =-.136492E+04
  15 F= -.13649215E+04 E0= -.13649215E+04  d E =-.136492E+04
  16 F= -.13649199E+04 E0= -.13649199E+04  d E =-.136492E+04
  17 F= -.13649218E+04 E0= -.13649218E+04  d E =-.136492E+04
  18 F= -.13649203E+04 E0= -.13649203E+04  d E =-.136492E+04
   1 F= -.13649217E+04 E0= -.13649217E+04  d E =-.459007E-06

       N       E                     dE             d eps       ncg     rms          rms(c)
DAV:   1    -0.136496554613E+04   -0.13650E+04   -0.18079E+00   688   0.314E+00    0.111E+00
DAV:   2    -0.136493793059E+04    0.27616E-01   -0.25812E-01   672   0.131E+00    0.101E+00
DAV:   3    -0.136492721981E+04    0.10711E-01   -0.55577E-02   672   0.768E-01    0.485E-01
DAV:   4    -0.136492168568E+04    0.55341E-02   -0.29328E-02   752   0.505E-01    0.217E-01
DAV:   5    -0.136492186736E+04   -0.18168E-03   -0.93640E-03   672   0.235E-01    0.153E-01
DAV:   6    -0.136492172438E+04    0.14298E-03   -0.14928E-03   648   0.103E-01
   1 F= -.13649217E+04 E0= -.13649217E+04  d E =-.459007E-06

  free  energy   TOTEN  =     -1364.92172438 eV
  energy  without entropy=    -1364.92172393  energy(sigma->0) =    -1364.92172416
```

It started from the atoms of charge −1, with that cation's neighbours drawn in. In 20 steps F fell by 7.59 eV, E0 ended at −1364.9217 eV, and the largest force ended at 0.042 eV/Å. Its electrons are even in number, and this run had no unpaired spins. The relaxation and the second sampling of k took 15 min of wall time on 16 CPU cores.

Its atoms are O 1 to 54, As 55 to 72, Ag 73 to 78, Au 79 to 84 and Tl 85 to 89. These are the relaxed atoms nearest to the defect, and any others that moved far.

| Atom | From the defect (Å) | Offset x, y, z (Å) | Moved (Å) |
|---|---|---|---|
| O47 | 2.59 | 0.76 1.60 1.89 | 0.03 |
| O54 | 2.61 | 0.77 −1.61 1.91 | 0.02 |
| O31 | 2.82 | −1.74 0.00 −2.21 | 0.04 |
| O52 | 2.83 | −2.08 −0.01 1.92 | 0.03 |
| O8 | 2.84 | 0.33 1.65 −2.29 | 0.03 |
| O51 | 2.86 | 0.34 −1.65 −2.30 | 0.03 |
| Ag78 | 2.87 | 2.87 −0.01 −0.13 | 0.11 |
| Au83 | 3.25 | −1.91 −2.63 −0.16 | 0.03 |
| Au80 | 3.25 | −1.91 2.63 −0.16 | 0.04 |
| O46 | 3.51 | 2.88 0.00 2.00 | 0.01 |
| O48 | 3.66 | −1.73 2.63 1.87 | 0.02 |
| O23 | 3.67 | −1.72 −2.64 1.88 | 0.01 |
| Tl88 | 3.71 | −3.69 0.02 −0.35 | 0.12 |
| As60 | 3.72 | −1.18 1.38 −3.25 | 0.04 |

VASP's levels round the last filled one were these, in eV.

```
 k-point     1 :       0.2300   -0.2300    0.2500
  band No.  band energies     occupation
    300       2.9503      2.00000
    301       3.1437      2.00000
    302       3.1701      2.00000
    303       3.2296      2.00000
    304       3.2797      2.00000
    305       3.5964      2.00000
    306       3.7278      0.00000
    307       5.8567      0.00000
    308       6.4693      0.00000
    309       6.7060      0.00000
    310       6.7588      0.00000
    311       6.8720      0.00000
```

The mean potential at the atoms differs from the perfect cell's so that +0.312 eV is added to each, and the perfect cell's highest filled level, 4.176 eV, is taken away. The shares are from VASP's projections on the atoms.

| Band | Level (eV) | Filling | Atoms spanned | Largest shares |
|---|---|---|---|---|
| 305 | −0.27 | 1.00 | 23 | Tl88 12%, Au83 8%, Au82 6% |
| 306 | −0.14 | 0.00 | 32.4 | Ag73 6%, Ag76 5%, Tl86 5% |

The orbital that holds the hole, or part of it, spans 32.4 atoms and lies near the valence band's edge, so the hole has gone to the band. From this start the defect doesn't localise that carrier, so this isn't counted as a charge state of its own. The carrier is taken as free, which leaves out any weaker binding.

##### Charge 0

VASP printed this energy after each step of the relaxation, in eV, and then these last iterations.

```
   1 F= -.13605578E+04 E0= -.13605577E+04  d E =-.534539E-04  mag=     1.0015
   1 F= -.13598944E+04 E0= -.13598944E+04  d E =-.135989E+04  mag=     0.9992
   2 F= -.13610819E+04 E0= -.13610818E+04  d E =-.136108E+04  mag=     0.9990
   3 F= -.13609526E+04 E0= -.13609526E+04  d E =-.136095E+04  mag=     0.9990
   4 F= -.13611720E+04 E0= -.13611719E+04  d E =-.136117E+04  mag=     0.9990
   5 F= -.13611472E+04 E0= -.13611472E+04  d E =-.136115E+04  mag=     0.9990
   6 F= -.13611885E+04 E0= -.13611885E+04  d E =-.136119E+04  mag=     0.9990
   7 F= -.13611850E+04 E0= -.13611850E+04  d E =-.136119E+04  mag=     0.9990
   8 F= -.13611926E+04 E0= -.13611926E+04  d E =-.136119E+04  mag=     0.9990
   9 F= -.13611911E+04 E0= -.13611911E+04  d E =-.136119E+04  mag=     0.9990
  10 F= -.13611938E+04 E0= -.13611938E+04  d E =-.136119E+04  mag=     0.9990
   1 F= -.13611931E+04 E0= -.13611931E+04  d E =-.513104E-04  mag=     0.9990
   1 F= -.13611940E+04 E0= -.13611939E+04  d E =-.528564E-04  mag=     0.9989

       N       E                     dE             d eps       ncg     rms          rms(c)
DAV:   1    -0.136121281013E+04   -0.13612E+04   -0.91431E-01  1376   0.241E+00    0.790E-01
DAV:   2    -0.136120190468E+04    0.10905E-01   -0.86626E-02  1344   0.930E-01    0.532E-01
DAV:   3    -0.136119578788E+04    0.61168E-02   -0.11366E-02  1320   0.386E-01    0.291E-01
DAV:   4    -0.136119408465E+04    0.17032E-02   -0.16319E-02  1704   0.377E-01    0.161E-01
DAV:   5    -0.136119407896E+04    0.56898E-05   -0.40664E-03  1368   0.160E-01    0.118E-01
DAV:   6    -0.136119395942E+04    0.11954E-03   -0.17457E-03  1288   0.918E-02
   1 F= -.13611940E+04 E0= -.13611939E+04  d E =-.528564E-04  mag=     0.9989

  free  energy   TOTEN  =     -1361.19395942 eV
  energy  without entropy=    -1361.19390657  energy(sigma->0) =    -1361.19393300
```

It started from PET-MAD's structure, with the bonds round one or two ions bent to hold the extra charge, slightly shaken. In 13 steps F fell by 0.64 eV, E0 ended at −1361.1939 eV, and the largest force ended at 0.033 eV/Å. The cell's moment is 1.00 μB. The relaxation and the second sampling of k took 29 min of wall time on 16 CPU cores.

Its atoms are O 1 to 54, As 55 to 72, Ag 73 to 78, Au 79 to 84 and Tl 85 to 89. These are the relaxed atoms nearest to the defect, and any others that moved far or hold much spin, with the moments that VASP found in their spheres.

| Atom | From the defect (Å) | Offset x, y, z (Å) | Moved (Å) | Moment (μB) |
|---|---|---|---|---|
| O47 | 2.60 | 0.77 1.61 1.90 | 0.04 | 0.00 |
| O54 | 2.62 | 0.78 −1.61 1.91 | 0.03 | 0.00 |
| O31 | 2.80 | −1.74 0.00 −2.20 | 0.04 | 0.00 |
| O52 | 2.83 | −2.07 −0.01 1.93 | 0.03 | 0.01 |
| O8 | 2.83 | 0.34 1.65 −2.28 | 0.03 | 0.00 |
| Ag78 | 2.83 | 2.83 −0.01 −0.12 | 0.15 | 0.03 |
| O51 | 2.84 | 0.34 −1.65 −2.28 | 0.03 | 0.00 |
| Au83 | 3.26 | −1.90 −2.65 −0.14 | 0.02 | 0.01 |
| Au80 | 3.26 | −1.90 2.64 −0.15 | 0.02 | 0.03 |
| O46 | 3.51 | 2.88 0.00 2.01 | 0.02 | 0.01 |
| O48 | 3.66 | −1.72 2.63 1.88 | 0.02 | 0.00 |
| O23 | 3.67 | −1.72 −2.64 1.89 | 0.01 | 0.00 |
| As71 | 3.70 | −1.15 −1.37 −3.24 | 0.04 | 0.00 |
| As60 | 3.70 | −1.17 1.38 −3.23 | 0.04 | 0.00 |

VASP's levels round the last filled one were these, in eV.

```
 spin component 1
 k-point     1 :       0.2300   -0.2300    0.2500
  band No.  band energies     occupation
    301       3.1522      1.00000
    302       3.1943      1.00000
    303       3.2506      1.00000
    304       3.2981      1.00000
    305       3.6113      1.00000
    306       3.7287      0.99947
    307       5.8575      0.00000
    308       6.4679      0.00000
    309       6.7211      0.00000
    310       6.7558      0.00000
    311       6.8790      0.00000
    312       6.9627      0.00000
 spin component 2
 k-point     1 :       0.2300   -0.2300    0.2500
  band No.  band energies     occupation
    300       3.0256      1.00000
    301       3.2203      1.00000
    302       3.2615      1.00000
    303       3.3153      1.00000
    304       3.3666      1.00000
    305       3.6688      1.00000
    306       3.8213      0.00053
    307       5.8804      0.00000
    308       6.4915      0.00000
    309       6.7409      0.00000
    310       6.7729      0.00000
    311       6.8983      0.00000
```

The mean potential at the atoms differs from the perfect cell's so that +0.289 eV is added to each, and the perfect cell's highest filled level, 4.176 eV, is taken away. The shares are from VASP's projections on the atoms.

| Spin | Band | Level (eV) | Filling | Atoms spanned | Largest shares |
|---|---|---|---|---|---|
| up | 306 | −0.16 | 1.00 | 31.6 | Ag73 6%, Ag76 5%, Tl86 5% |
| up | 307 | 1.97 | 0.00 | 53.7 | Au79 4%, Au81 4%, Au84 4% |
| down | 305 | −0.22 | 1.00 | 23 | Tl88 11%, Au83 8%, Ag75 7% |
| down | 306 | −0.07 | 0.00 | 30.4 | Ag73 7%, Ag76 6%, Tl86 5% |

The orbital that holds the hole, or part of it, spans 30.4 atoms and lies near the valence band's edge, so the hole has gone to the band. From this start the defect doesn't localise that carrier, so this isn't counted as a charge state of its own. The carrier is taken as free, which leaves out any weaker binding.

##### Charge −1

VASP printed this energy after each step of the relaxation, in eV, and then these last iterations.

```
   1 F= -.13571557E+04 E0= -.13571557E+04  d E =-.160734E-11
   1 F= -.13568955E+04 E0= -.13568955E+04  d E =-.135690E+04
   2 F= -.13573088E+04 E0= -.13573088E+04  d E =-.135731E+04
   3 F= -.13572714E+04 E0= -.13572714E+04  d E =-.135727E+04
   4 F= -.13573583E+04 E0= -.13573583E+04  d E =-.135736E+04
   5 F= -.13573445E+04 E0= -.13573445E+04  d E =-.135734E+04
   6 F= -.13573656E+04 E0= -.13573656E+04  d E =-.135737E+04
   7 F= -.13573594E+04 E0= -.13573594E+04  d E =-.135736E+04
   8 F= -.13573673E+04 E0= -.13573673E+04  d E =-.135737E+04
   9 F= -.13573657E+04 E0= -.13573657E+04  d E =-.135737E+04
  10 F= -.13573678E+04 E0= -.13573678E+04  d E =-.135737E+04
   1 F= -.13573670E+04 E0= -.13573670E+04  d E =-.395961E-18
   1 F= -.13573675E+04 E0= -.13573675E+04  d E =-.143332E-17

       N       E                     dE             d eps       ncg     rms          rms(c)
DAV:   1    -0.135737727424E+04   -0.13574E+04   -0.73519E-01   640   0.187E+00    0.574E-01
DAV:   2    -0.135737034766E+04    0.69266E-02   -0.37173E-02   656   0.464E-01    0.369E-01
DAV:   3    -0.135736752847E+04    0.28192E-02   -0.92830E-03   672   0.269E-01    0.159E-01
DAV:   4    -0.135736761639E+04   -0.87920E-04   -0.44483E-03   704   0.156E-01    0.935E-02
DAV:   5    -0.135736754825E+04    0.68131E-04   -0.56568E-04   392   0.703E-02
   1 F= -.13573675E+04 E0= -.13573675E+04  d E =-.143332E-17

  free  energy   TOTEN  =     -1357.36754825 eV
  energy  without entropy=    -1357.36754825  energy(sigma->0) =    -1357.36754825
```

At this charge every ion could keep its nominal one. It started from the perfect crystal's positions, slightly shaken. In 13 steps F fell by 0.21 eV, E0 ended at −1357.3675 eV, and the largest force ended at 0.025 eV/Å. Its electrons are even in number, and this run had no unpaired spins. The relaxation and the second sampling of k took 15 min of wall time on 16 CPU cores.

Its atoms are O 1 to 54, As 55 to 72, Ag 73 to 78, Au 79 to 84 and Tl 85 to 89. These are the relaxed atoms nearest to the defect, and any others that moved far.

| Atom | From the defect (Å) | Offset x, y, z (Å) | Moved (Å) |
|---|---|---|---|
| O47 | 2.60 | 0.77 1.61 1.89 | 0.04 |
| O54 | 2.61 | 0.78 −1.62 1.89 | 0.04 |
| O31 | 2.80 | −1.74 0.00 −2.20 | 0.04 |
| Ag78 | 2.81 | 2.80 0.00 −0.12 | 0.18 |
| O52 | 2.81 | −2.06 0.00 1.91 | 0.02 |
| O8 | 2.83 | 0.34 1.65 −2.27 | 0.04 |
| O51 | 2.84 | 0.34 −1.66 −2.28 | 0.04 |
| Au83 | 3.27 | −1.90 −2.66 −0.15 | 0.00 |
| Au80 | 3.27 | −1.90 2.66 −0.16 | 0.01 |
| O46 | 3.52 | 2.89 −0.01 2.01 | 0.02 |
| O48 | 3.67 | −1.72 2.64 1.88 | 0.01 |
| O23 | 3.67 | −1.72 −2.65 1.88 | 0.01 |
| As60 | 3.70 | −1.16 1.38 −3.23 | 0.05 |
| As71 | 3.70 | −1.15 −1.38 −3.24 | 0.04 |

VASP's levels round the last filled one were these, in eV.

```
 k-point     1 :       0.2300   -0.2300    0.2500
  band No.  band energies     occupation
    301       3.2356      2.00000
    302       3.2948      2.00000
    303       3.3519      2.00000
    304       3.3922      2.00000
    305       3.6876      2.00000
    306       3.8341      2.00000
    307       5.8792      0.00000
    308       6.4868      0.00000
    309       6.7480      0.00000
    310       6.7773      0.00000
    311       6.9014      0.00000
    312       6.9774      0.00000
```

The mean potential at the atoms differs from the perfect cell's so that +0.267 eV is added to each, and the perfect cell's highest filled level, 4.176 eV, is taken away. The shares are from VASP's projections on the atoms.

| Band | Level (eV) | Filling | Atoms spanned | Largest shares |
|---|---|---|---|---|
| 306 | −0.07 | 1.00 | 28.4 | Ag73 8%, Ag76 6%, Ag75 5% |
| 307 | 1.97 | 0.00 | 53.9 | Au81 4%, Au79 4%, Au82 4% |

VASP's potentials at the atoms were these, in eV.

```
       1 -75.2646       2 -75.4653       3 -74.7830       4 -75.2219       5 -75.4997
       6 -74.8305       7 -75.2143       8 -74.6920       9 -75.4982      10 -75.2507
      11 -74.7939      12 -75.4195      13 -74.7578      14 -74.8184      15 -74.8619
      16 -74.7407      17 -74.8800      18 -74.7857      19 -75.1920      20 -75.4862
      21 -74.7980      22 -75.2230      23 -75.4615      24 -74.8248      25 -75.2609
      26 -74.8817      27 -75.4814      28 -75.2650      29 -74.7976      30 -75.5100
      31 -74.6631      32 -74.7064      33 -74.8189      34 -74.8044      35 -74.8550
      36 -74.8197      37 -75.1824      38 -75.4214      39 -74.7136      40 -75.1938
      41 -75.4227      42 -74.8455      43 -75.1588      44 -74.8093      45 -75.4020
      46 -75.1742      47 -74.5013      48 -75.4472      49 -74.8216      50 -74.7746
      51 -74.7018      52 -74.6010      53 -74.7720      54 -74.4946      55 -56.8270
      56 -56.8862      57 -56.8658      58 -56.8538      59 -56.8495      60 -56.7483
      61 -56.8745      62 -56.7884      63 -56.8869      64 -56.8769      65 -56.7987
      66 -56.8789      67 -56.7771      68 -56.8080      69 -56.7595      70 -56.7762
      71 -56.7774      72 -56.7977      73 -78.5433      74 -78.5694      75 -78.5078
      76 -78.5601      77 -78.5458      78 -78.1334      79 -73.9827      80 -73.8126
      81 -73.9488      82 -73.9328      83 -73.8116      84 -74.0031      85 -89.7287
      86 -89.7205      87 -89.7363      88 -89.5879      89 -89.7287
```

The point-charge model gives +0.170 eV for the images. Beyond 4.79 Å the 51 far atoms' potentials differ from the model's by +0.246 V, with a scatter of 0.033 V. So E_corr = 0.170 − (−1)(0.246) = +0.416 eV.

E_defect − E_perfect = −1357.3675 − (−1416.6984) = 59.331 eV.

With the second sampling of k the same atoms gave this.

```
   1 F= -.13574486E+04 E0= -.13574486E+04  d E =-.468571E-22
```

There the difference is −1357.4486 − (−1416.7814) = 59.333 eV. The error bar is √(0.002² + 0.033² + 0.001²), which is rounded to 0.04 eV.

Against the pure elements, with E_F = 0, E_f = 59.331 + (0.416) + (−52.815) + (−1)(3.884) = 3.05 ± 0.04 eV. It becomes 3.05 + (−2.20) = 0.85 eV when O-rich and 3.05 + (−1.72) = 1.33 eV when O-poor.

##### Its transition levels

Only charge −1 counts as a state of its own, so no level is found.

#### The Tl interstitial, from void 5

##### Charge +1

VASP printed this energy after each step of the relaxation, in eV, and then these last iterations.

```
   1 F= -.14746876E+04 E0= -.14746876E+04  d E =-.925453E-26
   1 F= -.14746462E+04 E0= -.14746462E+04  d E =-.147465E+04
   2 F= -.14748231E+04 E0= -.14748231E+04  d E =-.147482E+04
   3 F= -.14748028E+04 E0= -.14748028E+04  d E =-.147480E+04
   4 F= -.14748618E+04 E0= -.14748618E+04  d E =-.147486E+04
   5 F= -.14748577E+04 E0= -.14748577E+04  d E =-.147486E+04
   6 F= -.14748718E+04 E0= -.14748718E+04  d E =-.147487E+04
   7 F= -.14748696E+04 E0= -.14748696E+04  d E =-.147487E+04
   8 F= -.14748762E+04 E0= -.14748762E+04  d E =-.147488E+04
   9 F= -.14748741E+04 E0= -.14748741E+04  d E =-.147487E+04
  10 F= -.14748769E+04 E0= -.14748769E+04  d E =-.147488E+04
   1 F= -.14748758E+04 E0= -.14748758E+04  d E =-.405633E-23
   1 F= -.14748771E+04 E0= -.14748771E+04  d E =-.276050E-23

       N       E                     dE             d eps       ncg     rms          rms(c)
DAV:   1    -0.147489615233E+04   -0.14749E+04   -0.16756E+00   672   0.267E+00    0.883E-01
DAV:   2    -0.147488230046E+04    0.13852E-01   -0.91040E-02   684   0.746E-01    0.573E-01
DAV:   3    -0.147487720905E+04    0.50914E-02   -0.18142E-02   768   0.400E-01    0.300E-01
DAV:   4    -0.147487719214E+04    0.16909E-04   -0.10747E-02   800   0.262E-01    0.158E-01
DAV:   5    -0.147487704304E+04    0.14909E-03   -0.21267E-03   704   0.126E-01    0.897E-02
DAV:   6    -0.147487706965E+04   -0.26602E-04   -0.90653E-04   616   0.742E-02
   1 F= -.14748771E+04 E0= -.14748771E+04  d E =-.276050E-23

  free  energy   TOTEN  =     -1474.87706965 eV
  energy  without entropy=    -1474.87706965  energy(sigma->0) =    -1474.87706965
```

At this charge every ion could keep its nominal one. It started from PET-MAD's structure, slightly shaken. In 13 steps F fell by 0.19 eV, E0 ended at −1474.8771 eV, and the largest force ended at 0.030 eV/Å. Its electrons are even in number, and this run had no unpaired spins. The relaxation and the second sampling of k took 18 min of wall time on 16 CPU cores.

Its atoms are O 1 to 54, As 55 to 72, Ag 73 to 78, Au 79 to 84 and Tl 85 to 91. These are the relaxed atoms nearest to the defect, and any others that moved far.

| Atom | From the defect (Å) | Offset x, y, z (Å) | Moved (Å) |
|---|---|---|---|
| Tl91 (the defect's) | 0.00 | 0.00 0.00 0.00 |  |
| O22 | 2.55 | −0.67 −1.24 2.13 | 0.10 |
| O54 | 2.59 | −0.41 1.41 2.13 | 0.14 |
| O37 | 2.67 | −0.46 −1.25 −2.31 | 0.09 |
| O51 | 2.75 | −0.75 1.35 −2.28 | 0.07 |
| O50 | 2.79 | 1.67 0.32 −2.21 | 0.09 |
| O53 | 2.97 | 2.04 0.38 2.12 | 0.06 |
| Au83 | 3.02 | −3.00 0.30 −0.03 | 0.04 |
| Ag77 | 3.08 | 0.14 −3.08 −0.11 | 1.94 |
| Tl90 | 3.10 | 2.79 −1.31 −0.31 | 0.39 |
| As68 | 3.30 | 0.19 0.16 −3.29 | 0.09 |
| Tl89 | 3.36 | −1.19 3.15 0.09 | 0.19 |
| As62 | 3.40 | −1.30 0.16 3.14 | 0.11 |
| Ag78 | 3.48 | 1.83 2.96 −0.02 | 0.03 |

These pairs are much closer than any of their kind in the perfect crystal: Ag–Ag at 2.96 Å and Tl–Tl at 3.10 Å.

VASP's levels round the last filled one were these, in eV.

```
 k-point     1 :       0.2300   -0.2300    0.2500
  band No.  band energies     occupation
    313       3.7668      2.00000
    314       3.8145      2.00000
    315       3.9656      2.00000
    316       4.1192      2.00000
    317       4.3472      2.00000
    318       4.4328      2.00000
    319       6.4473      0.00000
    320       6.8391      0.00000
    321       7.0762      0.00000
    322       7.1462      0.00000
    323       7.2807      0.00000
    324       7.3936      0.00000
```

The mean potential at the atoms differs from the perfect cell's so that −0.253 eV is added to each, and the perfect cell's highest filled level, 4.176 eV, is taken away. The shares are from VASP's projections on the atoms.

| Band | Level (eV) | Filling | Atoms spanned | Largest shares |
|---|---|---|---|---|
| 318 | 0.00 | 1.00 | 27.4 | Ag73 9%, Ag75 9%, Au79 5% |
| 319 | 2.02 | 0.00 | 49.2 | Ag77 5%, Au82 5%, Ag76 4% |

VASP's potentials at the atoms were these, in eV.

```
       1 -74.7112       2 -74.8853       3 -74.1705       4 -74.7016       5 -74.9538
       6 -74.2258       7 -74.6011       8 -74.2922       9 -74.8683      10 -74.6669
      11 -74.1958      12 -74.8938      13 -74.2237      14 -74.2301      15 -74.2796
      16 -74.2348      17 -74.2582      18 -74.1926      19 -74.6857      20 -74.9544
      21 -74.2675      22 -74.3321      23 -74.8602      24 -74.3545      25 -74.7494
      26 -74.2932      27 -74.9326      28 -74.7044      29 -74.5415      30 -74.9258
      31 -74.2145      32 -74.2161      33 -74.3269      34 -74.2657      35 -74.2848
      36 -74.2884      37 -74.2182      38 -74.9591      39 -74.4202      40 -74.6858
      41 -74.9448      42 -74.2926      43 -74.7216      44 -74.4553      45 -75.0093
      46 -74.6707      47 -74.3292      48 -74.9841      49 -74.3366      50 -74.2290
      51 -74.3259      52 -74.2298      53 -74.3218      54 -74.3275      55 -56.2430
      56 -56.2713      57 -56.2233      58 -56.2145      59 -56.2634      60 -56.2656
      61 -56.2575      62 -56.2494      63 -56.2868      64 -56.3387      65 -56.2169
      66 -56.2522      67 -56.2545      68 -56.2183      69 -56.2908      70 -56.3209
      71 -56.2801      72 -56.2712      73 -77.9659      74 -78.0130      75 -77.9698
      76 -78.1460      77 -78.0511      78 -78.0699      79 -73.4687      80 -73.4932
      81 -73.4706      82 -73.4440      83 -73.4573      84 -73.3360      85 -89.0481
      86 -88.9308      87 -89.2255      88 -88.9906      89 -89.2200      90 -89.2606
      91 -89.4088
```

The point-charge model gives +0.170 eV for the images. Beyond 4.79 Å the 52 far atoms' potentials differ from the model's by −0.193 V, with a scatter of 0.055 V. So E_corr = 0.170 − (+1)(−0.193) = +0.363 eV.

E_defect − E_perfect = −1474.8771 − (−1416.6984) = −58.179 eV.

With the second sampling of k the same atoms gave this.

```
   1 F= -.14749184E+04 E0= -.14749184E+04  d E =-.104435E-15
```

There the difference is −1474.9184 − (−1416.7814) = −58.137 eV. The error bar is √(0.042² + 0.055² + 0.001²), which is rounded to 0.07 eV.

Against the pure elements, with E_F = 0, E_f = −58.179 + (0.363) − (−52.815) + (+1)(3.884) = −1.12 ± 0.07 eV. It becomes −1.12 − (−2.20) = 1.08 eV when O-rich and −1.12 − (−1.72) = 0.60 eV when O-poor.

##### Charge 0

VASP printed this energy after each step of the relaxation, in eV, and then these last iterations.

```
   1 F= -.14672256E+04 E0= -.14672253E+04  d E =-.568890E-03  mag=     0.9872
   1 F= -.14678622E+04 E0= -.14678618E+04  d E =-.146786E+04  mag=     0.9788
   2 F= -.14682182E+04 E0= -.14682180E+04  d E =-.146822E+04  mag=     0.9875
   3 F= -.14682964E+04 E0= -.14682961E+04  d E =-.146830E+04  mag=     0.9881
   4 F= -.14683853E+04 E0= -.14683851E+04  d E =-.146839E+04  mag=     0.9876
   5 F= -.14684008E+04 E0= -.14684006E+04  d E =-.146840E+04  mag=     0.9875
   6 F= -.14684423E+04 E0= -.14684421E+04  d E =-.146844E+04  mag=     0.9886
   7 F= -.14684420E+04 E0= -.14684418E+04  d E =-.146844E+04  mag=     0.9898
   8 F= -.14684569E+04 E0= -.14684567E+04  d E =-.146846E+04  mag=     0.9893
   9 F= -.14684524E+04 E0= -.14684522E+04  d E =-.146845E+04  mag=     0.9884
  10 F= -.14684611E+04 E0= -.14684609E+04  d E =-.146846E+04  mag=     0.9893
  11 F= -.14684590E+04 E0= -.14684588E+04  d E =-.146846E+04  mag=     0.9896
  12 F= -.14684618E+04 E0= -.14684616E+04  d E =-.146846E+04  mag=     0.9893
   1 F= -.14684613E+04 E0= -.14684611E+04  d E =-.438375E-03  mag=     0.9892

       N       E                     dE             d eps       ncg     rms          rms(c)
...
DAV:   2    -0.146847784725E+04    0.37222E-01   -0.22645E-01  1368   0.139E+00    0.755E-01
DAV:   3    -0.146846413824E+04    0.13709E-01   -0.38118E-02  1336   0.624E-01    0.413E-01
DAV:   4    -0.146846154407E+04    0.25942E-02   -0.33136E-02  1768   0.569E-01    0.230E-01
DAV:   5    -0.146846160623E+04   -0.62155E-04   -0.82318E-03  1480   0.211E-01    0.167E-01
DAV:   6    -0.146846131078E+04    0.29545E-03   -0.34474E-03  1368   0.139E-01    0.593E-02
DAV:   7    -0.146846127086E+04    0.39913E-04   -0.34911E-04   752   0.467E-02
   1 F= -.14684613E+04 E0= -.14684611E+04  d E =-.438375E-03  mag=     0.9892

  free  energy   TOTEN  =     -1468.46127086 eV
  energy  without entropy=    -1468.46083249  energy(sigma->0) =    -1468.46105168
```

It started from PET-MAD's structure, with the bonds round one or two ions bent to hold the extra charge, slightly shaken. In 14 steps F fell by 1.24 eV, E0 ended at −1468.4610 eV, and the largest force ended at 0.054 eV/Å. The cell's moment is 0.99 μB. The relaxation and the second sampling of k took 27 min of wall time on 16 CPU cores.

Its atoms are O 1 to 54, As 55 to 72, Ag 73 to 78, Au 79 to 84 and Tl 85 to 91. These are the relaxed atoms nearest to the defect, and any others that moved far or hold much spin, with the moments that VASP found in their spheres.

| Atom | From the defect (Å) | Offset x, y, z (Å) | Moved (Å) | Moment (μB) |
|---|---|---|---|---|
| Tl91 (the defect's) | 0.00 | 0.00 0.00 0.00 |  | 0.01 |
| O22 | 2.57 | −0.69 −1.25 2.14 | 0.11 | 0.00 |
| O54 | 2.59 | −0.44 1.39 2.14 | 0.16 | 0.01 |
| O37 | 2.69 | −0.49 −1.26 −2.32 | 0.09 | 0.01 |
| O51 | 2.76 | −0.77 1.35 −2.28 | 0.08 | 0.01 |
| O50 | 2.79 | 1.65 0.29 −2.23 | 0.11 | 0.01 |
| O53 | 2.95 | 2.01 0.36 2.13 | 0.07 | 0.01 |
| Au83 | 3.04 | −3.03 0.26 −0.03 | 0.05 | 0.02 |
| Ag77 | 3.04 | 0.12 −3.04 −0.09 | 1.89 | 0.04 |
| Tl90 | 3.08 | 2.76 −1.33 −0.30 | 0.38 | 0.01 |
| As68 | 3.31 | 0.16 0.14 −3.30 | 0.09 | 0.00 |
| Tl89 | 3.36 | −1.23 3.12 0.10 | 0.19 | 0.01 |
| As62 | 3.42 | −1.32 0.14 3.15 | 0.12 | 0.00 |
| Ag78 | 3.43 | 1.79 2.92 −0.04 | 0.06 | 0.03 |

These pairs are much closer than any of their kind in the perfect crystal: Ag–Ag at 2.97 Å and Tl–Tl at 3.08 Å.

VASP's levels round the last filled one were these, in eV.

```
 spin component 1
 k-point     1 :       0.2300   -0.2300    0.2500
  band No.  band energies     occupation
    314       3.8250      1.00000
    315       3.9630      1.00000
    316       4.1138      1.00000
    317       4.3449      1.00000
    318       4.4212      1.00000
    319       6.3836      0.99459
    320       6.7795      0.00000
    321       7.0256      0.00000
    322       7.1138      0.00000
    323       7.2525      0.00000
    324       7.3489      0.00000
    325       7.4682      0.00000
 spin component 2
 k-point     1 :       0.2300   -0.2300    0.2500
  band No.  band energies     occupation
    313       3.7909      1.00000
    314       3.8464      1.00000
    315       3.9796      1.00000
    316       4.1348      1.00000
    317       4.3689      1.00000
    318       4.4448      1.00000
    319       6.4557      0.00541
    320       6.8461      0.00000
    321       7.0741      0.00000
    322       7.1535      0.00000
    323       7.2873      0.00000
    324       7.3953      0.00000
```

The mean potential at the atoms differs from the perfect cell's so that −0.273 eV is added to each, and the perfect cell's highest filled level, 4.176 eV, is taken away. The shares are from VASP's projections on the atoms.

| Spin | Band | Level (eV) | Filling | Atoms spanned | Largest shares |
|---|---|---|---|---|---|
| up | 319 | 1.94 | 0.99 | 45.9 | Ag77 6%, Au82 6%, Ag76 4% |
| up | 320 | 2.33 | 0.00 | 27.2 | Ag77 14%, Au80 6%, Tl91 5% |
| down | 318 | 0.00 | 1.00 | 28.1 | Ag73 8%, Ag75 8%, Au79 6% |
| down | 319 | 2.01 | 0.01 | 48.5 | Au82 6%, Ag77 5%, Au84 4% |

The orbital that holds the electron, or part of it, spans 45.9 atoms and lies near the conduction band's edge, so the electron has gone to the band. From this start the defect doesn't localise that carrier, so this isn't counted as a charge state of its own. The carrier is taken as free, which leaves out any weaker binding.

##### Its transition levels

Only charge +1 counts as a state of its own, so no level is found.

#### The Tl-on-Ag antisite, on site Ag1

##### Charge +2, started with one Tl oxidised by two

VASP printed this energy after each step of the relaxation, in eV, and then these last iterations.

```
   1 F= -.14446472E+04 E0= -.14446471E+04  d E =-.380979E-05
   1 F= -.14512806E+04 E0= -.14512806E+04  d E =-.145128E+04
   2 F= -.14545891E+04 E0= -.14545891E+04  d E =-.145459E+04
   3 F= -.14558304E+04 E0= -.14558304E+04  d E =-.145583E+04
   4 F= -.14561319E+04 E0= -.14561318E+04  d E =-.145613E+04
   5 F= -.14564735E+04 E0= -.14564734E+04  d E =-.145647E+04
   6 F= -.14564626E+04 E0= -.14564619E+04  d E =-.145646E+04
   7 F= -.14569904E+04 E0= -.14569898E+04  d E =-.145699E+04
   8 F= -.14561857E+04 E0= -.14561857E+04  d E =-.145619E+04
   9 F= -.14572924E+04 E0= -.14572923E+04  d E =-.145729E+04
  10 F= -.14569865E+04 E0= -.14569865E+04  d E =-.145699E+04
  11 F= -.14574040E+04 E0= -.14574040E+04  d E =-.145740E+04
  12 F= -.14573513E+04 E0= -.14573513E+04  d E =-.145735E+04
  13 F= -.14574409E+04 E0= -.14574409E+04  d E =-.145744E+04
  14 F= -.14574224E+04 E0= -.14574224E+04  d E =-.145742E+04
  15 F= -.14574553E+04 E0= -.14574553E+04  d E =-.145746E+04
  16 F= -.14574335E+04 E0= -.14574335E+04  d E =-.145743E+04
  17 F= -.14574606E+04 E0= -.14574606E+04  d E =-.145746E+04
  18 F= -.14574559E+04 E0= -.14574559E+04  d E =-.145746E+04
  19 F= -.14574632E+04 E0= -.14574632E+04  d E =-.145746E+04
  20 F= -.14574581E+04 E0= -.14574581E+04  d E =-.145746E+04
  21 F= -.14574668E+04 E0= -.14574668E+04  d E =-.145747E+04
  22 F= -.14574622E+04 E0= -.14574622E+04  d E =-.145746E+04
  23 F= -.14574689E+04 E0= -.14574689E+04  d E =-.145747E+04
  24 F= -.14574662E+04 E0= -.14574662E+04  d E =-.145747E+04
  25 F= -.14574694E+04 E0= -.14574694E+04  d E =-.145747E+04
   1 F= -.14574682E+04 E0= -.14574682E+04  d E =-.895946E-07

       N       E                     dE             d eps       ncg     rms          rms(c)
...
DAV:   2    -0.145748949851E+04    0.53880E-01   -0.33706E-01   672   0.195E+00    0.107E+00
DAV:   3    -0.145747268531E+04    0.16813E-01   -0.51339E-02   688   0.738E-01    0.599E-01
DAV:   4    -0.145746880113E+04    0.38842E-02   -0.47157E-02   832   0.640E-01    0.378E-01
DAV:   5    -0.145746863691E+04    0.16422E-03   -0.12737E-02   680   0.327E-01    0.240E-01
DAV:   6    -0.145746829234E+04    0.34457E-03   -0.36589E-03   680   0.152E-01    0.125E-01
DAV:   7    -0.145746824691E+04    0.45430E-04   -0.83266E-04   536   0.862E-02
   1 F= -.14574682E+04 E0= -.14574682E+04  d E =-.895946E-07

  free  energy   TOTEN  =     -1457.46824691 eV
  energy  without entropy=    -1457.46824682  energy(sigma->0) =    -1457.46824686
```

It started from the atoms of charge 0, with that cation's neighbours drawn in. In 27 steps F fell by 12.82 eV, E0 ended at −1457.4682 eV, and the largest force ended at 0.113 eV/Å. Its electrons are even in number, and this run had no unpaired spins. The relaxation and the second sampling of k took 38 min of wall time on 16 CPU cores.

Its atoms are O 1 to 54, As 55 to 72, Ag 73 to 77, Au 78 to 83 and Tl 84 to 90. These are the relaxed atoms nearest to the defect, and any others that moved far.

| Atom | From the defect (Å) | Offset x, y, z (Å) | Moved (Å) |
|---|---|---|---|
| Tl88 (the defect's) | 0.00 | 0.00 0.00 0.00 | 0.93 |
| O22 | 2.39 | −0.51 0.84 2.18 | 0.15 |
| O37 | 2.51 | −0.31 0.85 −2.34 | 0.12 |
| O29 | 2.74 | −0.19 −1.76 2.10 | 0.08 |
| O44 | 2.91 | −0.58 −1.75 −2.26 | 0.06 |
| Au83 | 2.91 | −2.82 −0.74 −0.03 | 0.05 |
| O39 | 2.95 | 1.83 −0.72 −2.19 | 0.09 |
| Tl90 | 3.00 | 2.82 0.94 −0.38 | 0.31 |
| O24 | 3.18 | 2.23 −0.79 2.13 | 0.04 |
| As67 | 3.37 | 0.35 −0.57 −3.30 | 0.10 |
| As61 | 3.40 | −1.10 −0.58 3.16 | 0.12 |
| O30 | 3.41 | −2.65 −0.74 2.01 | 0.05 |
| Tl86 | 3.63 | −0.92 −3.51 0.09 | 0.12 |
| Au82 | 3.69 | −2.80 2.41 −0.05 | 0.05 |

These pairs are much closer than any of their kind in the perfect crystal: Tl–Tl at 3.00 Å.

VASP's levels round the last filled one were these, in eV.

```
 k-point     1 :       0.2300   -0.2300    0.2500
  band No.  band energies     occupation
    307       3.4273      2.00000
    308       3.5138      2.00000
    309       3.5507      2.00000
    310       3.6773      2.00000
    311       3.8907      2.00000
    312       4.0918      2.00000
    313       4.2329      0.00000
    314       6.3201      0.00000
    315       6.8304      0.00000
    316       6.9450      0.00000
    317       7.0961      0.00000
    318       7.1591      0.00000
```

The mean potential at the atoms differs from the perfect cell's so that −0.041 eV is added to each, and the perfect cell's highest filled level, 4.176 eV, is taken away. The shares are from VASP's projections on the atoms.

| Band | Level (eV) | Filling | Atoms spanned | Largest shares |
|---|---|---|---|---|
| 312 | −0.13 | 1.00 | 26.9 | Tl89 8%, Au79 7%, Ag77 7% |
| 313 | 0.02 | 0.00 | 29.7 | Tl90 8%, Tl88 7%, Ag75 6% |

The orbital that holds the hole, or part of it, spans 29.7 atoms and lies near the valence band's edge, so the hole has gone to the band. From this start the defect doesn't localise that carrier, so this isn't counted as a charge state of its own. The carrier is taken as free, which leaves out any weaker binding.

##### Charge 0

VASP printed this energy after each step of the relaxation, in eV, and then these last iterations.

```
   1 F= -.14488250E+04 E0= -.14488250E+04  d E =-.452565E-36
   1 F= -.14486754E+04 E0= -.14486754E+04  d E =-.144868E+04
   2 F= -.14489354E+04 E0= -.14489354E+04  d E =-.144894E+04
   3 F= -.14489131E+04 E0= -.14489131E+04  d E =-.144891E+04
   4 F= -.14489660E+04 E0= -.14489660E+04  d E =-.144897E+04
   5 F= -.14489568E+04 E0= -.14489568E+04  d E =-.144896E+04
   6 F= -.14489728E+04 E0= -.14489728E+04  d E =-.144897E+04
   7 F= -.14489689E+04 E0= -.14489689E+04  d E =-.144897E+04
   8 F= -.14489740E+04 E0= -.14489740E+04  d E =-.144897E+04
   1 F= -.14489730E+04 E0= -.14489730E+04  d E =-.206923E-11
   1 F= -.14489740E+04 E0= -.14489740E+04  d E =-.193768E-11

       N       E                     dE             d eps       ncg     rms          rms(c)
DAV:   1    -0.144898983825E+04   -0.14490E+04   -0.10992E+00   664   0.224E+00    0.737E-01
DAV:   2    -0.144897853797E+04    0.11300E-01   -0.71066E-02   664   0.676E-01    0.476E-01
DAV:   3    -0.144897429448E+04    0.42435E-02   -0.16044E-02   776   0.358E-01    0.244E-01
DAV:   4    -0.144897413328E+04    0.16121E-03   -0.70861E-03   728   0.207E-01    0.136E-01
DAV:   5    -0.144897400966E+04    0.12362E-03   -0.15414E-03   648   0.105E-01
   1 F= -.14489740E+04 E0= -.14489740E+04  d E =-.193768E-11

  free  energy   TOTEN  =     -1448.97400966 eV
  energy  without entropy=    -1448.97400966  energy(sigma->0) =    -1448.97400966
```

At this charge every ion could keep its nominal one. It started from PET-MAD's structure, slightly shaken. In 11 steps F fell by 0.15 eV, E0 ended at −1448.9740 eV, and the largest force ended at 0.037 eV/Å. Its electrons are even in number, and this run had no unpaired spins. The relaxation and the second sampling of k took 12 min of wall time on 16 CPU cores.

Its atoms are O 1 to 54, As 55 to 72, Ag 73 to 77, Au 78 to 83 and Tl 84 to 90. These are the relaxed atoms nearest to the defect, and any others that moved far.

| Atom | From the defect (Å) | Offset x, y, z (Å) | Moved (Å) |
|---|---|---|---|
| Tl88 (the defect's) | 0.00 | 0.00 0.00 0.00 | 1.17 |
| O22 | 2.48 | −0.60 1.04 2.17 | 0.12 |
| O37 | 2.58 | −0.41 1.05 −2.31 | 0.12 |
| O29 | 2.69 | −0.31 −1.59 2.14 | 0.12 |
| O44 | 2.83 | −0.68 −1.55 −2.27 | 0.07 |
| O39 | 2.84 | 1.73 −0.52 −2.20 | 0.10 |
| Au83 | 2.98 | −2.94 −0.50 −0.03 | 0.03 |
| Tl90 | 3.03 | 2.77 1.21 −0.27 | 0.33 |
| O24 | 3.08 | 2.12 −0.58 2.15 | 0.05 |
| As67 | 3.31 | 0.25 −0.35 −3.29 | 0.10 |
| As61 | 3.41 | −1.21 −0.37 3.17 | 0.11 |
| O30 | 3.46 | −2.75 −0.52 2.02 | 0.04 |
| Tl86 | 3.48 | −1.08 −3.31 0.12 | 0.13 |
| Ag76 | 3.70 | 1.92 −3.16 0.01 | 0.02 |

These pairs are much closer than any of their kind in the perfect crystal: Tl–Tl at 3.03 Å.

VASP's levels round the last filled one were these, in eV.

```
 k-point     1 :       0.2300   -0.2300    0.2500
  band No.  band energies     occupation
    308       3.5749      2.00000
    309       3.5986      2.00000
    310       3.7601      2.00000
    311       3.9639      2.00000
    312       4.1414      2.00000
    313       4.2717      2.00000
    314       6.3132      0.00000
    315       6.8420      0.00000
    316       7.0019      0.00000
    317       7.0900      0.00000
    318       7.1598      0.00000
    319       7.3033      0.00000
```

The mean potential at the atoms differs from the perfect cell's so that −0.073 eV is added to each, and the perfect cell's highest filled level, 4.176 eV, is taken away. The shares are from VASP's projections on the atoms.

| Band | Level (eV) | Filling | Atoms spanned | Largest shares |
|---|---|---|---|---|
| 313 | 0.02 | 1.00 | 26.1 | Ag75 8%, Tl90 8%, Tl88 7% |
| 314 | 2.06 | 0.00 | 51.1 | Au81 6%, Au80 4%, Au83 4% |

E_defect − E_perfect = −1448.9740 − (−1416.6984) = −32.276 eV.

With the second sampling of k the same atoms gave this.

```
   1 F= -.14490701E+04 E0= -.14490701E+04  d E =-.903907E-24
```

There the difference is −1449.0701 − (−1416.7814) = −32.289 eV. The error bar is √(0.013² + 0.001²), which is rounded to 0.02 eV.

Against the pure elements, with E_F = 0, E_f = −32.276 − (−52.815) + (−21.035) = −0.50 ± 0.02 eV. It becomes −0.50 − (−2.20) + (−0.45) = 1.25 eV when O-rich and −0.50 − (−1.72) + (−0.21) = 1.01 eV when O-poor.

##### Its transition levels

Only charge 0 counts as a state of its own, so no level is found.

#### The Tl-on-As antisite, on site As2

##### Charge −1

VASP printed this energy after each step of the relaxation, in eV, and then these last iterations.

```
   1 F= -.14356216E+04 E0= -.14356216E+04  d E =-.215857E-16  mag=     1.0003
   1 F= -.14439576E+04 E0= -.14439576E+04  d E =-.144396E+04  mag=     1.0051
   2 F= -.14445619E+04 E0= -.14445618E+04  d E =-.144456E+04  mag=     0.9984
   3 F= -.14450362E+04 E0= -.14450357E+04  d E =-.144504E+04  mag=     1.0002
   4 F= -.14450631E+04 E0= -.14450630E+04  d E =-.144506E+04  mag=     0.9967
   5 F= -.14452821E+04 E0= -.14452821E+04  d E =-.144528E+04  mag=     0.9980
   6 F= -.14452351E+04 E0= -.14452350E+04  d E =-.144524E+04  mag=     0.9978
   7 F= -.14453496E+04 E0= -.14453495E+04  d E =-.144535E+04  mag=     0.9977
   8 F= -.14453443E+04 E0= -.14453443E+04  d E =-.144534E+04  mag=     0.9974
   9 F= -.14453699E+04 E0= -.14453698E+04  d E =-.144537E+04  mag=     0.9973
  10 F= -.14453655E+04 E0= -.14453654E+04  d E =-.144537E+04  mag=     0.9974
  11 F= -.14453747E+04 E0= -.14453746E+04  d E =-.144537E+04  mag=     0.9977
  12 F= -.14453706E+04 E0= -.14453706E+04  d E =-.144537E+04  mag=     0.9973
  13 F= -.14453758E+04 E0= -.14453757E+04  d E =-.144538E+04  mag=     0.9975
  14 F= -.14453748E+04 E0= -.14453748E+04  d E =-.144537E+04  mag=     0.9973
  15 F= -.14453759E+04 E0= -.14453758E+04  d E =-.144538E+04  mag=     0.9975
   1 F= -.14453746E+04 E0= -.14453745E+04  d E =-.121865E-03  mag=     0.9974

       N       E                     dE             d eps       ncg     rms          rms(c)
...
DAV:   2    -0.144542037634E+04    0.10171E+00   -0.58390E-01  1352   0.221E+00    0.136E+00
DAV:   3    -0.144538415111E+04    0.36225E-01   -0.95819E-02  1448   0.106E+00    0.725E-01
DAV:   4    -0.144537478860E+04    0.93625E-02   -0.88894E-02  1504   0.816E-01    0.381E-01
DAV:   5    -0.144537502456E+04   -0.23596E-03   -0.19941E-02  1432   0.364E-01    0.270E-01
DAV:   6    -0.144537460345E+04    0.42111E-03   -0.80728E-03  1392   0.192E-01    0.122E-01
DAV:   7    -0.144537458078E+04    0.22664E-04   -0.61846E-04   928   0.855E-02
   1 F= -.14453746E+04 E0= -.14453745E+04  d E =-.121865E-03  mag=     0.9974

  free  energy   TOTEN  =     -1445.37458078 eV
  energy  without entropy=    -1445.37445892  energy(sigma->0) =    -1445.37451985
```

It started from the perfect crystal's positions, with the bonds round one or two ions bent to hold the extra charge, slightly shaken. In 17 steps F fell by 9.75 eV, E0 ended at −1445.3745 eV, and the largest force ended at 0.067 eV/Å. The cell's moment is 1.00 μB. The relaxation and the second sampling of k took 31 min of wall time on 16 CPU cores.

Its atoms are O 1 to 54, As 55 to 71, Ag 72 to 77, Au 78 to 83 and Tl 84 to 90. These are the relaxed atoms nearest to the defect, and any others that moved far or hold much spin, with the moments that VASP found in their spheres.

| Atom | From the defect (Å) | Offset x, y, z (Å) | Moved (Å) | Moment (μB) |
|---|---|---|---|---|
| Tl88 (the defect's) | 0.00 | 0.00 0.00 0.00 | 0.05 | 0.00 |
| O24 | 2.15 | −1.79 −0.37 −1.12 | 0.38 | 0.01 |
| O51 | 2.15 | 1.79 −0.36 1.13 | 0.35 | 0.01 |
| O31 | 2.20 | −0.61 1.75 1.19 | 0.34 | 0.02 |
| O41 | 2.20 | 1.18 −1.43 −1.19 | 0.36 | 0.01 |
| O20 | 2.21 | −1.17 −1.43 1.21 | 0.36 | 0.01 |
| O16 | 2.21 | 0.57 1.76 −1.21 | 0.38 | 0.03 |
| As60 | 2.93 | −0.01 2.93 0.00 | 0.12 | 0.00 |
| As64 | 2.96 | −2.58 −1.43 0.04 | 0.13 | 0.00 |
| As68 | 2.96 | 2.59 −1.43 0.00 | 0.13 | 0.00 |
| Au78 | 3.54 | 0.92 −1.28 −3.17 | 0.20 | 0.04 |
| Au82 | 3.57 | −0.91 −1.31 3.19 | 0.21 | 0.03 |
| O28 | 3.57 | −1.91 −2.87 −0.93 | 0.10 | 0.01 |
| O37 | 3.57 | 1.89 −2.87 0.97 | 0.09 | 0.01 |

These pairs are much closer than any of their kind in the perfect crystal: As–Tl at 2.93 Å, As–Tl at 2.96 Å and As–Tl at 2.96 Å.

VASP's levels round the last filled one were these, in eV.

```
 spin component 1
 k-point     1 :       0.2300   -0.2300    0.2500
  band No.  band energies     occupation
    312       3.6646      1.00000
    313       3.7221      1.00000
    314       3.7873      1.00000
    315       3.9404      1.00000
    316       4.0567      1.00000
    317       4.1258      0.99871
    318       6.2620      0.00000
    319       6.8849      0.00000
    320       7.0413      0.00000
    321       7.1696      0.00000
    322       7.2559      0.00000
    323       7.2776      0.00000
 spin component 2
 k-point     1 :       0.2300   -0.2300    0.2500
  band No.  band energies     occupation
    311       3.6034      1.00000
    312       3.7246      1.00000
    313       3.7835      1.00000
    314       3.8329      1.00000
    315       3.9761      1.00000
    316       4.1095      0.99998
    317       4.2110      0.00131
    318       6.2828      0.00000
    319       6.9055      0.00000
    320       7.0619      0.00000
    321       7.1863      0.00000
    322       7.2692      0.00000
```

The mean potential at the atoms differs from the perfect cell's so that −0.132 eV is added to each, and the perfect cell's highest filled level, 4.176 eV, is taken away. The shares are from VASP's projections on the atoms.

| Spin | Band | Level (eV) | Filling | Atoms spanned | Largest shares |
|---|---|---|---|---|---|
| up | 317 | −0.18 | 1.00 | 37.2 | Ag73 5%, Ag72 5%, Ag76 5% |
| up | 318 | 1.95 | 0.00 | 49.5 | Au81 5%, Au80 5%, Au83 5% |
| down | 316 | −0.20 | 1.00 | 31.7 | Tl87 9%, Au82 5%, Ag74 5% |
| down | 317 | −0.10 | 0.00 | 32.8 | Ag73 7%, Tl84 6%, Ag76 6% |

The orbital that holds the hole, or part of it, spans 32.8 atoms and lies near the valence band's edge, so the hole has gone to the band. From this start the defect doesn't localise that carrier, so this isn't counted as a charge state of its own. The carrier is taken as free, which leaves out any weaker binding.

##### Charge −2

VASP printed this energy after each step of the relaxation, in eV, and then these last iterations.

```
   1 F= -.14298569E+04 E0= -.14298569E+04  d E =-.351194E-06  mag=    -0.0000
   1 F= -.14396190E+04 E0= -.14396190E+04  d E =-.143962E+04  mag=    -0.0000
   2 F= -.14398063E+04 E0= -.14398063E+04  d E =-.143981E+04  mag=    -0.0000
   3 F= -.14407707E+04 E0= -.14407707E+04  d E =-.144077E+04  mag=     0.0000
   4 F= -.14406903E+04 E0= -.14406903E+04  d E =-.144069E+04  mag=     0.0000
   5 F= -.14410627E+04 E0= -.14410627E+04  d E =-.144106E+04  mag=     0.0000
   6 F= -.14410388E+04 E0= -.14410388E+04  d E =-.144104E+04  mag=     0.0000
   7 F= -.14411453E+04 E0= -.14411453E+04  d E =-.144115E+04  mag=    -0.0000
   8 F= -.14411173E+04 E0= -.14411173E+04  d E =-.144112E+04  mag=    -0.0000
   9 F= -.14411666E+04 E0= -.14411666E+04  d E =-.144117E+04  mag=    -0.0000
  10 F= -.14411624E+04 E0= -.14411624E+04  d E =-.144116E+04  mag=     0.0000
  11 F= -.14411690E+04 E0= -.14411690E+04  d E =-.144117E+04  mag=     0.0000
  12 F= -.14411677E+04 E0= -.14411677E+04  d E =-.144117E+04  mag=     0.0000
  13 F= -.14411694E+04 E0= -.14411694E+04  d E =-.144117E+04  mag=    -0.0000
   1 F= -.14411688E+04 E0= -.14411688E+04  d E =-.251382E-15  mag=    -0.0000

       N       E                     dE             d eps       ncg     rms          rms(c)
...
DAV:   2    -0.144118408310E+04    0.34517E-01   -0.18376E-01  1352   0.109E+00    0.784E-01
DAV:   3    -0.144116960725E+04    0.14476E-01   -0.39325E-02  1440   0.588E-01    0.391E-01
DAV:   4    -0.144116897167E+04    0.63559E-03   -0.26809E-02  1520   0.413E-01    0.206E-01
DAV:   5    -0.144116883184E+04    0.13983E-03   -0.45617E-03  1520   0.171E-01    0.132E-01
DAV:   6    -0.144116880077E+04    0.31073E-04   -0.19165E-03  1344   0.107E-01    0.570E-02
DAV:   7    -0.144116876814E+04    0.32629E-04   -0.16708E-04   736   0.377E-02
   1 F= -.14411688E+04 E0= -.14411688E+04  d E =-.251382E-15  mag=    -0.0000

  free  energy   TOTEN  =     -1441.16876814 eV
  energy  without entropy=    -1441.16876814  energy(sigma->0) =    -1441.16876814
```

It has 2 holes more than the nominal charges would give. It started from the perfect crystal's positions, with the bonds round one or two ions bent to hold the extra charge, slightly shaken. In 15 steps F fell by 11.31 eV, E0 ended at −1441.1688 eV, and the largest force ended at 0.048 eV/Å. The cell's moment is 0.00 μB. The relaxation and the second sampling of k took 35 min of wall time on 16 CPU cores.

Its atoms are O 1 to 54, As 55 to 71, Ag 72 to 77, Au 78 to 83 and Tl 84 to 90. These are the relaxed atoms nearest to the defect, and any others that moved far or hold much spin, with the moments that VASP found in their spheres.

| Atom | From the defect (Å) | Offset x, y, z (Å) | Moved (Å) | Moment (μB) |
|---|---|---|---|---|
| Tl88 (the defect's) | 0.00 | 0.00 0.00 0.00 | 0.05 | 0.00 |
| O24 | 2.15 | −1.80 −0.38 −1.11 | 0.39 | 0.00 |
| O51 | 2.15 | 1.79 −0.37 1.14 | 0.35 | 0.00 |
| O31 | 2.20 | −0.62 1.75 1.19 | 0.34 | 0.00 |
| O16 | 2.21 | 0.59 1.77 −1.18 | 0.37 | 0.00 |
| O41 | 2.21 | 1.19 −1.44 −1.18 | 0.37 | 0.00 |
| O20 | 2.22 | −1.17 −1.43 1.22 | 0.36 | 0.00 |
| As60 | 2.93 | −0.02 2.93 0.02 | 0.12 | 0.00 |
| As64 | 2.96 | −2.59 −1.44 0.05 | 0.14 | 0.00 |
| As68 | 2.96 | 2.59 −1.44 0.00 | 0.13 | 0.00 |
| Au78 | 3.54 | 0.92 −1.30 −3.17 | 0.21 | 0.00 |
| O28 | 3.57 | −1.90 −2.87 −0.93 | 0.10 | 0.00 |
| O37 | 3.58 | 1.90 −2.87 0.97 | 0.09 | 0.00 |
| Au82 | 3.58 | −0.92 −1.32 3.20 | 0.22 | 0.00 |

These pairs are much closer than any of their kind in the perfect crystal: As–Tl at 2.93 Å, As–Tl at 2.96 Å and As–Tl at 2.96 Å.

VASP's levels round the last filled one were these, in eV. The second spin's were the same.

```
 spin component 1
 k-point     1 :       0.2300   -0.2300    0.2500
  band No.  band energies     occupation
    312       3.7168      1.00000
    313       3.7916      1.00000
    314       3.8456      1.00000
    315       3.9800      1.00000
    316       4.1155      1.00000
    317       4.2045      1.00000
    318       6.2771      0.00000
    319       6.8988      0.00000
    320       7.0702      0.00000
    321       7.1780      0.00000
    322       7.2601      0.00000
    323       7.2898      0.00000
```

The mean potential at the atoms differs from the perfect cell's so that −0.155 eV is added to each, and the perfect cell's highest filled level, 4.176 eV, is taken away. The shares are from VASP's projections on the atoms.

| Band | Level (eV) | Filling | Atoms spanned | Largest shares |
|---|---|---|---|---|
| 317 | −0.13 | 1.00 | 29.8 | Ag73 9%, Tl84 7%, Ag76 6% |
| 318 | 1.95 | 0.00 | 49.6 | Au81 5%, Au80 5%, Au83 5% |

VASP's potentials at the atoms were these, in eV.

```
       1 -74.9009       2 -75.1973       3 -74.4753       4 -74.9249       5 -75.2044
       6 -74.5166       7 -74.9454       8 -74.4152       9 -75.1208      10 -74.8977
      11 -74.5362      12 -74.8560      13 -74.4968      14 -74.4882      15 -74.5190
      16 -73.4529      17 -74.4893      18 -74.2913      19 -74.9315      20 -74.1491
      21 -74.3197      22 -74.8817      23 -75.1823      24 -73.3424      25 -74.5573
      26 -74.4535      27 -75.1224      28 -74.6995      29 -74.1348      30 -75.1394
      31 -73.4329      32 -74.5016      33 -74.5176      34 -74.5054      35 -74.4797
      36 -74.4367      37 -74.6860      38 -75.1782      39 -74.3433      40 -74.5522
      41 -74.1285      42 -74.5208      43 -74.8364      44 -74.4927      45 -74.8406
      46 -74.8868      47 -74.3614      48 -75.0879      49 -74.4453      50 -74.0581
      51 -73.3101      52 -74.4283      53 -74.3825      54 -74.3992      55 -56.4820
      56 -56.5452      57 -56.4129      58 -56.5991      59 -56.5426      60 -56.0084
      61 -56.4300      62 -56.5659      63 -56.4275      64 -56.0270      65 -56.5288
      66 -56.4996      67 -56.3924      68 -56.0054      69 -56.4462      70 -56.4891
      71 -56.5222      72 -78.2781      73 -78.2149      74 -78.2864      75 -78.1339
      76 -78.1699      77 -78.3287      78 -73.6289      79 -73.5710      80 -73.7750
      81 -73.6266      82 -73.6443      83 -73.7252      84 -89.3201      85 -89.4954
      86 -89.4365      87 -89.3195      88 -89.0866      89 -89.3680      90 -89.3114
```

The point-charge model gives +0.680 eV for the images. Beyond 4.79 Å the 54 far atoms' potentials differ from the model's by −0.149 V, with a scatter of 0.047 V. So E_corr = 0.680 − (−2)(−0.149) = +0.381 eV.

E_defect − E_perfect = −1441.1688 − (−1416.6984) = −24.470 eV.

With the second sampling of k the same atoms gave this.

```
   1 F= -.14412513E+04 E0= -.14412513E+04  d E =-.147728E-21  mag=     0.0001
```

There the difference is −1441.2513 − (−1416.7814) = −24.470 eV. The error bar is √(0.000² + 0.095² + 0.001²), which is rounded to 0.10 eV.

Against the pure elements, with E_F = 0, E_f = −24.470 + (0.381) − (−52.815) + (−14.596) + (−2)(3.884) = 6.36 ± 0.10 eV. It becomes 6.36 − (−2.20) + (−3.84) = 4.72 eV when O-rich and 6.36 − (−1.72) + (−1.46) = 6.62 eV when O-poor.

##### Charge −3

VASP printed this energy after each step of the relaxation, in eV, and then these last iterations.

```
   1 F= -.14238834E+04 E0= -.14238834E+04  d E =-.711967E-05  mag=     1.0000
   1 F= -.14335389E+04 E0= -.14335386E+04  d E =-.143354E+04  mag=     0.9860
   2 F= -.14339604E+04 E0= -.14339601E+04  d E =-.143396E+04  mag=     0.9862
   3 F= -.14345405E+04 E0= -.14345403E+04  d E =-.143454E+04  mag=     0.9901
   4 F= -.14345483E+04 E0= -.14345481E+04  d E =-.143455E+04  mag=     0.9896
   5 F= -.14348259E+04 E0= -.14348257E+04  d E =-.143483E+04  mag=     0.9898
   6 F= -.14348150E+04 E0= -.14348148E+04  d E =-.143482E+04  mag=     0.9887
   7 F= -.14349009E+04 E0= -.14349007E+04  d E =-.143490E+04  mag=     0.9894
   8 F= -.14348807E+04 E0= -.14348804E+04  d E =-.143488E+04  mag=     0.9893
   9 F= -.14349266E+04 E0= -.14349264E+04  d E =-.143493E+04  mag=     0.9891
  10 F= -.14349208E+04 E0= -.14349206E+04  d E =-.143492E+04  mag=     0.9888
  11 F= -.14349301E+04 E0= -.14349298E+04  d E =-.143493E+04  mag=     0.9890
  12 F= -.14349283E+04 E0= -.14349281E+04  d E =-.143493E+04  mag=     0.9890
  13 F= -.14349305E+04 E0= -.14349302E+04  d E =-.143493E+04  mag=     0.9889
   1 F= -.14349298E+04 E0= -.14349296E+04  d E =-.445584E-03  mag=     0.9890

       N       E                     dE             d eps       ncg     rms          rms(c)
...
DAV:   2    -0.143494472388E+04    0.32288E-01   -0.19132E-01  1360   0.116E+00    0.767E-01
DAV:   3    -0.143493118688E+04    0.13537E-01   -0.38147E-02  1392   0.603E-01    0.399E-01
DAV:   4    -0.143493012835E+04    0.10585E-02   -0.27709E-02  1544   0.447E-01    0.218E-01
DAV:   5    -0.143492995449E+04    0.17387E-03   -0.51143E-03  1584   0.183E-01    0.138E-01
DAV:   6    -0.143492987968E+04    0.74805E-04   -0.25367E-03  1344   0.124E-01    0.563E-02
DAV:   7    -0.143492983954E+04    0.40144E-04   -0.19955E-04   744   0.419E-02
   1 F= -.14349298E+04 E0= -.14349296E+04  d E =-.445584E-03  mag=     0.9890

  free  energy   TOTEN  =     -1434.92983954 eV
  energy  without entropy=    -1434.92939395  energy(sigma->0) =    -1434.92961675
```

It started from the perfect crystal's positions, with the bonds round one or two ions bent to hold the extra charge, slightly shaken. In 15 steps F fell by 11.05 eV, E0 ended at −1434.9296 eV, and the largest force ended at 0.058 eV/Å. The cell's moment is 0.99 μB. The relaxation and the second sampling of k took 29 min of wall time on 16 CPU cores.

Its atoms are O 1 to 54, As 55 to 71, Ag 72 to 77, Au 78 to 83 and Tl 84 to 90. These are the relaxed atoms nearest to the defect, and any others that moved far or hold much spin, with the moments that VASP found in their spheres.

| Atom | From the defect (Å) | Offset x, y, z (Å) | Moved (Å) | Moment (μB) |
|---|---|---|---|---|
| Tl88 (the defect's) | 0.00 | 0.00 0.00 0.00 | 0.04 | 0.00 |
| O24 | 2.16 | −1.80 −0.38 −1.13 | 0.39 | 0.01 |
| O51 | 2.16 | 1.79 −0.37 1.15 | 0.36 | 0.01 |
| O16 | 2.20 | 0.61 1.76 −1.17 | 0.37 | 0.00 |
| O31 | 2.20 | −0.63 1.75 1.18 | 0.35 | 0.00 |
| O41 | 2.20 | 1.18 −1.45 −1.17 | 0.36 | 0.01 |
| O20 | 2.21 | −1.17 −1.45 1.19 | 0.35 | 0.01 |
| As60 | 2.93 | −0.01 2.93 0.02 | 0.12 | 0.01 |
| As64 | 2.96 | −2.58 −1.45 0.03 | 0.13 | 0.01 |
| As68 | 2.97 | 2.59 −1.45 0.01 | 0.13 | 0.01 |
| Au78 | 3.54 | 0.92 −1.31 −3.16 | 0.21 | 0.02 |
| Au82 | 3.57 | −0.91 −1.34 3.18 | 0.22 | 0.03 |
| O28 | 3.59 | −1.90 −2.89 −0.96 | 0.10 | 0.00 |
| O37 | 3.59 | 1.90 −2.88 0.98 | 0.09 | 0.00 |

These pairs are much closer than any of their kind in the perfect crystal: As–Tl at 2.93 Å, As–Tl at 2.96 Å and As–Tl at 2.97 Å.

VASP's levels round the last filled one were these, in eV.

```
 spin component 1
 k-point     1 :       0.2300   -0.2300    0.2500
  band No.  band energies     occupation
    313       3.7923      1.00000
    314       3.8443      1.00000
    315       3.9653      1.00000
    316       4.1202      1.00000
    317       4.2011      1.00000
    318       6.2003      0.99449
    319       6.8255      0.00000
    320       7.0545      0.00000
    321       7.1204      0.00000
    322       7.1742      0.00000
    323       7.2452      0.00000
    324       7.3108      0.00000
 spin component 2
 k-point     1 :       0.2300   -0.2300    0.2500
  band No.  band energies     occupation
    312       3.7238      1.00000
    313       3.8103      1.00000
    314       3.8607      1.00000
    315       3.9795      1.00000
    316       4.1448      1.00000
    317       4.2226      1.00000
    318       6.2722      0.00551
    319       6.8919      0.00000
    320       7.0874      0.00000
    321       7.1717      0.00000
    322       7.2302      0.00000
    323       7.2863      0.00000
```

The mean potential at the atoms differs from the perfect cell's so that −0.178 eV is added to each, and the perfect cell's highest filled level, 4.176 eV, is taken away. The shares are from VASP's projections on the atoms.

| Spin | Band | Level (eV) | Filling | Atoms spanned | Largest shares |
|---|---|---|---|---|---|
| up | 318 | 1.85 | 0.99 | 44.2 | Au81 7%, Au80 6%, Au83 5% |
| up | 319 | 2.47 | 0.00 | 42.3 | Au83 7%, Au80 6%, Au81 5% |
| down | 317 | −0.13 | 1.00 | 29.2 | Ag73 9%, Tl84 7%, Ag76 6% |
| down | 318 | 1.92 | 0.01 | 46.6 | Au81 6%, Au80 6%, Au83 5% |

The defect, or an ion beside it, has given up one or more of the electrons that its nominal charge would keep. The orbital that holds the electron, or part of it, spans 44.2 atoms and lies near the conduction band's edge, so the electron has gone to the band. From this start the defect doesn't localise that carrier, so this isn't counted as a charge state of its own. The carrier is taken as free, which leaves out any weaker binding.

##### Charge −4

VASP printed this energy after each step of the relaxation, in eV, and then these last iterations.

```
   1 F= -.14184862E+04 E0= -.14184862E+04  d E =-.910471E-33
   1 F= -.14276336E+04 E0= -.14276336E+04  d E =-.142763E+04
   2 F= -.14282546E+04 E0= -.14282546E+04  d E =-.142825E+04
   3 F= -.14283900E+04 E0= -.14283900E+04  d E =-.142839E+04
   4 F= -.14285334E+04 E0= -.14285334E+04  d E =-.142853E+04
   5 F= -.14286194E+04 E0= -.14286194E+04  d E =-.142862E+04
   6 F= -.14286533E+04 E0= -.14286533E+04  d E =-.142865E+04
   7 F= -.14286768E+04 E0= -.14286768E+04  d E =-.142868E+04
   8 F= -.14286849E+04 E0= -.14286849E+04  d E =-.142868E+04
   9 F= -.14286997E+04 E0= -.14286997E+04  d E =-.142870E+04
  10 F= -.14286995E+04 E0= -.14286995E+04  d E =-.142870E+04
  11 F= -.14287030E+04 E0= -.14287030E+04  d E =-.142870E+04
  12 F= -.14287023E+04 E0= -.14287023E+04  d E =-.142870E+04
  13 F= -.14287039E+04 E0= -.14287039E+04  d E =-.142870E+04
   1 F= -.14287031E+04 E0= -.14287031E+04  d E =-.291356E-30

       N       E                     dE             d eps       ncg     rms          rms(c)
...
DAV:   2    -0.142872301670E+04    0.47751E-01   -0.28512E-01   688   0.151E+00    0.102E+00
DAV:   3    -0.142870638403E+04    0.16633E-01   -0.42634E-02   712   0.637E-01    0.563E-01
DAV:   4    -0.142870314029E+04    0.32437E-02   -0.41803E-02   816   0.575E-01    0.260E-01
DAV:   5    -0.142870323427E+04   -0.93980E-04   -0.93560E-03   760   0.233E-01    0.179E-01
DAV:   6    -0.142870313183E+04    0.10244E-03   -0.38378E-03   672   0.137E-01    0.721E-02
DAV:   7    -0.142870309004E+04    0.41783E-04   -0.30542E-04   368   0.485E-02
   1 F= -.14287031E+04 E0= -.14287031E+04  d E =-.291356E-30

  free  energy   TOTEN  =     -1428.70309004 eV
  energy  without entropy=    -1428.70309004  energy(sigma->0) =    -1428.70309004
```

It started from the perfect crystal's positions, slightly shaken. In 15 steps F fell by 10.22 eV, E0 ended at −1428.7031 eV, and the largest force ended at 0.070 eV/Å. Its electrons are even in number, and this run had no unpaired spins. The relaxation and the second sampling of k took 18 min of wall time on 16 CPU cores.

Its atoms are O 1 to 54, As 55 to 71, Ag 72 to 77, Au 78 to 83 and Tl 84 to 90. These are the relaxed atoms nearest to the defect, and any others that moved far.

| Atom | From the defect (Å) | Offset x, y, z (Å) | Moved (Å) |
|---|---|---|---|
| Tl88 (the defect's) | 0.00 | 0.00 0.00 0.00 | 0.04 |
| O24 | 2.17 | −1.80 −0.39 −1.15 | 0.40 |
| O51 | 2.17 | 1.79 −0.38 1.17 | 0.36 |
| O16 | 2.19 | 0.63 1.77 −1.12 | 0.38 |
| O41 | 2.20 | 1.17 −1.48 −1.13 | 0.35 |
| O20 | 2.20 | −1.16 −1.46 1.17 | 0.34 |
| O31 | 2.20 | −0.62 1.74 1.21 | 0.36 |
| As60 | 2.93 | 0.01 2.93 0.06 | 0.14 |
| As64 | 2.96 | −2.58 −1.46 0.01 | 0.14 |
| As68 | 2.97 | 2.59 −1.46 0.04 | 0.12 |
| Au78 | 3.52 | 0.91 −1.34 −3.13 | 0.19 |
| Au82 | 3.56 | −0.89 −1.37 3.17 | 0.21 |
| O28 | 3.60 | −1.90 −2.90 −0.97 | 0.10 |
| O53 | 3.60 | −1.52 3.13 −0.94 | 0.09 |

These pairs are much closer than any of their kind in the perfect crystal: As–Tl at 2.93 Å, As–Tl at 2.96 Å and As–Tl at 2.97 Å.

VASP's levels round the last filled one were these, in eV.

```
 k-point     1 :       0.2300   -0.2300    0.2500
  band No.  band energies     occupation
    313       3.8132      2.00000
    314       3.8669      2.00000
    315       3.9569      2.00000
    316       4.1597      2.00000
    317       4.2188      2.00000
    318       6.1694      2.00000
    319       6.7908      0.00000
    320       7.0637      0.00000
    321       7.0849      0.00000
    322       7.1339      0.00000
    323       7.2388      0.00000
    324       7.3004      0.00000
```

The mean potential at the atoms differs from the perfect cell's so that −0.203 eV is added to each, and the perfect cell's highest filled level, 4.176 eV, is taken away. The shares are from VASP's projections on the atoms.

| Band | Level (eV) | Filling | Atoms spanned | Largest shares |
|---|---|---|---|---|
| 318 | 1.79 | 1.00 | 35.9 | Au81 9%, Au80 8%, Au83 4% |
| 319 | 2.41 | 0.00 | 36.6 | Au80 8%, Au83 8%, Au81 6% |

The defect, or an ion beside it, has given up one or more of the electrons that its nominal charge would keep. The orbital that holds the electron, or part of it, spans 35.9 atoms and lies near the conduction band's edge, so the electron has gone to the band. From this start the defect doesn't localise that carrier, so this isn't counted as a charge state of its own. The carrier is taken as free, which leaves out any weaker binding.

##### Its transition levels

Only charge −2 counts as a state of its own, so no level is found.

#### The Tl-on-Au antisite, on site Au1

##### Charge +2, started with one Tl oxidised by two

VASP printed this energy after each step of the relaxation, in eV, and then these last iterations.

```
   1 F= -.14167940E+04 E0= -.14167940E+04  d E =-.443638E-05
   1 F= -.14235881E+04 E0= -.14235881E+04  d E =-.142359E+04
   2 F= -.14264396E+04 E0= -.14264396E+04  d E =-.142644E+04
   3 F= -.14259084E+04 E0= -.14259084E+04  d E =-.142591E+04
   4 F= -.14270044E+04 E0= -.14270044E+04  d E =-.142700E+04
   5 F= -.14277403E+04 E0= -.14277400E+04  d E =-.142774E+04
   6 F= -.14276116E+04 E0= -.14276115E+04  d E =-.142761E+04
   7 F= -.14279783E+04 E0= -.14279782E+04  d E =-.142798E+04
   8 F= -.14280747E+04 E0= -.14280747E+04  d E =-.142807E+04
   9 F= -.14282114E+04 E0= -.14282114E+04  d E =-.142821E+04
  10 F= -.14281500E+04 E0= -.14281500E+04  d E =-.142815E+04
  11 F= -.14282804E+04 E0= -.14282804E+04  d E =-.142828E+04
  12 F= -.14282520E+04 E0= -.14282520E+04  d E =-.142825E+04
  13 F= -.14283190E+04 E0= -.14283190E+04  d E =-.142832E+04
  14 F= -.14283175E+04 E0= -.14283175E+04  d E =-.142832E+04
  15 F= -.14283288E+04 E0= -.14283288E+04  d E =-.142833E+04
  16 F= -.14283229E+04 E0= -.14283229E+04  d E =-.142832E+04
  17 F= -.14283356E+04 E0= -.14283356E+04  d E =-.142834E+04
  18 F= -.14283161E+04 E0= -.14283161E+04  d E =-.142832E+04
  19 F= -.14283374E+04 E0= -.14283374E+04  d E =-.142834E+04
  20 F= -.14283091E+04 E0= -.14283091E+04  d E =-.142831E+04
  21 F= -.14283445E+04 E0= -.14283445E+04  d E =-.142834E+04
  22 F= -.14283391E+04 E0= -.14283391E+04  d E =-.142834E+04
  23 F= -.14283470E+04 E0= -.14283470E+04  d E =-.142835E+04
  24 F= -.14283400E+04 E0= -.14283400E+04  d E =-.142834E+04
  25 F= -.14283483E+04 E0= -.14283483E+04  d E =-.142835E+04
  26 F= -.14283425E+04 E0= -.14283425E+04  d E =-.142834E+04
  27 F= -.14283492E+04 E0= -.14283492E+04  d E =-.142835E+04
   1 F= -.14283470E+04 E0= -.14283470E+04  d E =-.168101E-06

       N       E                     dE             d eps       ncg     rms          rms(c)
...
DAV:   2    -0.142838450553E+04    0.74813E-01   -0.41254E-01   672   0.200E+00    0.131E+00
DAV:   3    -0.142835573588E+04    0.28770E-01   -0.70446E-02   680   0.969E-01    0.732E-01
DAV:   4    -0.142834769671E+04    0.80392E-02   -0.72053E-02   784   0.842E-01    0.482E-01
DAV:   5    -0.142834752887E+04    0.16784E-03   -0.20511E-02   680   0.436E-01    0.281E-01
DAV:   6    -0.142834704053E+04    0.48834E-03   -0.51972E-03   696   0.180E-01    0.150E-01
DAV:   7    -0.142834700945E+04    0.31074E-04   -0.11849E-03   640   0.892E-02
   1 F= -.14283470E+04 E0= -.14283470E+04  d E =-.168101E-06

  free  energy   TOTEN  =     -1428.34700945 eV
  energy  without entropy=    -1428.34700929  energy(sigma->0) =    -1428.34700937
```

It started from the atoms of charge 0, with that cation's neighbours drawn in. In 29 steps F fell by 11.55 eV, E0 ended at −1428.3470 eV, and the largest force ended at 0.105 eV/Å. Its electrons are even in number, and this run had no unpaired spins. The relaxation and the second sampling of k took 31 min of wall time on 16 CPU cores.

Its atoms are O 1 to 54, As 55 to 72, Ag 73 to 78, Au 79 to 83 and Tl 84 to 90. These are the relaxed atoms nearest to the defect, and any others that moved far.

| Atom | From the defect (Å) | Offset x, y, z (Å) | Moved (Å) |
|---|---|---|---|
| Tl88 (the defect's) | 0.00 | 0.00 0.00 0.00 | 1.40 |
| O20 | 2.49 | −1.42 0.71 −1.91 | 0.08 |
| O37 | 2.59 | 1.39 −0.89 −2.00 | 0.06 |
| O23 | 2.64 | −0.99 0.68 2.35 | 0.12 |
| O22 | 2.78 | 1.12 −0.92 2.38 | 0.08 |
| O51 | 2.79 | 0.98 1.69 −1.99 | 0.05 |
| Au83 | 2.87 | −1.24 −2.58 0.22 | 0.12 |
| O54 | 3.23 | 1.44 1.70 2.34 | 0.06 |
| Ag77 | 3.26 | 1.93 −2.62 0.22 | 1.85 |
| O27 | 3.41 | −1.40 −2.52 −1.81 | 0.04 |
| As62 | 3.46 | 0.51 0.51 3.38 | 0.08 |
| Tl89 | 3.51 | 0.71 3.42 0.39 | 0.10 |
| O30 | 3.52 | −1.04 −2.51 2.24 | 0.02 |
| As71 | 3.59 | −0.54 1.94 −2.97 | 0.06 |

These pairs are much closer than any of their kind in the perfect crystal: Ag–Ag at 3.05 Å.

VASP's levels round the last filled one were these, in eV.

```
 k-point     1 :       0.2300   -0.2300    0.2500
  band No.  band energies     occupation
    307       3.4180      2.00000
    308       3.4786      2.00000
    309       3.5572      2.00000
    310       3.6212      2.00000
    311       3.8206      2.00000
    312       3.9699      2.00000
    313       4.1073      0.00000
    314       6.3196      0.00000
    315       6.6547      0.00000
    316       6.9447      0.00000
    317       7.0971      0.00000
    318       7.1546      0.00000
```

The mean potential at the atoms differs from the perfect cell's so that −0.048 eV is added to each, and the perfect cell's highest filled level, 4.176 eV, is taken away. The shares are from VASP's projections on the atoms.

| Band | Level (eV) | Filling | Atoms spanned | Largest shares |
|---|---|---|---|---|
| 312 | −0.25 | 1.00 | 29.7 | Tl89 8%, Au80 6%, Ag78 6% |
| 313 | −0.12 | 0.00 | 32.6 | Ag73 6%, Tl85 6%, Tl86 6% |

The orbital that holds the hole, or part of it, spans 32.6 atoms and lies near the valence band's edge, so the hole has gone to the band. From this start the defect doesn't localise that carrier, so this isn't counted as a charge state of its own. The carrier is taken as free, which leaves out any weaker binding.

##### Charge 0

VASP printed this energy after each step of the relaxation, in eV, and then these last iterations.

```
   1 F= -.14194043E+04 E0= -.14194043E+04  d E =-.175080E-26
   1 F= -.14192355E+04 E0= -.14192355E+04  d E =-.141924E+04
   2 F= -.14195598E+04 E0= -.14195598E+04  d E =-.141956E+04
   3 F= -.14195392E+04 E0= -.14195392E+04  d E =-.141954E+04
   4 F= -.14195932E+04 E0= -.14195932E+04  d E =-.141959E+04
   5 F= -.14196127E+04 E0= -.14196127E+04  d E =-.141961E+04
   6 F= -.14196279E+04 E0= -.14196279E+04  d E =-.141963E+04
   7 F= -.14196757E+04 E0= -.14196757E+04  d E =-.141968E+04
   8 F= -.14197160E+04 E0= -.14197160E+04  d E =-.141972E+04
   9 F= -.14197700E+04 E0= -.14197700E+04  d E =-.141977E+04
  10 F= -.14198500E+04 E0= -.14198500E+04  d E =-.141985E+04
  11 F= -.14199563E+04 E0= -.14199563E+04  d E =-.141996E+04
  12 F= -.14200129E+04 E0= -.14200129E+04  d E =-.142001E+04
  13 F= -.14200459E+04 E0= -.14200459E+04  d E =-.142005E+04
  14 F= -.14200517E+04 E0= -.14200517E+04  d E =-.142005E+04
  15 F= -.14200677E+04 E0= -.14200677E+04  d E =-.142007E+04
  16 F= -.14200698E+04 E0= -.14200698E+04  d E =-.142007E+04
  17 F= -.14200759E+04 E0= -.14200759E+04  d E =-.142008E+04
  18 F= -.14200752E+04 E0= -.14200752E+04  d E =-.142008E+04
  19 F= -.14200785E+04 E0= -.14200785E+04  d E =-.142008E+04
  20 F= -.14200766E+04 E0= -.14200766E+04  d E =-.142008E+04
  21 F= -.14200795E+04 E0= -.14200795E+04  d E =-.142008E+04
   1 F= -.14200789E+04 E0= -.14200789E+04  d E =-.321312E-36

       N       E                     dE             d eps       ncg     rms          rms(c)
DAV:   1    -0.142015116187E+04   -0.14202E+04   -0.44667E+00   680   0.431E+00    0.149E+00
DAV:   2    -0.142009417692E+04    0.56985E-01   -0.27245E-01   672   0.131E+00    0.942E-01
DAV:   3    -0.142007917149E+04    0.15005E-01   -0.67065E-02   768   0.743E-01    0.495E-01
DAV:   4    -0.142007927854E+04   -0.10704E-03   -0.28695E-02   744   0.440E-01    0.277E-01
DAV:   5    -0.142007890515E+04    0.37339E-03   -0.66050E-03   824   0.214E-01    0.144E-01
DAV:   6    -0.142007887563E+04    0.29514E-04   -0.17669E-03   656   0.115E-01
   1 F= -.14200789E+04 E0= -.14200789E+04  d E =-.321312E-36

  free  energy   TOTEN  =     -1420.07887563 eV
  energy  without entropy=    -1420.07887563  energy(sigma->0) =    -1420.07887563
```

At this charge every ion could keep its nominal one. It started from PET-MAD's structure, slightly shaken. In 23 steps F fell by 0.67 eV, E0 ended at −1420.0789 eV, and the largest force ended at 0.048 eV/Å. Its electrons are even in number, and this run had no unpaired spins. The relaxation and the second sampling of k took 22 min of wall time on 16 CPU cores.

Its atoms are O 1 to 54, As 55 to 72, Ag 73 to 78, Au 79 to 83 and Tl 84 to 90. These are the relaxed atoms nearest to the defect, and any others that moved far.

| Atom | From the defect (Å) | Offset x, y, z (Å) | Moved (Å) |
|---|---|---|---|
| Tl88 (the defect's) | 0.00 | 0.00 0.00 0.00 | 1.40 |
| O20 | 2.53 | −1.48 0.62 −1.97 | 0.10 |
| O37 | 2.62 | 1.32 −1.00 −2.03 | 0.05 |
| O23 | 2.63 | −1.07 0.56 2.33 | 0.14 |
| O22 | 2.76 | 1.06 −1.02 2.34 | 0.08 |
| O51 | 2.77 | 0.94 1.61 −2.05 | 0.07 |
| Au83 | 2.93 | −1.27 −2.64 0.18 | 0.06 |
| O54 | 3.12 | 1.37 1.60 2.30 | 0.06 |
| Ag77 | 3.30 | 1.88 −2.71 0.18 | 1.84 |
| Tl89 | 3.38 | 0.60 3.31 0.35 | 0.10 |
| As62 | 3.40 | 0.44 0.41 3.35 | 0.08 |
| O27 | 3.52 | −1.45 −2.62 −1.86 | 0.03 |
| As71 | 3.59 | −0.59 1.84 −3.02 | 0.07 |
| O30 | 3.59 | −1.09 −2.61 2.22 | 0.02 |

These pairs are much closer than any of their kind in the perfect crystal: Ag–Ag at 3.05 Å.

VASP's levels round the last filled one were these, in eV.

```
 k-point     1 :       0.2300   -0.2300    0.2500
  band No.  band energies     occupation
    308       3.5336      2.00000
    309       3.6252      2.00000
    310       3.7225      2.00000
    311       3.8685      2.00000
    312       4.0120      2.00000
    313       4.1758      2.00000
    314       6.3300      0.00000
    315       6.6727      0.00000
    316       6.9733      0.00000
    317       7.1010      0.00000
    318       7.1853      0.00000
    319       7.3069      0.00000
```

The mean potential at the atoms differs from the perfect cell's so that −0.087 eV is added to each, and the perfect cell's highest filled level, 4.176 eV, is taken away. The shares are from VASP's projections on the atoms.

| Band | Level (eV) | Filling | Atoms spanned | Largest shares |
|---|---|---|---|---|
| 313 | −0.09 | 1.00 | 26.8 | Ag73 9%, Tl85 7%, Ag76 6% |
| 314 | 2.07 | 0.00 | 49.1 | Au81 5%, Au82 5%, Ag76 4% |

E_defect − E_perfect = −1420.0789 − (−1416.6984) = −3.381 eV.

With the second sampling of k the same atoms gave this.

```
   1 F= -.14201383E+04 E0= -.14201383E+04  d E =-.143636E-24
```

There the difference is −1420.1383 − (−1416.7814) = −3.357 eV. The error bar is √(0.024² + 0.002²), which is rounded to 0.03 eV.

Against the pure elements, with E_F = 0, E_f = −3.381 − (−52.815) + (−50.383) = −0.95 ± 0.03 eV. It becomes −0.95 − (−2.20) + (0.04) = 1.28 eV when O-rich and −0.95 − (−1.72) + (0.03) = 0.81 eV when O-poor.

##### Its transition levels

Only charge 0 counts as a state of its own, so no level is found.

#### The Ag vacancy, on site Ag1

##### Charge +1, started with one Tl oxidised by two

VASP printed this energy after each step of the relaxation, in eV, and then these last iterations.

```
   1 F= -.13911220E+04 E0= -.13911174E+04  d E =-.927389E-02
   1 F= -.13958041E+04 E0= -.13958016E+04  d E =-.139580E+04
   2 F= -.13977877E+04 E0= -.13977864E+04  d E =-.139779E+04
   3 F= -.13977700E+04 E0= -.13977698E+04  d E =-.139777E+04
   4 F= -.13981908E+04 E0= -.13981907E+04  d E =-.139819E+04
   5 F= -.13978293E+04 E0= -.13978293E+04  d E =-.139783E+04
   6 F= -.13984450E+04 E0= -.13984449E+04  d E =-.139845E+04
   7 F= -.13982316E+04 E0= -.13982316E+04  d E =-.139823E+04
   8 F= -.13985095E+04 E0= -.13985095E+04  d E =-.139851E+04
   9 F= -.13985086E+04 E0= -.13985086E+04  d E =-.139851E+04
  10 F= -.13985388E+04 E0= -.13985388E+04  d E =-.139854E+04
  11 F= -.13985240E+04 E0= -.13985239E+04  d E =-.139852E+04
  12 F= -.13985431E+04 E0= -.13985431E+04  d E =-.139854E+04
  13 F= -.13985331E+04 E0= -.13985331E+04  d E =-.139853E+04
  14 F= -.13985447E+04 E0= -.13985447E+04  d E =-.139854E+04
  15 F= -.13985400E+04 E0= -.13985400E+04  d E =-.139854E+04
  16 F= -.13985454E+04 E0= -.13985454E+04  d E =-.139855E+04
  17 F= -.13985427E+04 E0= -.13985427E+04  d E =-.139854E+04
  18 F= -.13985457E+04 E0= -.13985456E+04  d E =-.139855E+04
   1 F= -.13985445E+04 E0= -.13985444E+04  d E =-.499602E-04

       N       E                     dE             d eps       ncg     rms          rms(c)
...
DAV:   3    -0.139855480965E+04    0.18446E-01   -0.98031E-02   672   0.995E-01    0.623E-01
DAV:   4    -0.139854419773E+04    0.10612E-01   -0.55688E-02   704   0.702E-01    0.323E-01
DAV:   5    -0.139854504122E+04   -0.84349E-03   -0.21254E-02   680   0.371E-01    0.250E-01
DAV:   6    -0.139854459402E+04    0.44720E-03   -0.28243E-03   680   0.163E-01    0.149E-01
DAV:   7    -0.139854449115E+04    0.10287E-03   -0.22675E-03   656   0.118E-01    0.684E-02
DAV:   8    -0.139854447236E+04    0.18791E-04   -0.20058E-04   344   0.503E-02
   1 F= -.13985445E+04 E0= -.13985444E+04  d E =-.499602E-04

  free  energy   TOTEN  =     -1398.54447236 eV
  energy  without entropy=    -1398.54442240  energy(sigma->0) =    -1398.54444738
```

It started from the atoms of charge −1, with that cation's neighbours drawn in. In 20 steps F fell by 7.42 eV, E0 ended at −1398.5445 eV, and the largest force ended at 0.099 eV/Å. Its electrons are even in number, and this run had no unpaired spins. The relaxation and the second sampling of k took 20 min of wall time on 16 CPU cores.

Its atoms are O 1 to 54, As 55 to 72, Ag 73 to 77, Au 78 to 83 and Tl 84 to 89. These are the relaxed atoms nearest to the defect, and any others that moved far.

| Atom | From the defect (Å) | Offset x, y, z (Å) | Moved (Å) |
|---|---|---|---|
| Tl89 | 1.89 | 1.87 0.02 0.21 | 1.17 |
| O37 | 2.14 | 0.13 0.00 −2.14 | 0.01 |
| O22 | 2.14 | −0.12 0.01 2.14 | 0.03 |
| Au83 | 2.88 | −2.41 −1.57 0.02 | 0.03 |
| Au82 | 2.89 | −2.43 1.57 0.03 | 0.01 |
| O44 | 3.37 | −0.20 −2.61 −2.13 | 0.01 |
| O51 | 3.37 | −0.21 2.60 −2.13 | 0.02 |
| O29 | 3.38 | 0.25 −2.62 2.13 | 0.02 |
| O54 | 3.39 | 0.24 2.62 2.14 | 0.03 |
| O50 | 3.42 | 2.24 1.61 −2.02 | 0.01 |
| O39 | 3.42 | 2.24 −1.60 −2.02 | 0.03 |
| O30 | 3.43 | −2.24 −1.58 2.05 | 0.01 |
| O23 | 3.44 | −2.25 1.60 2.06 | 0.01 |
| As67 | 3.48 | 0.76 −1.41 −3.09 | 0.04 |

VASP's levels round the last filled one were these, in eV.

```
 k-point     1 :       0.2300   -0.2300    0.2500
  band No.  band energies     occupation
    301       3.0365      2.00000
    302       3.1540      2.00000
    303       3.2519      2.00000
    304       3.3197      2.00000
    305       3.3538      2.00000
    306       3.7171      1.99953
    307       3.8160      0.00047
    308       6.0265      0.00000
    309       6.6226      0.00000
    310       6.8253      0.00000
    311       6.9204      0.00000
    312       6.9835      0.00000
```

The mean potential at the atoms differs from the perfect cell's so that +0.219 eV is added to each, and the perfect cell's highest filled level, 4.176 eV, is taken away. The shares are from VASP's projections on the atoms.

| Band | Level (eV) | Filling | Atoms spanned | Largest shares |
|---|---|---|---|---|
| 306 | −0.24 | 1.00 | 26.9 | Tl84 10%, Au82 7%, Au81 6% |
| 307 | −0.14 | 0.00 | 32.5 | Ag76 6%, Ag75 5%, Tl87 5% |

The orbital that holds the hole, or part of it, spans 32.5 atoms and lies near the valence band's edge, so the hole has gone to the band. From this start the defect doesn't localise that carrier, so this isn't counted as a charge state of its own. The carrier is taken as free, which leaves out any weaker binding.

##### Charge 0

VASP printed this energy after each step of the relaxation, in eV, and then these last iterations.

```
   1 F= -.13939984E+04 E0= -.13939984E+04  d E =-.533487E-04  mag=     0.9994
   1 F= -.13935087E+04 E0= -.13935087E+04  d E =-.139351E+04  mag=     0.9990
   2 F= -.13946032E+04 E0= -.13946032E+04  d E =-.139460E+04  mag=     0.9990
   3 F= -.13945101E+04 E0= -.13945100E+04  d E =-.139451E+04  mag=     0.9991
   4 F= -.13947179E+04 E0= -.13947179E+04  d E =-.139472E+04  mag=     0.9992
   5 F= -.13946889E+04 E0= -.13946889E+04  d E =-.139469E+04  mag=     0.9991
   6 F= -.13947300E+04 E0= -.13947300E+04  d E =-.139473E+04  mag=     0.9991
   7 F= -.13947283E+04 E0= -.13947283E+04  d E =-.139473E+04  mag=     0.9990
   8 F= -.13947333E+04 E0= -.13947333E+04  d E =-.139473E+04  mag=     0.9991
   9 F= -.13947322E+04 E0= -.13947322E+04  d E =-.139473E+04  mag=     0.9991
  10 F= -.13947341E+04 E0= -.13947341E+04  d E =-.139473E+04  mag=     0.9991
  11 F= -.13947329E+04 E0= -.13947329E+04  d E =-.139473E+04  mag=     0.9991
  12 F= -.13947340E+04 E0= -.13947339E+04  d E =-.139473E+04  mag=     0.9991
   1 F= -.13947334E+04 E0= -.13947334E+04  d E =-.450324E-04  mag=     0.9991

       N       E                     dE             d eps       ncg     rms          rms(c)
...
DAV:   2    -0.139476676944E+04    0.53125E-01   -0.35411E-01  1328   0.159E+00    0.993E-01
DAV:   3    -0.139473936582E+04    0.27404E-01   -0.63530E-02  1600   0.894E-01    0.534E-01
DAV:   4    -0.139473415176E+04    0.52141E-02   -0.63991E-02  1536   0.790E-01    0.305E-01
DAV:   5    -0.139473421238E+04   -0.60621E-04   -0.15317E-02  1344   0.303E-01    0.241E-01
DAV:   6    -0.139473353101E+04    0.68137E-03   -0.72998E-03  1344   0.191E-01    0.876E-02
DAV:   7    -0.139473343175E+04    0.99253E-04   -0.63234E-04   928   0.691E-02
   1 F= -.13947334E+04 E0= -.13947334E+04  d E =-.450324E-04  mag=     0.9991

  free  energy   TOTEN  =     -1394.73343175 eV
  energy  without entropy=    -1394.73338672  energy(sigma->0) =    -1394.73340924
```

It started from PET-MAD's structure, with the bonds round one or two ions bent to hold the extra charge, slightly shaken. In 14 steps F fell by 0.74 eV, E0 ended at −1394.7334 eV, and the largest force ended at 0.068 eV/Å. The cell's moment is 1.00 μB. The relaxation and the second sampling of k took 23 min of wall time on 16 CPU cores.

Its atoms are O 1 to 54, As 55 to 72, Ag 73 to 77, Au 78 to 83 and Tl 84 to 89. These are the relaxed atoms nearest to the defect, and any others that moved far or hold much spin, with the moments that VASP found in their spheres.

| Atom | From the defect (Å) | Offset x, y, z (Å) | Moved (Å) | Moment (μB) |
|---|---|---|---|---|
| Tl89 | 1.87 | 1.86 0.01 0.21 | 1.17 | 0.01 |
| O22 | 2.13 | −0.13 0.00 2.12 | 0.03 | 0.01 |
| O37 | 2.13 | 0.12 0.00 −2.13 | 0.00 | 0.01 |
| Au83 | 2.88 | −2.42 −1.56 0.02 | 0.03 | 0.03 |
| Au82 | 2.89 | −2.43 1.55 0.02 | 0.02 | 0.02 |
| O44 | 3.37 | −0.22 −2.61 −2.12 | 0.01 | 0.01 |
| O29 | 3.37 | 0.23 −2.62 2.12 | 0.01 | 0.01 |
| O51 | 3.38 | −0.22 2.60 −2.14 | 0.02 | 0.00 |
| O54 | 3.38 | 0.23 2.61 2.12 | 0.02 | 0.01 |
| O50 | 3.41 | 2.22 1.61 −2.02 | 0.02 | 0.00 |
| O39 | 3.41 | 2.23 −1.61 −2.02 | 0.03 | 0.00 |
| O23 | 3.44 | −2.26 1.58 2.05 | 0.01 | 0.00 |
| O30 | 3.44 | −2.26 −1.59 2.05 | 0.01 | 0.00 |
| As67 | 3.47 | 0.75 −1.41 −3.08 | 0.04 | 0.00 |

VASP's levels round the last filled one were these, in eV.

```
 spin component 1
 k-point     1 :       0.2300   -0.2300    0.2500
  band No.  band energies     occupation
    302       3.1757      1.00000
    303       3.2548      1.00000
    304       3.3320      1.00000
    305       3.3657      1.00000
    306       3.7307      1.00000
    307       3.8097      0.99956
    308       6.0243      0.00000
    309       6.6187      0.00000
    310       6.8239      0.00000
    311       6.9214      0.00000
    312       6.9879      0.00000
    313       7.0703      0.00000
 spin component 2
 k-point     1 :       0.2300   -0.2300    0.2500
  band No.  band energies     occupation
    301       3.0769      1.00000
    302       3.2389      1.00000
    303       3.3197      1.00000
    304       3.4070      1.00000
    305       3.4260      1.00000
    306       3.7841      1.00000
    307       3.9037      0.00044
    308       6.0485      0.00000
    309       6.6426      0.00000
    310       6.8422      0.00000
    311       6.9423      0.00000
    312       7.0071      0.00000
```

The mean potential at the atoms differs from the perfect cell's so that +0.196 eV is added to each, and the perfect cell's highest filled level, 4.176 eV, is taken away. The shares are from VASP's projections on the atoms.

| Spin | Band | Level (eV) | Filling | Atoms spanned | Largest shares |
|---|---|---|---|---|---|
| up | 307 | −0.17 | 1.00 | 31.7 | Ag76 6%, Ag75 6%, Ag77 5% |
| up | 308 | 2.04 | 0.00 | 51.7 | Au80 5%, Au81 5%, Au79 4% |
| down | 306 | −0.20 | 1.00 | 25.8 | Tl84 10%, Au82 7%, Ag74 7% |
| down | 307 | −0.08 | 0.00 | 29.7 | Ag76 7%, Ag75 6%, Ag73 6% |

The orbital that holds the hole, or part of it, spans 29.7 atoms and lies near the valence band's edge, so the hole has gone to the band. From this start the defect doesn't localise that carrier, so this isn't counted as a charge state of its own. The carrier is taken as free, which leaves out any weaker binding.

##### Charge −1

VASP printed this energy after each step of the relaxation, in eV, and then these last iterations.

```
   1 F= -.13903437E+04 E0= -.13903437E+04  d E =-.885633E-17
   1 F= -.13895924E+04 E0= -.13895924E+04  d E =-.138959E+04
   2 F= -.13905991E+04 E0= -.13905991E+04  d E =-.139060E+04
   3 F= -.13905626E+04 E0= -.13905626E+04  d E =-.139056E+04
   4 F= -.13906950E+04 E0= -.13906950E+04  d E =-.139069E+04
   5 F= -.13906984E+04 E0= -.13906984E+04  d E =-.139070E+04
   6 F= -.13907363E+04 E0= -.13907363E+04  d E =-.139074E+04
   7 F= -.13907377E+04 E0= -.13907377E+04  d E =-.139074E+04
   8 F= -.13907639E+04 E0= -.13907639E+04  d E =-.139076E+04
   9 F= -.13907869E+04 E0= -.13907869E+04  d E =-.139079E+04
  10 F= -.13908022E+04 E0= -.13908022E+04  d E =-.139080E+04
  11 F= -.13908244E+04 E0= -.13908244E+04  d E =-.139082E+04
  12 F= -.13908180E+04 E0= -.13908180E+04  d E =-.139082E+04
  13 F= -.13908284E+04 E0= -.13908284E+04  d E =-.139083E+04
  14 F= -.13908265E+04 E0= -.13908265E+04  d E =-.139083E+04
  15 F= -.13908290E+04 E0= -.13908290E+04  d E =-.139083E+04
   1 F= -.13908284E+04 E0= -.13908284E+04  d E =-.991810E-32

       N       E                     dE             d eps       ncg     rms          rms(c)
...
DAV:   2    -0.139084847354E+04    0.35155E-01   -0.22338E-01   656   0.111E+00    0.774E-01
DAV:   3    -0.139083046590E+04    0.18008E-01   -0.44532E-02   704   0.721E-01    0.387E-01
DAV:   4    -0.139082889065E+04    0.15752E-02   -0.38032E-02   752   0.577E-01    0.227E-01
DAV:   5    -0.139082866184E+04    0.22881E-03   -0.73121E-03   728   0.207E-01    0.156E-01
DAV:   6    -0.139082845754E+04    0.20430E-03   -0.33149E-03   656   0.133E-01    0.607E-02
DAV:   7    -0.139082838123E+04    0.76304E-04   -0.27709E-04   368   0.437E-02
   1 F= -.13908284E+04 E0= -.13908284E+04  d E =-.991810E-32

  free  energy   TOTEN  =     -1390.82838123 eV
  energy  without entropy=    -1390.82838123  energy(sigma->0) =    -1390.82838123
```

At this charge every ion could keep its nominal one. It started from the perfect crystal's positions, slightly shaken. In 17 steps F fell by 0.48 eV, E0 ended at −1390.8284 eV, and the largest force ended at 0.060 eV/Å. Its electrons are even in number, and this run had no unpaired spins. The relaxation and the second sampling of k took 27 min of wall time on 16 CPU cores.

Its atoms are O 1 to 54, As 55 to 72, Ag 73 to 77, Au 78 to 83 and Tl 84 to 89. These are the relaxed atoms nearest to the defect, and any others that moved far.

| Atom | From the defect (Å) | Offset x, y, z (Å) | Moved (Å) |
|---|---|---|---|
| Tl89 | 1.89 | 1.88 0.01 0.20 | 1.16 |
| O22 | 2.11 | −0.12 0.00 2.11 | 0.03 |
| O37 | 2.12 | 0.12 0.00 −2.12 | 0.01 |
| Au82 | 2.87 | −2.42 1.53 0.01 | 0.04 |
| Au83 | 2.87 | −2.42 −1.54 0.02 | 0.04 |
| O44 | 3.36 | −0.22 −2.60 −2.12 | 0.00 |
| O29 | 3.36 | 0.23 −2.61 2.10 | 0.01 |
| O54 | 3.37 | 0.23 2.61 2.11 | 0.01 |
| O51 | 3.39 | −0.22 2.61 −2.14 | 0.02 |
| O39 | 3.41 | 2.23 −1.61 −2.02 | 0.03 |
| O50 | 3.41 | 2.23 1.62 −2.01 | 0.02 |
| O23 | 3.43 | −2.25 1.59 2.04 | 0.02 |
| O30 | 3.44 | −2.25 −1.59 2.05 | 0.01 |
| As67 | 3.47 | 0.76 −1.40 −3.08 | 0.04 |

VASP's levels round the last filled one were these, in eV.

```
 k-point     1 :       0.2300   -0.2300    0.2500
  band No.  band energies     occupation
    302       3.2751      2.00000
    303       3.3330      2.00000
    304       3.4350      2.00000
    305       3.4528      2.00000
    306       3.8007      2.00000
    307       3.9110      2.00000
    308       6.0459      0.00000
    309       6.6390      0.00000
    310       6.8371      0.00000
    311       6.9488      0.00000
    312       7.0161      0.00000
    313       7.0818      0.00000
```

The mean potential at the atoms differs from the perfect cell's so that +0.175 eV is added to each, and the perfect cell's highest filled level, 4.176 eV, is taken away. The shares are from VASP's projections on the atoms.

| Band | Level (eV) | Filling | Atoms spanned | Largest shares |
|---|---|---|---|---|
| 307 | −0.09 | 1.00 | 27.8 | Ag76 8%, Ag75 6%, Ag73 6% |
| 308 | 2.05 | 0.00 | 51.9 | Au80 5%, Au81 5%, Au79 4% |

VASP's potentials at the atoms were these, in eV.

```
       1 -75.2145       2 -75.4188       3 -74.7323       4 -75.2057       5 -75.4112
       6 -74.7795       7 -75.1354       8 -74.8187       9 -75.3625      10 -75.1470
      11 -74.7258      12 -75.4369      13 -74.6884      14 -74.7435      15 -74.8011
      16 -74.6697      17 -74.7193      18 -74.5860      19 -75.0206      20 -75.3484
      21 -74.6731      22 -74.6245      23 -75.3674      24 -74.8154      25 -75.1693
      26 -74.6903      27 -75.3881      28 -75.1794      29 -74.6605      30 -75.3281
      31 -74.7312      32 -74.6600      33 -74.7123      34 -74.6890      35 -74.7573
      36 -74.7237      37 -74.5093      38 -75.3823      39 -74.5459      40 -74.9804
      41 -75.3208      42 -74.7528      43 -75.1637      44 -74.6923      45 -75.4067
      46 -75.1480      47 -74.6000      48 -75.3206      49 -74.5550      50 -74.5292
      51 -74.6801      52 -74.7091      53 -74.8570      54 -74.6604      55 -56.8240
      56 -56.8186      57 -56.7084      58 -56.7955      59 -56.7350      60 -56.7882
      61 -56.6613      62 -56.6712      63 -56.7985      64 -56.7733      65 -56.7567
      66 -56.6992      67 -56.6148      68 -56.6049      69 -56.7806      70 -56.7253
      71 -56.7320      72 -56.7383      73 -78.4803      74 -78.4123      75 -78.4854
      76 -78.5164      77 -78.5141      78 -73.7895      79 -73.9094      80 -73.9263
      81 -73.7950      82 -73.6898      83 -73.6960      84 -89.5498      85 -89.6229
      86 -89.6200      87 -89.6061      88 -89.6240      89 -89.2481
```

The point-charge model gives +0.170 eV for the images. Beyond 4.79 Å the 56 far atoms' potentials differ from the model's by +0.156 V, with a scatter of 0.044 V. So E_corr = 0.170 − (−1)(0.156) = +0.326 eV.

E_defect − E_perfect = −1390.8284 − (−1416.6984) = 25.870 eV.

With the second sampling of k the same atoms gave this.

```
   1 F= -.13909131E+04 E0= -.13909131E+04  d E =-.268956E-14
```

There the difference is −1390.9131 − (−1416.7814) = 25.868 eV. The error bar is √(0.002² + 0.044² + 0.002²), which is rounded to 0.05 eV.

Against the pure elements, with E_F = 0, E_f = 25.870 + (0.326) + (−21.035) + (−1)(3.884) = 1.28 ± 0.05 eV. It becomes 1.28 + (−0.45) = 0.83 eV when O-rich and 1.28 + (−0.21) = 1.07 eV when O-poor.

##### Its transition levels

Only charge −1 counts as a state of its own, so no level is found.

#### The Ag interstitial, from void 2

##### Charge +1

VASP printed this energy after each step of the relaxation, in eV, and then these last iterations.

```
   1 F= -.14422234E+04 E0= -.14422234E+04  d E =-.804283E-32
   1 F= -.14421509E+04 E0= -.14421509E+04  d E =-.144215E+04
   2 F= -.14423041E+04 E0= -.14423041E+04  d E =-.144230E+04
   3 F= -.14422989E+04 E0= -.14422989E+04  d E =-.144230E+04
   4 F= -.14423299E+04 E0= -.14423299E+04  d E =-.144233E+04
   5 F= -.14423217E+04 E0= -.14423217E+04  d E =-.144232E+04
   6 F= -.14423363E+04 E0= -.14423363E+04  d E =-.144234E+04
   7 F= -.14423327E+04 E0= -.14423327E+04  d E =-.144233E+04
   8 F= -.14423375E+04 E0= -.14423375E+04  d E =-.144234E+04
   9 F= -.14423362E+04 E0= -.14423362E+04  d E =-.144234E+04
  10 F= -.14423378E+04 E0= -.14423378E+04  d E =-.144234E+04
   1 F= -.14423371E+04 E0= -.14423371E+04  d E =-.273234E-33

       N       E                     dE             d eps       ncg     rms          rms(c)
DAV:   1    -0.144237301348E+04   -0.14424E+04   -0.24512E+00   664   0.340E+00    0.106E+00
DAV:   2    -0.144234831215E+04    0.24701E-01   -0.13802E-01   664   0.911E-01    0.680E-01
DAV:   3    -0.144233725776E+04    0.11054E-01   -0.31617E-02   692   0.517E-01    0.312E-01
DAV:   4    -0.144233726319E+04   -0.54298E-05   -0.19849E-02   744   0.323E-01    0.183E-01
DAV:   5    -0.144233704419E+04    0.21900E-03   -0.29749E-03   752   0.144E-01    0.112E-01
DAV:   6    -0.144233706851E+04   -0.24320E-04   -0.15730E-03   664   0.900E-02
   1 F= -.14423371E+04 E0= -.14423371E+04  d E =-.273234E-33

  free  energy   TOTEN  =     -1442.33706851 eV
  energy  without entropy=    -1442.33706851  energy(sigma->0) =    -1442.33706851
```

At this charge every ion could keep its nominal one. It started from PET-MAD's structure, slightly shaken. In 12 steps F fell by 0.11 eV, E0 ended at −1442.3371 eV, and the largest force ended at 0.043 eV/Å. Its electrons are even in number, and this run had no unpaired spins. The relaxation and the second sampling of k took 13 min of wall time on 16 CPU cores.

Its atoms are O 1 to 54, As 55 to 72, Ag 73 to 79, Au 80 to 85 and Tl 86 to 91. These are the relaxed atoms nearest to the defect, and any others that moved far.

| Atom | From the defect (Å) | Offset x, y, z (Å) | Moved (Å) |
|---|---|---|---|
| Ag79 (the defect's) | 0.00 | 0.00 0.00 0.00 |  |
| O50 | 2.32 | 0.97 −0.49 −2.05 | 0.04 |
| O54 | 2.32 | −0.97 0.50 2.04 | 0.04 |
| O53 | 2.64 | 1.43 −0.47 2.16 | 0.01 |
| O51 | 2.64 | −1.44 0.47 −2.17 | 0.01 |
| Ag78 | 2.75 | 1.24 2.46 0.05 | 0.34 |
| Ag77 | 2.75 | −1.24 −2.46 −0.05 | 0.35 |
| Tl91 | 2.98 | 1.89 −2.29 −0.16 | 0.22 |
| Tl90 | 2.98 | −1.89 2.30 0.15 | 0.22 |
| O37 | 3.24 | −1.10 −2.13 −2.18 | 0.02 |
| O46 | 3.24 | 1.10 2.13 2.18 | 0.02 |
| O22 | 3.26 | −1.32 −2.14 2.08 | 0.02 |
| O7 | 3.27 | 1.32 2.14 −2.08 | 0.02 |
| As69 | 3.29 | 0.48 0.70 3.18 | 0.03 |

These pairs are much closer than any of their kind in the perfect crystal: Ag–Ag at 2.75 Å and Ag–Ag at 2.75 Å.

VASP's levels round the last filled one were these, in eV.

```
 k-point     1 :       0.2300   -0.2300    0.2500
  band No.  band energies     occupation
    312       3.7071      2.00000
    313       3.7753      2.00000
    314       3.8297      2.00000
    315       3.9286      2.00000
    316       4.2439      2.00000
    317       4.3378      2.00000
    318       6.2287      0.00000
    319       6.8553      0.00000
    320       7.0428      0.00000
    321       7.1930      0.00000
    322       7.2483      0.00000
    323       7.3646      0.00000
```

The mean potential at the atoms differs from the perfect cell's so that −0.179 eV is added to each, and the perfect cell's highest filled level, 4.176 eV, is taken away. The shares are from VASP's projections on the atoms.

| Band | Level (eV) | Filling | Atoms spanned | Largest shares |
|---|---|---|---|---|
| 317 | −0.02 | 1.00 | 26.7 | Ag73 8%, Ag76 8%, Tl88 6% |
| 318 | 1.87 | 0.00 | 49.7 | Ag79 6%, Au81 5%, Au80 5% |

VASP's potentials at the atoms were these, in eV.

```
       1 -74.7106       2 -74.9625       3 -74.2828       4 -74.7004       5 -74.9698
       6 -74.3448       7 -74.7326       8 -74.3696       9 -75.0082      10 -74.7562
      11 -74.2546      12 -74.9832      13 -74.2608      14 -74.2247      15 -74.3071
      16 -74.3431      17 -74.3333      18 -74.3502      19 -74.7566      20 -74.9947
      21 -74.2593      22 -74.7330      23 -75.0097      24 -74.3784      25 -74.7078
      26 -74.3463      27 -74.9743      28 -74.7275      29 -74.2886      30 -74.9558
      31 -74.3431      32 -74.3455      33 -74.3368      34 -74.2599      35 -74.3149
      36 -74.2296      37 -74.7586      38 -75.0110      39 -74.3750      40 -74.8081
      41 -75.0720      42 -74.3673      43 -74.8042      44 -74.3659      45 -75.0714
      46 -74.7578      47 -74.3811      48 -75.0177      49 -74.3087      50 -74.6526
      51 -74.4676      52 -74.2984      53 -74.4636      54 -74.6442      55 -56.3118
      56 -56.2745      57 -56.3860      58 -56.3136      59 -56.2981      60 -56.3589
      61 -56.3163      62 -56.3871      63 -56.2736      64 -56.3147      65 -56.2869
      66 -56.2867      67 -56.3537      68 -56.4195      69 -56.4213      70 -56.3556
      71 -56.3556      72 -56.2991      73 -78.0529      74 -78.0019      75 -78.0026
      76 -78.0557      77 -78.2178      78 -78.2182      79 -78.1664      80 -73.5911
      81 -73.5891      82 -73.5497      83 -73.4139      84 -73.4118      85 -73.5450
      86 -89.0912      87 -89.1009      88 -89.1041      89 -89.0884      90 -89.3307
      91 -89.3364
```

The point-charge model gives +0.170 eV for the images. Beyond 4.79 Å the 52 far atoms' potentials differ from the model's by −0.155 V, with a scatter of 0.032 V. So E_corr = 0.170 − (+1)(−0.155) = +0.325 eV.

E_defect − E_perfect = −1442.3371 − (−1416.6984) = −25.639 eV.

With the second sampling of k the same atoms gave this.

```
   1 F= -.14424254E+04 E0= -.14424254E+04  d E =-.692250E-11
```

There the difference is −1442.4254 − (−1416.7814) = −25.644 eV. The error bar is √(0.005² + 0.032² + 0.001²), which is rounded to 0.03 eV.

Against the pure elements, with E_F = 0, E_f = −25.639 + (0.325) − (−21.035) + (+1)(3.884) = −0.39 ± 0.03 eV. It becomes −0.39 − (−0.45) = 0.05 eV when O-rich and −0.39 − (−0.21) = −0.18 eV when O-poor.

##### Charge 0

VASP printed this energy after each step of the relaxation, in eV, and then these last iterations.

```
   1 F= -.14355278E+04 E0= -.14355275E+04  d E =-.456640E-03  mag=     0.9895
   1 F= -.14353167E+04 E0= -.14353164E+04  d E =-.143532E+04  mag=     0.9832
   2 F= -.14360238E+04 E0= -.14360235E+04  d E =-.143602E+04  mag=     0.9824
   3 F= -.14359919E+04 E0= -.14359916E+04  d E =-.143599E+04  mag=     0.9826
   4 F= -.14361005E+04 E0= -.14361001E+04  d E =-.143610E+04  mag=     0.9818
   5 F= -.14361038E+04 E0= -.14361034E+04  d E =-.143610E+04  mag=     0.9812
   6 F= -.14361304E+04 E0= -.14361300E+04  d E =-.143613E+04  mag=     0.9816
   7 F= -.14361283E+04 E0= -.14361280E+04  d E =-.143613E+04  mag=     0.9822
   8 F= -.14361379E+04 E0= -.14361375E+04  d E =-.143614E+04  mag=     0.9818
   9 F= -.14361342E+04 E0= -.14361338E+04  d E =-.143613E+04  mag=     0.9814
  10 F= -.14361397E+04 E0= -.14361393E+04  d E =-.143614E+04  mag=     0.9818
  11 F= -.14361382E+04 E0= -.14361378E+04  d E =-.143614E+04  mag=     0.9820
  12 F= -.14361401E+04 E0= -.14361398E+04  d E =-.143614E+04  mag=     0.9818
   1 F= -.14361393E+04 E0= -.14361390E+04  d E =-.707236E-03  mag=     0.9813

       N       E                     dE             d eps       ncg     rms          rms(c)
...
DAV:   2    -0.143615603316E+04    0.39799E-01   -0.28413E-01  1352   0.170E+00    0.940E-01
DAV:   3    -0.143614203523E+04    0.13998E-01   -0.42479E-02  1504   0.637E-01    0.532E-01
DAV:   4    -0.143613947868E+04    0.25566E-02   -0.37285E-02  1792   0.609E-01    0.262E-01
DAV:   5    -0.143613957305E+04   -0.94372E-04   -0.96949E-03  1536   0.239E-01    0.179E-01
DAV:   6    -0.143613939205E+04    0.18101E-03   -0.37318E-03  1400   0.149E-01    0.683E-02
DAV:   7    -0.143613934940E+04    0.42644E-04   -0.30842E-04   736   0.520E-02
   1 F= -.14361393E+04 E0= -.14361390E+04  d E =-.707236E-03  mag=     0.9813

  free  energy   TOTEN  =     -1436.13934940 eV
  energy  without entropy=    -1436.13864217  energy(sigma->0) =    -1436.13899578
```

It started from PET-MAD's structure, with the bonds round one or two ions bent to hold the extra charge, slightly shaken. In 14 steps F fell by 0.61 eV, E0 ended at −1436.1390 eV, and the largest force ended at 0.038 eV/Å. The cell's moment is 0.98 μB. The relaxation and the second sampling of k took 23 min of wall time on 16 CPU cores.

Its atoms are O 1 to 54, As 55 to 72, Ag 73 to 79, Au 80 to 85 and Tl 86 to 91. These are the relaxed atoms nearest to the defect, and any others that moved far or hold much spin, with the moments that VASP found in their spheres.

| Atom | From the defect (Å) | Offset x, y, z (Å) | Moved (Å) | Moment (μB) |
|---|---|---|---|---|
| Ag79 (the defect's) | 0.00 | 0.00 0.00 0.00 |  | 0.05 |
| O54 | 2.35 | −0.99 0.51 2.07 | 0.01 | 0.01 |
| O50 | 2.35 | 0.99 −0.50 −2.07 | 0.01 | 0.01 |
| O53 | 2.63 | 1.42 −0.48 2.16 | 0.02 | 0.01 |
| O51 | 2.63 | −1.43 0.48 −2.16 | 0.02 | 0.01 |
| Ag78 | 2.75 | 1.23 2.46 0.03 | 0.34 | 0.02 |
| Ag77 | 2.75 | −1.24 −2.45 −0.04 | 0.34 | 0.02 |
| Tl91 | 2.98 | 1.90 −2.29 −0.15 | 0.22 | 0.01 |
| Tl90 | 2.99 | −1.91 2.29 0.15 | 0.22 | 0.01 |
| O46 | 3.23 | 1.10 2.13 2.17 | 0.01 | 0.01 |
| O37 | 3.23 | −1.10 −2.12 −2.17 | 0.01 | 0.01 |
| O22 | 3.27 | −1.32 −2.13 2.10 | 0.03 | 0.01 |
| O7 | 3.28 | 1.32 2.14 −2.11 | 0.03 | 0.01 |
| As69 | 3.29 | 0.48 0.70 3.18 | 0.03 | 0.01 |

These pairs are much closer than any of their kind in the perfect crystal: Ag–Ag at 2.75 Å and Ag–Ag at 2.75 Å.

VASP's levels round the last filled one were these, in eV.

```
 spin component 1
 k-point     1 :       0.2300   -0.2300    0.2500
  band No.  band energies     occupation
    313       3.7872      1.00000
    314       3.8385      1.00000
    315       3.9278      1.00000
    316       4.2486      1.00000
    317       4.3324      1.00000
    318       6.1706      0.99070
    319       6.8093      0.00000
    320       6.9979      0.00000
    321       7.1546      0.00000
    322       7.2160      0.00000
    323       7.3257      0.00000
    324       7.3665      0.00000
 spin component 2
 k-point     1 :       0.2300   -0.2300    0.2500
  band No.  band energies     occupation
    312       3.7369      1.00000
    313       3.8076      1.00000
    314       3.8612      1.00000
    315       3.9433      1.00000
    316       4.2735      1.00000
    317       4.3535      1.00000
    318       6.2371      0.00930
    319       6.8660      0.00000
    320       7.0506      0.00000
    321       7.1944      0.00000
    322       7.2552      0.00000
    323       7.3705      0.00000
```

The mean potential at the atoms differs from the perfect cell's so that −0.199 eV is added to each, and the perfect cell's highest filled level, 4.176 eV, is taken away. The shares are from VASP's projections on the atoms.

| Spin | Band | Level (eV) | Filling | Atoms spanned | Largest shares |
|---|---|---|---|---|---|
| up | 318 | 1.80 | 0.99 | 47.3 | Ag79 6%, Au81 5%, Au80 5% |
| up | 319 | 2.43 | 0.00 | 35.5 | Ag79 8%, Ag78 7%, Ag77 7% |
| down | 317 | −0.02 | 1.00 | 26.1 | Ag73 8%, Ag76 8%, Tl87 6% |
| down | 318 | 1.86 | 0.01 | 49.7 | Ag79 6%, Au80 5%, Au81 5% |

The orbital that holds the electron, or part of it, spans 47.3 atoms and lies near the conduction band's edge, so the electron has gone to the band. From this start the defect doesn't localise that carrier, so this isn't counted as a charge state of its own. The carrier is taken as free, which leaves out any weaker binding.

##### Its transition levels

Only charge +1 counts as a state of its own, so no level is found.

#### The Ag-on-Tl antisite, on site Tl1

##### Charge +2, started with one Tl oxidised by two

VASP printed this energy after each step of the relaxation, in eV, and then these last iterations.

```
   1 F= -.13835901E+04 E0= -.13835901E+04  d E =-.369345E-07
   1 F= -.13881745E+04 E0= -.13881743E+04  d E =-.138817E+04
   2 F= -.13904768E+04 E0= -.13904756E+04  d E =-.139048E+04
   3 F= -.13903135E+04 E0= -.13903135E+04  d E =-.139031E+04
   4 F= -.13909121E+04 E0= -.13909117E+04  d E =-.139091E+04
   5 F= -.13913031E+04 E0= -.13913031E+04  d E =-.139130E+04
   6 F= -.13910799E+04 E0= -.13910799E+04  d E =-.139108E+04
   7 F= -.13914297E+04 E0= -.13914297E+04  d E =-.139143E+04
   8 F= -.13912828E+04 E0= -.13912828E+04  d E =-.139128E+04
   9 F= -.13914557E+04 E0= -.13914557E+04  d E =-.139146E+04
  10 F= -.13914553E+04 E0= -.13914553E+04  d E =-.139146E+04
  11 F= -.13914657E+04 E0= -.13914657E+04  d E =-.139147E+04
  12 F= -.13914622E+04 E0= -.13914622E+04  d E =-.139146E+04
  13 F= -.13914671E+04 E0= -.13914671E+04  d E =-.139147E+04
  14 F= -.13914631E+04 E0= -.13914631E+04  d E =-.139146E+04
  15 F= -.13914681E+04 E0= -.13914681E+04  d E =-.139147E+04
  16 F= -.13914652E+04 E0= -.13914652E+04  d E =-.139147E+04
  17 F= -.13914685E+04 E0= -.13914685E+04  d E =-.139147E+04
  18 F= -.13914664E+04 E0= -.13914664E+04  d E =-.139147E+04
   1 F= -.13914686E+04 E0= -.13914686E+04  d E =-.227017E-07

       N       E                     dE             d eps       ncg     rms          rms(c)
...
DAV:   2    -0.139148071662E+04    0.29055E-01   -0.21569E-01   672   0.139E+00    0.836E-01
DAV:   3    -0.139147191704E+04    0.87996E-02   -0.40164E-02   680   0.636E-01    0.447E-01
DAV:   4    -0.139146896656E+04    0.29505E-02   -0.29865E-02   784   0.497E-01    0.281E-01
DAV:   5    -0.139146882311E+04    0.14345E-03   -0.80176E-03   688   0.252E-01    0.158E-01
DAV:   6    -0.139146864637E+04    0.17674E-03   -0.20205E-03   672   0.119E-01    0.857E-02
DAV:   7    -0.139146863167E+04    0.14701E-04   -0.50368E-04   384   0.684E-02
   1 F= -.13914686E+04 E0= -.13914686E+04  d E =-.227017E-07

  free  energy   TOTEN  =     -1391.46863167 eV
  energy  without entropy=    -1391.46863165  energy(sigma->0) =    -1391.46863166
```

It started from the atoms of charge 0, with that cation's neighbours drawn in. In 20 steps F fell by 7.88 eV, E0 ended at −1391.4686 eV, and the largest force ended at 0.025 eV/Å. Its electrons are even in number, and this run had no unpaired spins. The relaxation and the second sampling of k took 25 min of wall time on 16 CPU cores.

Its atoms are O 1 to 54, As 55 to 72, Ag 73 to 79, Au 80 to 85 and Tl 86 to 90. These are the relaxed atoms nearest to the defect, and any others that moved far.

| Atom | From the defect (Å) | Offset x, y, z (Å) | Moved (Å) |
|---|---|---|---|
| Ag79 (the defect's) | 0.00 | 0.00 0.00 0.00 | 0.32 |
| O52 | 2.50 | −1.82 −0.01 1.71 | 0.03 |
| O47 | 2.51 | 1.01 1.58 1.67 | 0.07 |
| O54 | 2.53 | 1.01 −1.60 1.68 | 0.05 |
| O31 | 2.75 | −1.45 0.00 −2.34 | 0.11 |
| O8 | 3.01 | 0.59 1.64 −2.46 | 0.05 |
| O51 | 3.03 | 0.60 −1.65 −2.47 | 0.04 |
| Au81 | 3.12 | −1.65 2.63 −0.36 | 0.04 |
| Au84 | 3.12 | −1.64 −2.63 −0.35 | 0.04 |
| Ag78 | 3.16 | 3.14 −0.01 −0.33 | 0.09 |
| O48 | 3.44 | −1.48 2.63 1.67 | 0.02 |
| O23 | 3.46 | −1.47 −2.65 1.68 | 0.01 |
| O46 | 3.61 | 3.13 −0.01 1.79 | 0.03 |
| Tl89 | 3.62 | −3.58 0.03 −0.52 | 0.04 |

These pairs are much closer than any of their kind in the perfect crystal: Ag–Ag at 3.16 Å.

VASP's levels round the last filled one were these, in eV.

```
 k-point     1 :       0.2300   -0.2300    0.2500
  band No.  band energies     occupation
    305       3.1764      2.00000
    306       3.3621      2.00000
    307       3.3962      2.00000
    308       3.4216      2.00000
    309       3.5080      2.00000
    310       3.7992      2.00000
    311       3.9479      0.00000
    312       6.0228      0.00000
    313       6.5155      0.00000
    314       6.8687      0.00000
    315       6.9358      0.00000
    316       7.0045      0.00000
```

The mean potential at the atoms differs from the perfect cell's so that +0.116 eV is added to each, and the perfect cell's highest filled level, 4.176 eV, is taken away. The shares are from VASP's projections on the atoms.

| Band | Level (eV) | Filling | Atoms spanned | Largest shares |
|---|---|---|---|---|
| 310 | −0.26 | 1.00 | 23.2 | Tl89 11%, Au84 8%, Ag75 8% |
| 311 | −0.11 | 0.00 | 31.5 | Ag73 6%, Tl87 6%, Ag76 5% |

The orbital that holds the hole, or part of it, spans 31.5 atoms and lies near the valence band's edge, so the hole has gone to the band. From this start the defect doesn't localise that carrier, so this isn't counted as a charge state of its own. The carrier is taken as free, which leaves out any weaker binding.

##### Charge 0

VASP printed this energy after each step of the relaxation, in eV, and then these last iterations.

```
   1 F= -.13833737E+04 E0= -.13833737E+04  d E =-.478535E-19
   1 F= -.13832868E+04 E0= -.13832868E+04  d E =-.138329E+04
   2 F= -.13834503E+04 E0= -.13834503E+04  d E =-.138345E+04
   3 F= -.13834349E+04 E0= -.13834349E+04  d E =-.138343E+04
   4 F= -.13834671E+04 E0= -.13834671E+04  d E =-.138347E+04
   5 F= -.13834609E+04 E0= -.13834609E+04  d E =-.138346E+04
   6 F= -.13834735E+04 E0= -.13834735E+04  d E =-.138347E+04
   7 F= -.13834702E+04 E0= -.13834702E+04  d E =-.138347E+04
   8 F= -.13834746E+04 E0= -.13834746E+04  d E =-.138347E+04
   9 F= -.13834737E+04 E0= -.13834737E+04  d E =-.138347E+04
  10 F= -.13834749E+04 E0= -.13834749E+04  d E =-.138347E+04
   1 F= -.13834744E+04 E0= -.13834744E+04  d E =-.386492E-28

       N       E                     dE             d eps       ncg     rms          rms(c)
DAV:   1    -0.138350044254E+04   -0.13835E+04   -0.16042E+00   672   0.285E+00    0.860E-01
DAV:   2    -0.138348379974E+04    0.16643E-01   -0.10608E-01   660   0.829E-01    0.565E-01
DAV:   3    -0.138347520108E+04    0.85987E-02   -0.21143E-02   696   0.466E-01    0.279E-01
DAV:   4    -0.138347460428E+04    0.59681E-03   -0.17828E-02   768   0.350E-01    0.161E-01
DAV:   5    -0.138347443192E+04    0.17235E-03   -0.32713E-03   776   0.146E-01    0.102E-01
DAV:   6    -0.138347438715E+04    0.44775E-04   -0.13818E-03   648   0.899E-02
   1 F= -.13834744E+04 E0= -.13834744E+04  d E =-.386492E-28

  free  energy   TOTEN  =     -1383.47438715 eV
  energy  without entropy=    -1383.47438715  energy(sigma->0) =    -1383.47438715
```

At this charge every ion could keep its nominal one. It started from PET-MAD's structure, slightly shaken. In 12 steps F fell by 0.10 eV, E0 ended at −1383.4744 eV, and the largest force ended at 0.047 eV/Å. Its electrons are even in number, and this run had no unpaired spins. The relaxation and the second sampling of k took 14 min of wall time on 16 CPU cores.

Its atoms are O 1 to 54, As 55 to 72, Ag 73 to 79, Au 80 to 85 and Tl 86 to 90. These are the relaxed atoms nearest to the defect, and any others that moved far.

| Atom | From the defect (Å) | Offset x, y, z (Å) | Moved (Å) |
|---|---|---|---|
| Ag79 (the defect's) | 0.00 | 0.00 0.00 0.00 | 0.29 |
| O52 | 2.50 | −1.82 −0.01 1.72 | 0.04 |
| O47 | 2.52 | 1.00 1.58 1.70 | 0.07 |
| O54 | 2.55 | 1.00 −1.61 1.69 | 0.07 |
| O31 | 2.73 | −1.46 −0.01 −2.30 | 0.12 |
| O8 | 2.97 | 0.58 1.63 −2.42 | 0.06 |
| O51 | 2.99 | 0.58 −1.66 −2.42 | 0.06 |
| Ag78 | 3.09 | 3.07 −0.01 −0.30 | 0.15 |
| Au81 | 3.14 | −1.66 2.64 −0.34 | 0.02 |
| Au84 | 3.15 | −1.65 −2.66 −0.33 | 0.02 |
| O48 | 3.46 | −1.48 2.64 1.69 | 0.02 |
| O23 | 3.49 | −1.49 −2.66 1.70 | 0.02 |
| O46 | 3.62 | 3.13 −0.02 1.82 | 0.04 |
| Tl89 | 3.62 | −3.59 0.01 −0.49 | 0.03 |

These pairs are much closer than any of their kind in the perfect crystal: Ag–Ag at 3.09 Å.

VASP's levels round the last filled one were these, in eV.

```
 k-point     1 :       0.2300   -0.2300    0.2500
  band No.  band energies     occupation
    306       3.4528      2.00000
    307       3.5065      2.00000
    308       3.5310      2.00000
    309       3.6091      2.00000
    310       3.8777      2.00000
    311       4.0552      2.00000
    312       6.0301      0.00000
    313       6.5181      0.00000
    314       6.8843      0.00000
    315       6.9525      0.00000
    316       7.0298      0.00000
    317       7.1669      0.00000
```

The mean potential at the atoms differs from the perfect cell's so that +0.074 eV is added to each, and the perfect cell's highest filled level, 4.176 eV, is taken away. The shares are from VASP's projections on the atoms.

| Band | Level (eV) | Filling | Atoms spanned | Largest shares |
|---|---|---|---|---|
| 311 | −0.05 | 1.00 | 26.8 | Ag73 9%, Tl87 7%, Au85 6% |
| 312 | 1.93 | 0.00 | 55.1 | Au81 5%, Au80 5%, Au84 4% |

E_defect − E_perfect = −1383.4744 − (−1416.6984) = 33.224 eV.

With the second sampling of k the same atoms gave this.

```
   1 F= -.13835564E+04 E0= -.13835564E+04  d E =-.699981E-14
```

There the difference is −1383.5564 − (−1416.7814) = 33.225 eV. The error bar is √(0.001² + 0.001²), which is rounded to 0.01 eV.

Against the pure elements, with E_F = 0, E_f = 33.224 + (−52.815) − (−21.035) = 1.44 ± 0.01 eV. It becomes 1.44 + (−2.20) − (−0.45) = −0.30 eV when O-rich and 1.44 + (−1.72) − (−0.21) = −0.07 eV when O-poor.

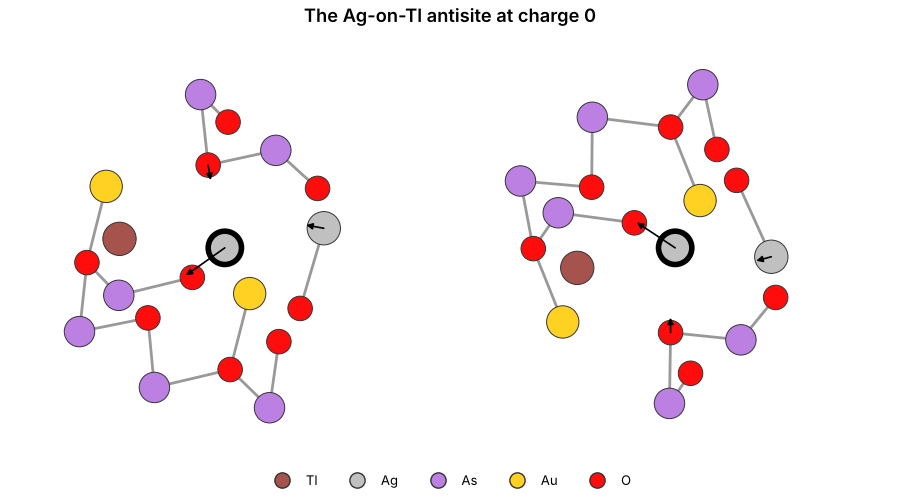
The relaxed atoms within 4.0 Å of the Ag-on-Tl antisite at charge 0, in two views. The defect's own atom has a thick black ring. An arrow starts at an atom's new place and shows the move that brought it there, 4 times enlarged, where that is over 0.1 Å.

##### Charge −1

VASP printed this energy after each step of the relaxation, in eV, and then these last iterations.

```
   1 F= -.13758823E+04 E0= -.13758822E+04  d E =-.173957E-03  mag=     0.9966
   1 F= -.13768144E+04 E0= -.13768140E+04  d E =-.137681E+04  mag=     0.9758
   2 F= -.13769614E+04 E0= -.13769610E+04  d E =-.137696E+04  mag=     0.9765
   3 F= -.13773217E+04 E0= -.13773213E+04  d E =-.137732E+04  mag=     0.9776
   4 F= -.13773375E+04 E0= -.13773371E+04  d E =-.137734E+04  mag=     0.9751
   5 F= -.13774353E+04 E0= -.13774348E+04  d E =-.137744E+04  mag=     0.9739
   6 F= -.13774280E+04 E0= -.13774276E+04  d E =-.137743E+04  mag=     0.9754
   7 F= -.13774678E+04 E0= -.13774674E+04  d E =-.137747E+04  mag=     0.9761
   8 F= -.13774604E+04 E0= -.13774599E+04  d E =-.137746E+04  mag=     0.9744
   9 F= -.13774750E+04 E0= -.13774745E+04  d E =-.137747E+04  mag=     0.9749
  10 F= -.13774711E+04 E0= -.13774707E+04  d E =-.137747E+04  mag=     0.9757
  11 F= -.13774762E+04 E0= -.13774757E+04  d E =-.137748E+04  mag=     0.9754
  12 F= -.13774752E+04 E0= -.13774747E+04  d E =-.137748E+04  mag=     0.9750
  13 F= -.13774766E+04 E0= -.13774761E+04  d E =-.137748E+04  mag=     0.9754
   1 F= -.13774758E+04 E0= -.13774754E+04  d E =-.897323E-03  mag=     0.9756

       N       E                     dE             d eps       ncg     rms          rms(c)
DAV:   1    -0.137751606376E+04   -0.13775E+04   -0.21971E+00  1296   0.328E+00    0.102E+00
DAV:   2    -0.137748770689E+04    0.28357E-01   -0.14434E-01  1296   0.944E-01    0.645E-01
DAV:   3    -0.137747638781E+04    0.11319E-01   -0.34825E-02  1360   0.519E-01    0.305E-01
DAV:   4    -0.137747601819E+04    0.36962E-03   -0.19455E-02  1488   0.325E-01    0.172E-01
DAV:   5    -0.137747583300E+04    0.18519E-03   -0.31890E-03  1600   0.148E-01    0.974E-02
DAV:   6    -0.137747581521E+04    0.17783E-04   -0.11834E-03  1288   0.796E-02
   1 F= -.13774758E+04 E0= -.13774754E+04  d E =-.897323E-03  mag=     0.9756

  free  energy   TOTEN  =     -1377.47581521 eV
  energy  without entropy=    -1377.47491789  energy(sigma->0) =    -1377.47536655
```

It started from the perfect crystal's positions, with the bonds round one or two ions bent to hold the extra charge, slightly shaken. In 15 steps F fell by 1.59 eV, E0 ended at −1377.4754 eV, and the largest force ended at 0.047 eV/Å. The cell's moment is 0.98 μB. The relaxation and the second sampling of k took 31 min of wall time on 16 CPU cores.

Its atoms are O 1 to 54, As 55 to 72, Ag 73 to 79, Au 80 to 85 and Tl 86 to 90. These are the relaxed atoms nearest to the defect, and any others that moved far or hold much spin, with the moments that VASP found in their spheres.

| Atom | From the defect (Å) | Offset x, y, z (Å) | Moved (Å) | Moment (μB) |
|---|---|---|---|---|
| Ag79 (the defect's) | 0.00 | 0.00 0.00 0.00 | 0.25 | 0.02 |
| O47 | 2.53 | 0.96 1.59 1.72 | 0.07 | 0.00 |
| O52 | 2.54 | −1.84 0.00 1.74 | 0.03 | 0.00 |
| O54 | 2.54 | 0.96 −1.61 1.72 | 0.06 | 0.00 |
| O31 | 2.73 | −1.50 0.00 −2.28 | 0.12 | 0.00 |
| O51 | 2.95 | 0.55 −1.65 −2.38 | 0.08 | 0.01 |
| O8 | 2.95 | 0.55 1.64 −2.39 | 0.07 | 0.01 |
| Ag78 | 3.03 | 3.02 0.00 −0.30 | 0.17 | 0.03 |
| Au84 | 3.17 | −1.68 −2.67 −0.30 | 0.02 | 0.03 |
| Au81 | 3.17 | −1.69 2.67 −0.31 | 0.01 | 0.04 |
| O48 | 3.51 | −1.52 2.65 1.73 | 0.02 | 0.01 |
| O23 | 3.52 | −1.52 −2.66 1.73 | 0.02 | 0.01 |
| O46 | 3.59 | 3.09 −0.02 1.82 | 0.05 | 0.01 |
| Tl89 | 3.63 | −3.60 0.02 −0.47 | 0.03 | 0.01 |

These pairs are much closer than any of their kind in the perfect crystal: Ag–Ag at 3.03 Å.

VASP's levels round the last filled one were these, in eV.

```
 spin component 1
 k-point     1 :       0.2300   -0.2300    0.2500
  band No.  band energies     occupation
    307       3.5171      1.00000
    308       3.5483      1.00000
    309       3.6150      1.00000
    310       3.8785      1.00000
    311       4.0478      1.00000
    312       5.9711      0.98778
    313       6.4791      0.00000
    314       6.8388      0.00000
    315       6.9202      0.00000
    316       7.0004      0.00000
    317       7.1058      0.00000
    318       7.1662      0.00000
 spin component 2
 k-point     1 :       0.2300   -0.2300    0.2500
  band No.  band energies     occupation
    306       3.4635      1.00000
    307       3.5361      1.00000
    308       3.5733      1.00000
    309       3.6321      1.00000
    310       3.9004      1.00000
    311       4.0701      1.00000
    312       6.0347      0.01222
    313       6.5249      0.00000
    314       6.8883      0.00000
    315       6.9572      0.00000
    316       7.0352      0.00000
    317       7.1494      0.00000
```

The mean potential at the atoms differs from the perfect cell's so that +0.050 eV is added to each, and the perfect cell's highest filled level, 4.176 eV, is taken away. The shares are from VASP's projections on the atoms.

| Spin | Band | Level (eV) | Filling | Atoms spanned | Largest shares |
|---|---|---|---|---|---|
| up | 312 | 1.85 | 0.99 | 52.7 | Au81 5%, Au80 5%, Au84 4% |
| up | 313 | 2.35 | 0.00 | 40.7 | Ag79 9%, Au83 5%, Au84 4% |
| down | 311 | −0.06 | 1.00 | 26.6 | Ag73 9%, Tl87 6%, Au85 6% |
| down | 312 | 1.91 | 0.01 | 54 | Au81 5%, Au80 5%, Au84 4% |

The orbital that holds the electron, or part of it, spans 52.7 atoms and lies near the conduction band's edge, so the electron has gone to the band. From this start the defect doesn't localise that carrier, so this isn't counted as a charge state of its own. The carrier is taken as free, which leaves out any weaker binding.

##### Its transition levels

Only charge 0 counts as a state of its own, so no level is found.

#### The Ag-on-As antisite, on site As1

##### Charge 0

VASP printed this energy after each step of the relaxation, in eV, and then these last iterations.

```
   1 F= -.14151189E+04 E0= -.14151189E+04  d E =-.571048E-04  mag=     0.0013
   1 F= -.14162237E+04 E0= -.14162237E+04  d E =-.141622E+04  mag=     0.0009
   2 F= -.14164420E+04 E0= -.14164420E+04  d E =-.141644E+04  mag=     0.0000
   3 F= -.14167956E+04 E0= -.14167956E+04  d E =-.141680E+04  mag=     0.0000
   4 F= -.14168547E+04 E0= -.14168547E+04  d E =-.141685E+04  mag=     0.0000
   5 F= -.14169430E+04 E0= -.14169430E+04  d E =-.141694E+04  mag=     0.0000
   6 F= -.14169337E+04 E0= -.14169337E+04  d E =-.141693E+04  mag=    -0.0000
   7 F= -.14169717E+04 E0= -.14169717E+04  d E =-.141697E+04  mag=    -0.0000
   8 F= -.14169527E+04 E0= -.14169527E+04  d E =-.141695E+04  mag=    -0.0000
   9 F= -.14169793E+04 E0= -.14169793E+04  d E =-.141698E+04  mag=    -0.0000
  10 F= -.14169140E+04 E0= -.14169140E+04  d E =-.141691E+04  mag=    -0.0000
  11 F= -.14169914E+04 E0= -.14169914E+04  d E =-.141699E+04  mag=    -0.0000
  12 F= -.14169810E+04 E0= -.14169810E+04  d E =-.141698E+04  mag=    -0.0000
  13 F= -.14169878E+04 E0= -.14169878E+04  d E =-.141699E+04  mag=     0.0000
  14 F= -.14169784E+04 E0= -.14169784E+04  d E =-.141698E+04  mag=     0.0000
  15 F= -.14169853E+04 E0= -.14169853E+04  d E =-.141699E+04  mag=    -0.0000
  16 F= -.14169318E+04 E0= -.14169318E+04  d E =-.141693E+04  mag=    -0.0000
  17 F= -.14169869E+04 E0= -.14169869E+04  d E =-.141699E+04  mag=    -0.0000
  18 F= -.14169839E+04 E0= -.14169839E+04  d E =-.141698E+04  mag=     0.0000
   1 F= -.14169843E+04 E0= -.14169843E+04  d E =-.207943E-18  mag=    -0.0000

       N       E                     dE             d eps       ncg     rms          rms(c)
DAV:   1    -0.141698427958E+04   -0.14170E+04   -0.16073E-05   688   0.668E-03    0.898E-03
DAV:   2    -0.141698427956E+04    0.19587E-07   -0.40096E-06   688   0.324E-03    0.690E-03
DAV:   3    -0.141698427975E+04   -0.19055E-06   -0.14414E-06   688   0.157E-03
   1 F= -.14169843E+04 E0= -.14169843E+04  d E =-.207943E-18  mag=    -0.0000

  free  energy   TOTEN  =     -1416.98427975 eV
  energy  without entropy=    -1416.98427975  energy(sigma->0) =    -1416.98427975
```

It has 4 holes more than the nominal charges would give. It started from PET-MAD's structure, with the bonds round one or two ions bent to hold the extra charge, slightly shaken. In 20 steps F fell by 1.87 eV, E0 ended at −1416.9843 eV, and the largest force ended at 0.223 eV/Å. The cell's moment is 0.00 μB. The relaxation and the second sampling of k took 52 min of wall time on 16 CPU cores.

Its atoms are O 1 to 54, As 55 to 71, Ag 72 to 78, Au 79 to 84 and Tl 85 to 90. These are the relaxed atoms nearest to the defect, and any others that moved far or hold much spin, with the moments that VASP found in their spheres.

| Atom | From the defect (Å) | Offset x, y, z (Å) | Moved (Å) | Moment (μB) |
|---|---|---|---|---|
| Ag76 (the defect's) | 0.00 | 0.00 0.00 0.00 | 0.02 | 0.00 |
| O47 | 1.98 | 1.02 −1.34 −1.04 | 0.17 | 0.00 |
| O39 | 2.00 | 1.63 −0.23 1.13 | 0.17 | 0.00 |
| O37 | 2.00 | −0.72 1.57 1.00 | 0.18 | 0.00 |
| O44 | 2.01 | −1.05 −1.33 1.07 | 0.21 | 0.00 |
| O40 | 2.02 | 0.71 1.58 −1.05 | 0.18 | 0.00 |
| O48 | 2.03 | −1.71 −0.15 −1.07 | 0.17 | 0.00 |
| As69 | 2.84 | 2.46 −1.42 0.06 | 0.07 | 0.00 |
| As71 | 2.90 | −2.51 −1.46 0.03 | 0.07 | 0.00 |
| As67 | 2.91 | 0.02 2.91 0.00 | 0.05 | 0.00 |
| Ag77 | 3.52 | −0.72 1.50 3.10 | 0.08 | 0.00 |
| O42 | 3.55 | 3.41 −0.24 −0.95 | 0.04 | 0.00 |
| O43 | 3.56 | 1.85 −2.84 1.08 | 0.06 | 0.00 |
| Au80 | 3.56 | −1.76 −0.18 −3.09 | 0.06 | 0.00 |

These pairs are much closer than any of their kind in the perfect crystal: Ag–As at 2.84 Å, Ag–As at 2.90 Å, Ag–As at 2.91 Å and Ag–Ag at 3.52 Å.

VASP's levels round the last filled one were these, in eV. The second spin's were the same.

```
 spin component 1
 k-point     1 :       0.2300   -0.2300    0.2500
  band No.  band energies     occupation
    310       3.5450      1.00000
    311       3.5615      1.00000
    312       3.5939      1.00000
    313       3.7434      1.00000
    314       4.0112      1.00000
    315       4.1566      1.00000
    316       4.6132      0.00000
    317       4.7710      0.00000
    318       6.2322      0.00000
    319       6.8771      0.00000
    320       7.0669      0.00000
    321       7.1541      0.00000
```

The mean potential at the atoms differs from the perfect cell's so that −0.019 eV is added to each, and the perfect cell's highest filled level, 4.176 eV, is taken away. The shares are from VASP's projections on the atoms.

| Band | Level (eV) | Filling | Atoms spanned | Largest shares |
|---|---|---|---|---|
| 315 | −0.04 | 1.00 | 31.8 | Ag77 7%, Ag78 6%, Ag73 6% |
| 316 | 0.42 | 0.00 | 6.2 | Ag76 32%, O39 18%, O48 13% |
| 317 | 0.58 | 0.00 | 6.1 | Ag76 32%, O47 14%, O37 13% |

E_defect − E_perfect = −1416.9843 − (−1416.6984) = −0.286 eV.

With the second sampling of k the same atoms gave this.

```
   1 F= -.14170600E+04 E0= -.14170600E+04  d E =-.550805E-27  mag=    -0.0000
```

There the difference is −1417.0600 − (−1416.7814) = −0.279 eV. The error bar is √(0.007² + 0.013²), which is rounded to 0.02 eV.

Against the pure elements, with E_F = 0, E_f = −0.286 − (−21.035) + (−14.596) = 6.15 ± 0.02 eV. It becomes 6.15 − (−0.45) + (−3.84) = 2.76 eV when O-rich and 6.15 − (−0.21) + (−1.46) = 4.91 eV when O-poor.

##### Charge −1

VASP printed this energy after each step of the relaxation, in eV, and then these last iterations.

```
   1 F= -.14065371E+04 E0= -.14065371E+04  d E =-.285052E-04  mag=     1.0003
   1 F= -.14117219E+04 E0= -.14117219E+04  d E =-.141172E+04  mag=     1.0000
   2 F= -.14117250E+04 E0= -.14117250E+04  d E =-.141173E+04  mag=     1.0000
   3 F= -.14123702E+04 E0= -.14123702E+04  d E =-.141237E+04  mag=     1.0000
   4 F= -.14122017E+04 E0= -.14122017E+04  d E =-.141220E+04  mag=     1.0000
   5 F= -.14125627E+04 E0= -.14125627E+04  d E =-.141256E+04  mag=     1.0000
   6 F= -.14125173E+04 E0= -.14125173E+04  d E =-.141252E+04  mag=     1.0000
   7 F= -.14125951E+04 E0= -.14125951E+04  d E =-.141260E+04  mag=     1.0000
   8 F= -.14125826E+04 E0= -.14125826E+04  d E =-.141258E+04  mag=     1.0000
   9 F= -.14126007E+04 E0= -.14126007E+04  d E =-.141260E+04  mag=     1.0000
  10 F= -.14125971E+04 E0= -.14125971E+04  d E =-.141260E+04  mag=     1.0000
  11 F= -.14126016E+04 E0= -.14126016E+04  d E =-.141260E+04  mag=     1.0000
   1 F= -.14126006E+04 E0= -.14126006E+04  d E =-.924810E-17  mag=     1.0000

       N       E                     dE             d eps       ncg     rms          rms(c)
...
DAV:   2    -0.141261865559E+04    0.50899E-01   -0.25749E-01  1368   0.142E+00    0.830E-01
DAV:   3    -0.141260319393E+04    0.15462E-01   -0.54196E-02  1440   0.670E-01    0.456E-01
DAV:   4    -0.141260119681E+04    0.19971E-02   -0.30114E-02  1624   0.469E-01    0.289E-01
DAV:   5    -0.141260079147E+04    0.40534E-03   -0.49544E-03  1536   0.197E-01    0.154E-01
DAV:   6    -0.141260062549E+04    0.16598E-03   -0.32515E-03  1352   0.135E-01    0.791E-02
DAV:   7    -0.141260059767E+04    0.27818E-04   -0.32783E-04   760   0.529E-02
   1 F= -.14126006E+04 E0= -.14126006E+04  d E =-.924810E-17  mag=     1.0000

  free  energy   TOTEN  =     -1412.60059767 eV
  energy  without entropy=    -1412.60059767  energy(sigma->0) =    -1412.60059767
```

It has 3 holes more than the nominal charges would give. It started from the perfect crystal's positions, with the bonds round one or two ions bent to hold the extra charge, slightly shaken. In 13 steps F fell by 6.06 eV, E0 ended at −1412.6006 eV, and the largest force ended at 0.079 eV/Å. The cell's moment is 1.00 μB. The relaxation and the second sampling of k took 24 min of wall time on 16 CPU cores.

Its atoms are O 1 to 54, As 55 to 71, Ag 72 to 78, Au 79 to 84 and Tl 85 to 90. These are the relaxed atoms nearest to the defect, and any others that moved far or hold much spin, with the moments that VASP found in their spheres.

| Atom | From the defect (Å) | Offset x, y, z (Å) | Moved (Å) | Moment (μB) |
|---|---|---|---|---|
| Ag76 (the defect's) | 0.00 | 0.00 0.00 0.00 | 0.07 | 0.30 |
| O44 | 1.99 | −1.08 −1.35 1.00 | 0.17 | 0.05 |
| O47 | 2.00 | 1.03 −1.36 −1.04 | 0.15 | 0.07 |
| O37 | 2.00 | −0.74 1.56 1.00 | 0.23 | 0.01 |
| O40 | 2.00 | 0.74 1.55 −1.03 | 0.23 | 0.01 |
| O39 | 2.15 | 1.70 −0.39 1.25 | 0.34 | 0.25 |
| O48 | 2.17 | −1.82 −0.21 −1.17 | 0.27 | 0.16 |
| As69 | 2.85 | 2.44 −1.48 0.07 | 0.07 | −0.01 |
| As67 | 2.87 | 0.01 2.87 −0.01 | 0.08 | 0.00 |
| As71 | 2.92 | −2.51 −1.49 −0.05 | 0.05 | 0.00 |
| Ag77 | 3.48 | −0.72 1.45 3.08 | 0.09 | 0.00 |
| Ag72 | 3.49 | 0.68 1.38 −3.13 | 0.05 | 0.00 |
| O42 | 3.54 | 3.40 −0.29 −0.94 | 0.04 | 0.00 |
| O41 | 3.56 | −1.54 3.00 −1.12 | 0.05 | 0.00 |

These pairs are much closer than any of their kind in the perfect crystal: Ag–As at 2.85 Å, Ag–As at 2.87 Å, Ag–As at 2.92 Å and Ag–Ag at 3.48 Å.

VASP's levels round the last filled one were these, in eV.

```
 spin component 1
 k-point     1 :       0.2300   -0.2300    0.2500
  band No.  band energies     occupation
    311       3.5632      1.00000
    312       3.6057      1.00000
    313       3.7513      1.00000
    314       4.0108      1.00000
    315       4.1506      1.00000
    316       4.2380      1.00000
    317       5.0472      0.00000
    318       6.2243      0.00000
    319       6.8769      0.00000
    320       7.0414      0.00000
    321       7.1543      0.00000
    322       7.2170      0.00000
 spin component 2
 k-point     1 :       0.2300   -0.2300    0.2500
  band No.  band energies     occupation
    310       3.5450      1.00000
    311       3.5782      1.00000
    312       3.6474      1.00000
    313       3.7664      1.00000
    314       4.0409      1.00000
    315       4.2081      1.00000
    316       5.0281      0.00000
    317       5.2907      0.00000
    318       6.2318      0.00000
    319       6.8837      0.00000
    320       7.0525      0.00000
    321       7.1611      0.00000
```

The mean potential at the atoms differs from the perfect cell's so that −0.047 eV is added to each, and the perfect cell's highest filled level, 4.176 eV, is taken away. The shares are from VASP's projections on the atoms.

| Spin | Band | Level (eV) | Filling | Atoms spanned | Largest shares |
|---|---|---|---|---|---|
| up | 316 | 0.01 | 1.00 | 16.7 | Ag76 17%, O39 11%, O48 8% |
| up | 317 | 0.82 | 0.00 | 5.1 | Ag76 37%, O40 12%, O37 12% |
| down | 315 | −0.02 | 1.00 | 30.2 | Ag77 8%, Tl90 7%, Ag78 5% |
| down | 316 | 0.80 | 0.00 | 5.2 | Ag76 35%, O39 22%, O48 14% |
| down | 317 | 1.07 | 0.00 | 4.8 | Ag76 39%, O47 13%, O37 12% |

VASP's potentials at the atoms were these, in eV.

```
       1 -74.9515       2 -75.2135       3 -74.5280       4 -74.9644       5 -75.1846
       6 -74.5635       7 -74.9698       8 -74.5400       9 -75.2403      10 -74.9586
      11 -74.5185      12 -75.2376      13 -74.3428      14 -74.4360      15 -74.5202
      16 -74.4748      17 -74.5954      18 -74.4405      19 -74.9827      20 -75.1997
      21 -74.5154      22 -75.0058      23 -75.2213      24 -74.5441      25 -74.9085
      26 -74.6020      27 -75.0581      28 -74.9196      29 -74.4828      30 -75.2381
      31 -74.4337      32 -74.4713      33 -74.6182      34 -74.4834      35 -74.3140
      36 -74.4004      37 -74.6615      38 -74.9748      39 -73.7670      40 -74.6140
      41 -75.1133      42 -74.3900      43 -74.7589      44 -74.1361      45 -75.1513
      46 -74.7949      47 -74.1222      48 -74.4596      49 -74.5146      50 -74.4437
      51 -74.4404      52 -74.4374      53 -74.4826      54 -74.5169      55 -56.5921
      56 -56.5347      57 -56.5523      58 -56.5776      59 -56.4699      60 -56.5044
      61 -56.5975      62 -56.5969      63 -56.4646      64 -56.5690      65 -56.5157
      66 -56.5911      67 -56.3101      68 -56.4675      69 -56.1088      70 -56.4956
      71 -56.1849      72 -78.3083      73 -78.3248      74 -78.3517      75 -78.2281
      76 -80.6730      77 -78.3467      78 -78.2874      79 -73.6762      80 -73.7098
      81 -73.7654      82 -73.7566      83 -73.7432      84 -73.7016      85 -89.4387
      86 -89.4253      87 -89.4263      88 -89.4357      89 -89.3803      90 -89.2853
```

The point-charge model gives +0.170 eV for the images. Beyond 4.79 Å the 53 far atoms' potentials differ from the model's by −0.044 V, with a scatter of 0.042 V. So E_corr = 0.170 − (−1)(−0.044) = +0.126 eV.

E_defect − E_perfect = −1412.6006 − (−1416.6984) = 4.098 eV.

With the second sampling of k the same atoms gave this.

```
   1 F= -.14126775E+04 E0= -.14126775E+04  d E =-.847254E-14  mag=     1.0000
```

There the difference is −1412.6775 − (−1416.7814) = 4.104 eV. The error bar is √(0.006² + 0.042² + 0.002²), which is rounded to 0.04 eV.

Against the pure elements, with E_F = 0, E_f = 4.098 + (0.126) − (−21.035) + (−14.596) + (−1)(3.884) = 6.78 ± 0.04 eV. It becomes 6.78 − (−0.45) + (−3.84) = 3.39 eV when O-rich and 6.78 − (−0.21) + (−1.46) = 5.53 eV when O-poor.

##### Charge −2, started with one Tl oxidised by two

VASP printed this energy after each step of the relaxation, in eV, and then these last iterations.

```
   1 F= -.13959593E+04 E0= -.13959535E+04  d E =-.115202E-01
   1 F= -.14006458E+04 E0= -.14006391E+04  d E =-.140065E+04
   2 F= -.14041498E+04 E0= -.14041493E+04  d E =-.140415E+04
   3 F= -.14056420E+04 E0= -.14056420E+04  d E =-.140564E+04
   4 F= -.14061125E+04 E0= -.14061125E+04  d E =-.140611E+04
   5 F= -.14066251E+04 E0= -.14066251E+04  d E =-.140663E+04
   6 F= -.14062742E+04 E0= -.14062742E+04  d E =-.140627E+04
   7 F= -.14073161E+04 E0= -.14073161E+04  d E =-.140732E+04
   8 F= -.14073058E+04 E0= -.14073058E+04  d E =-.140731E+04
   9 F= -.14075709E+04 E0= -.14075709E+04  d E =-.140757E+04
  10 F= -.14072930E+04 E0= -.14072930E+04  d E =-.140729E+04
  11 F= -.14077082E+04 E0= -.14077082E+04  d E =-.140771E+04
  12 F= -.14076752E+04 E0= -.14076752E+04  d E =-.140768E+04
  13 F= -.14077734E+04 E0= -.14077734E+04  d E =-.140777E+04
  14 F= -.14077315E+04 E0= -.14077315E+04  d E =-.140773E+04
  15 F= -.14078045E+04 E0= -.14078045E+04  d E =-.140780E+04
  16 F= -.14077708E+04 E0= -.14077708E+04  d E =-.140777E+04
  17 F= -.14078187E+04 E0= -.14078187E+04  d E =-.140782E+04
  18 F= -.14077773E+04 E0= -.14077773E+04  d E =-.140778E+04
  19 F= -.14078239E+04 E0= -.14078239E+04  d E =-.140782E+04
  20 F= -.14078028E+04 E0= -.14078028E+04  d E =-.140780E+04
  21 F= -.14078291E+04 E0= -.14078291E+04  d E =-.140783E+04
  22 F= -.14078201E+04 E0= -.14078201E+04  d E =-.140782E+04
  23 F= -.14078302E+04 E0= -.14078302E+04  d E =-.140783E+04
  24 F= -.14078148E+04 E0= -.14078148E+04  d E =-.140781E+04
  25 F= -.14078269E+04 E0= -.14078269E+04  d E =-.140783E+04
  26 F= -.14076976E+04 E0= -.14076976E+04  d E =-.140770E+04
  27 F= -.14078299E+04 E0= -.14078299E+04  d E =-.140783E+04
  28 F= -.14078291E+04 E0= -.14078291E+04  d E =-.140783E+04
   1 F= -.14078295E+04 E0= -.14078295E+04  d E =-.643179E-17

       N       E                     dE             d eps       ncg     rms          rms(c)
DAV:   1    -0.140782951651E+04   -0.14078E+04   -0.17074E-05   352   0.625E-03    0.506E-03
DAV:   2    -0.140782951626E+04    0.25117E-06   -0.38220E-06   336   0.299E-03    0.441E-03
DAV:   3    -0.140782951642E+04   -0.16046E-06   -0.14941E-06   328   0.162E-03
   1 F= -.14078295E+04 E0= -.14078295E+04  d E =-.643179E-17

  free  energy   TOTEN  =     -1407.82951642 eV
  energy  without entropy=    -1407.82951642  energy(sigma->0) =    -1407.82951642
```

It has 2 holes more than the nominal charges would give. It started from the atoms of charge −4, with that cation's neighbours drawn in. In 30 steps F fell by 11.87 eV, E0 ended at −1407.8295 eV, and the largest force ended at 0.173 eV/Å. Its electrons are even in number, and this run had no unpaired spins. The relaxation and the second sampling of k took 40 min of wall time on 16 CPU cores.

Its atoms are O 1 to 54, As 55 to 71, Ag 72 to 78, Au 79 to 84 and Tl 85 to 90. These are the relaxed atoms nearest to the defect, and any others that moved far.

| Atom | From the defect (Å) | Offset x, y, z (Å) | Moved (Å) |
|---|---|---|---|
| Ag76 (the defect's) | 0.00 | 0.00 0.00 0.00 | 0.17 |
| O37 | 1.97 | −0.77 1.54 0.95 | 0.29 |
| O47 | 1.99 | 1.01 −1.40 −0.99 | 0.17 |
| O40 | 2.00 | 0.75 1.52 −1.05 | 0.30 |
| O44 | 2.01 | −1.12 −1.38 0.94 | 0.15 |
| O48 | 2.33 | −1.92 −0.30 −1.28 | 0.36 |
| O39 | 2.42 | 1.76 −0.71 1.50 | 0.71 |
| As67 | 2.83 | −0.01 2.83 −0.05 | 0.12 |
| As69 | 2.87 | 2.39 −1.59 0.12 | 0.17 |
| As71 | 2.95 | −2.52 −1.53 −0.14 | 0.08 |
| Ag77 | 3.40 | −0.74 1.38 3.02 | 0.09 |
| Ag72 | 3.44 | 0.64 1.22 −3.15 | 0.10 |
| O42 | 3.45 | 3.32 −0.36 −0.89 | 0.13 |
| O50 | 3.51 | 1.45 3.02 1.05 | 0.13 |
| Ag75 | 4.33 | 1.64 −2.52 3.11 | 0.42 |

These pairs are much closer than any of their kind in the perfect crystal: Ag–As at 2.83 Å, Ag–As at 2.87 Å, Ag–As at 2.95 Å and Ag–Ag at 3.40 Å.

VASP's levels round the last filled one were these, in eV.

```
 k-point     1 :       0.2300   -0.2300    0.2500
  band No.  band energies     occupation
    311       3.6112      2.00000
    312       3.6900      2.00000
    313       3.8057      2.00000
    314       4.0520      2.00000
    315       4.2316      2.00000
    316       4.5363      2.00000
    317       5.6449      0.00000
    318       6.2282      0.00000
    319       6.8768      0.00000
    320       7.0273      0.00000
    321       7.1366      0.00000
    322       7.2017      0.00000
```

The mean potential at the atoms differs from the perfect cell's so that −0.075 eV is added to each, and the perfect cell's highest filled level, 4.176 eV, is taken away. The shares are from VASP's projections on the atoms.

| Band | Level (eV) | Filling | Atoms spanned | Largest shares |
|---|---|---|---|---|
| 316 | 0.29 | 1.00 | 6.1 | Ag76 30%, O39 18%, O48 18% |
| 317 | 1.39 | 0.00 | 4.3 | Ag76 43%, O47 11%, O40 11% |

VASP's potentials at the atoms were these, in eV.

```
       1 -74.9583       2 -75.2691       3 -74.6155       4 -75.0045       5 -75.1927
       6 -74.6397       7 -75.0417       8 -74.5682       9 -75.3262      10 -75.0343
      11 -74.5965      12 -75.2863      13 -74.2486      14 -74.4142      15 -74.5305
      16 -74.5287      17 -74.6568      18 -74.4369      19 -74.9892      20 -75.2274
      21 -74.5280      22 -75.0522      23 -75.2408      24 -74.5586      25 -74.9015
      26 -74.6887      27 -74.9690      28 -74.8334      29 -74.5037      30 -75.2736
      31 -74.4810      32 -74.4161      33 -74.6677      34 -74.4968      35 -74.1209
      36 -74.3854      37 -74.5640      38 -74.7522      39 -73.0858      40 -74.4144
      41 -75.1339      42 -74.3090      43 -74.4545      44 -73.7896      45 -75.1138
      46 -74.5938      47 -73.8309      48 -73.7235      49 -74.5743      50 -74.4637
      51 -74.3924      52 -74.4652      53 -74.4656      54 -74.5198      55 -56.6619
      56 -56.5760      57 -56.6206      58 -56.6715      59 -56.4436      60 -56.5462
      61 -56.6524      62 -56.6271      63 -56.4277      64 -56.5906      65 -56.5543
      66 -56.6727      67 -56.2809      68 -56.3569      69 -55.9212      70 -56.5349
      71 -56.0222      72 -78.2629      73 -78.4039      74 -78.4367      75 -77.8446
      76 -79.5551      77 -78.3444      78 -78.3390      79 -73.6321      80 -73.5435
      81 -73.8586      82 -73.8133      83 -73.7656      84 -73.7433      85 -89.5272
      86 -89.5480      87 -89.4574      88 -89.5080      89 -89.3969      90 -89.2160
```

The point-charge model gives +0.680 eV for the images. Beyond 4.79 Å the 53 far atoms' potentials differ from the model's by −0.068 V, with a scatter of 0.075 V. So E_corr = 0.680 − (−2)(−0.068) = +0.545 eV.

E_defect − E_perfect = −1407.8295 − (−1416.6984) = 8.869 eV.

With the second sampling of k the same atoms gave this.

```
   1 F= -.14078912E+04 E0= -.14078912E+04  d E =-.128375E-35
```

There the difference is −1407.8912 − (−1416.7814) = 8.890 eV. The error bar is √(0.021² + 0.150² + 0.007²), which is rounded to 0.15 eV.

Against the pure elements, with E_F = 0, E_f = 8.869 + (0.545) − (−21.035) + (−14.596) + (−2)(3.884) = 8.08 ± 0.15 eV. It becomes 8.08 − (−0.45) + (−3.84) = 4.69 eV when O-rich and 8.08 − (−0.21) + (−1.46) = 6.84 eV when O-poor.

##### Charge −2, another start

VASP printed this energy after each step of the relaxation, in eV, and then these last iterations.

```
   1 F= -.14013374E+04 E0= -.14013371E+04  d E =-.548734E-03  mag=     0.0126
   1 F= -.14063028E+04 E0= -.14063028E+04  d E =-.140630E+04  mag=     2.0000
   2 F= -.14069815E+04 E0= -.14069815E+04  d E =-.140698E+04  mag=     2.0000
   3 F= -.14073303E+04 E0= -.14073303E+04  d E =-.140733E+04  mag=     2.0000
   4 F= -.14075087E+04 E0= -.14075087E+04  d E =-.140751E+04  mag=     2.0000
   5 F= -.14075776E+04 E0= -.14075776E+04  d E =-.140758E+04  mag=     2.0000
   6 F= -.14076689E+04 E0= -.14076689E+04  d E =-.140767E+04  mag=     2.0000
   7 F= -.14076738E+04 E0= -.14076738E+04  d E =-.140767E+04  mag=     2.0000
   8 F= -.14077022E+04 E0= -.14077022E+04  d E =-.140770E+04  mag=     2.0000
   9 F= -.14076983E+04 E0= -.14076983E+04  d E =-.140770E+04  mag=     2.0000
  10 F= -.14077166E+04 E0= -.14077166E+04  d E =-.140772E+04  mag=     2.0000
  11 F= -.14076909E+04 E0= -.14076909E+04  d E =-.140769E+04  mag=     2.0000
  12 F= -.14077251E+04 E0= -.14077251E+04  d E =-.140773E+04  mag=     2.0000
  13 F= -.14077060E+04 E0= -.14077060E+04  d E =-.140771E+04  mag=     2.0000
  14 F= -.14077261E+04 E0= -.14077261E+04  d E =-.140773E+04  mag=     2.0000
  15 F= -.14077040E+04 E0= -.14077040E+04  d E =-.140770E+04  mag=     2.0000
  16 F= -.14077272E+04 E0= -.14077272E+04  d E =-.140773E+04  mag=     2.0000
  17 F= -.14077246E+04 E0= -.14077246E+04  d E =-.140772E+04  mag=     2.0000
  18 F= -.14077252E+04 E0= -.14077252E+04  d E =-.140773E+04  mag=     2.0000
  19 F= -.14077241E+04 E0= -.14077241E+04  d E =-.140772E+04  mag=     2.0000
   1 F= -.14077244E+04 E0= -.14077244E+04  d E =-.408561E-15  mag=     2.0000

       N       E                     dE             d eps       ncg     rms          rms(c)
DAV:   1    -0.140772444333E+04   -0.14077E+04   -0.40291E-06   676   0.276E-03    0.195E-03
DAV:   2    -0.140772444360E+04   -0.27027E-06   -0.10994E-06   672   0.155E-03    0.162E-03
DAV:   3    -0.140772444358E+04    0.21835E-07   -0.43539E-07   664   0.838E-04
   1 F= -.14077244E+04 E0= -.14077244E+04  d E =-.408561E-15  mag=     2.0000

  free  energy   TOTEN  =     -1407.72444358 eV
  energy  without entropy=    -1407.72444358  energy(sigma->0) =    -1407.72444358
```

It has 2 holes more than the nominal charges would give. It started from the perfect crystal's positions, with the bonds round one or two ions bent to hold the extra charge, slightly shaken. In 21 steps F fell by 6.39 eV, E0 ended at −1407.7244 eV, and the largest force ended at 0.109 eV/Å. The cell's moment is 2.00 μB. The relaxation and the second sampling of k took 78 min of wall time on 16 CPU cores.

Its atoms are O 1 to 54, As 55 to 71, Ag 72 to 78, Au 79 to 84 and Tl 85 to 90. These are the relaxed atoms nearest to the defect, and any others that moved far or hold much spin, with the moments that VASP found in their spheres.

| Atom | From the defect (Å) | Offset x, y, z (Å) | Moved (Å) | Moment (μB) |
|---|---|---|---|---|
| Ag76 (the defect's) | 0.00 | 0.00 0.00 0.00 | 0.01 | 0.75 |
| O44 | 2.08 | −1.16 −1.34 1.10 | 0.27 | 0.18 |
| O47 | 2.10 | 1.13 −1.35 −1.14 | 0.29 | 0.18 |
| O37 | 2.10 | −0.73 1.67 1.05 | 0.27 | 0.16 |
| O40 | 2.11 | 0.72 1.68 −1.05 | 0.28 | 0.15 |
| O39 | 2.11 | 1.70 −0.33 1.21 | 0.31 | 0.20 |
| O48 | 2.13 | −1.82 −0.18 −1.11 | 0.26 | 0.13 |
| As69 | 2.82 | 2.44 −1.42 0.03 | 0.07 | −0.01 |
| As71 | 2.91 | −2.53 −1.44 0.01 | 0.05 | −0.01 |
| As67 | 2.91 | 0.00 2.91 0.01 | 0.06 | −0.01 |
| Ag72 | 3.51 | 0.65 1.47 −3.12 | 0.08 | 0.01 |
| Ag77 | 3.54 | −0.71 1.54 3.11 | 0.12 | 0.01 |
| O42 | 3.57 | 3.43 −0.23 −0.95 | 0.08 | 0.00 |
| O43 | 3.57 | 1.83 −2.88 1.05 | 0.09 | 0.00 |

These pairs are much closer than any of their kind in the perfect crystal: Ag–As at 2.82 Å, Ag–As at 2.91 Å, Ag–As at 2.91 Å and Ag–Ag at 3.51 Å.

VASP's levels round the last filled one were these, in eV.

```
 spin component 1
 k-point     1 :       0.2300   -0.2300    0.2500
  band No.  band energies     occupation
    312       3.6471      1.00000
    313       3.7863      1.00000
    314       4.0232      1.00000
    315       4.1994      1.00000
    316       4.5155      1.00000
    317       4.7275      1.00000
    318       6.1966      0.00000
    319       6.8569      0.00000
    320       7.0174      0.00000
    321       7.1580      0.00000
    322       7.1898      0.00000
    323       7.2722      0.00000
 spin component 2
 k-point     1 :       0.2300   -0.2300    0.2500
  band No.  band energies     occupation
    310       3.5813      1.00000
    311       3.6599      1.00000
    312       3.7431      1.00000
    313       3.8450      1.00000
    314       4.0796      1.00000
    315       4.2648      1.00000
    316       5.6304      0.00000
    317       5.8165      0.00000
    318       6.2203      0.00000
    319       6.8692      0.00000
    320       7.0375      0.00000
    321       7.1713      0.00000
```

The mean potential at the atoms differs from the perfect cell's so that −0.073 eV is added to each, and the perfect cell's highest filled level, 4.176 eV, is taken away. The shares are from VASP's projections on the atoms.

| Spin | Band | Level (eV) | Filling | Atoms spanned | Largest shares |
|---|---|---|---|---|---|
| up | 316 | 0.27 | 1.00 | 5.7 | Ag76 34%, O39 17%, O48 13% |
| up | 317 | 0.48 | 1.00 | 6 | Ag76 33%, O40 13%, O44 13% |
| up | 318 | 1.95 | 0.00 | 47.1 | Au82 6%, Au81 5%, Au83 5% |
| down | 315 | 0.02 | 1.00 | 25.8 | Ag77 10%, Tl90 9%, Tl89 6% |
| down | 316 | 1.38 | 0.00 | 4.3 | Ag76 43%, O39 17%, O48 11% |
| down | 317 | 1.57 | 0.00 | 4.5 | Ag76 42%, O37 11%, O40 10% |

VASP's potentials at the atoms were these, in eV.

```
       1 -75.0255       2 -75.2667       3 -74.6021       4 -75.0320       5 -75.2189
       6 -74.6249       7 -74.9880       8 -74.5981       9 -75.2679      10 -75.0030
      11 -74.6052      12 -75.2814      13 -74.2221      14 -74.4631      15 -74.5757
      16 -74.4738      17 -74.6175      18 -74.2449      19 -75.0375      20 -75.1877
      21 -74.5611      22 -75.0509      23 -75.2450      24 -74.5386      25 -74.9418
      26 -74.6389      27 -75.0466      28 -74.9544      29 -74.5173      30 -75.2801
      31 -74.4328      32 -74.5131      33 -74.6534      34 -74.4897      35 -74.2990
      36 -74.4486      37 -73.8947      38 -74.9010      39 -73.5838      40 -73.8649
      41 -75.0166      42 -74.3904      43 -74.7142      44 -73.4984      45 -75.1703
      46 -74.6761      47 -73.4873      48 -74.3559      49 -74.5821      50 -74.3545
      51 -74.1972      52 -74.4300      53 -74.4873      54 -74.5446      55 -56.6793
      56 -56.5996      57 -56.5332      58 -56.6540      59 -56.4999      60 -56.5493
      61 -56.6599      62 -56.6670      63 -56.5024      64 -56.6144      65 -56.5439
      66 -56.6468      67 -56.0468      68 -56.4782      69 -55.9733      70 -56.4546
      71 -56.0719      72 -78.2357      73 -78.3977      74 -78.4597      75 -78.2690
      76 -79.2940      77 -78.2742      78 -78.3145      79 -73.6945      80 -73.7063
      81 -73.8202      82 -73.8108      83 -73.7585      84 -73.7089      85 -89.5161
      86 -89.4463      87 -89.3979      88 -89.5537      89 -89.3179      90 -89.3003
```

The point-charge model gives +0.680 eV for the images. Beyond 4.79 Å the 53 far atoms' potentials differ from the model's by −0.062 V, with a scatter of 0.054 V. So E_corr = 0.680 − (−2)(−0.062) = +0.556 eV.

E_defect − E_perfect = −1407.7244 − (−1416.6984) = 8.974 eV.

With the second sampling of k the same atoms gave this.

```
   1 F= -.14077979E+04 E0= -.14077979E+04  d E =-.159068E-18  mag=     2.0000
```

There the difference is −1407.7979 − (−1416.7814) = 8.983 eV. The error bar is √(0.009² + 0.107² + 0.009²), which is rounded to 0.11 eV.

Against the pure elements, with E_F = 0, E_f = 8.974 + (0.556) − (−21.035) + (−14.596) + (−2)(3.884) = 8.20 ± 0.11 eV. It becomes 8.20 − (−0.45) + (−3.84) = 4.81 eV when O-rich and 8.20 − (−0.21) + (−1.46) = 6.95 eV when O-poor. The first start shown for this charge has a formation energy lower by 0.117 eV, and that one counts.

##### Charge −3

VASP printed this energy after each step of the relaxation, in eV, and then these last iterations.

```
   1 F= -.13955963E+04 E0= -.13955963E+04  d E =-.513113E-13  mag=     1.0028
   1 F= -.14004676E+04 E0= -.14004676E+04  d E =-.519416E-04  mag=    -1.0032
   1 F= -.14015185E+04 E0= -.14015185E+04  d E =-.168279E-05  mag=     1.0000
   1 F= -.14016492E+04 E0= -.14016492E+04  d E =-.270010E-35  mag=     0.9988
   1 F= -.14019936E+04 E0= -.14019936E+04  d E =-.105759E-28  mag=     1.0000
   1 F= -.14020604E+04 E0= -.14020604E+04  d E =-.160525E-28  mag=     1.0000
   1 F= -.14022009E+04 E0= -.14022009E+04  d E =-.924862E-26  mag=     1.0000
   1 F= -.14022118E+04 E0= -.14022118E+04  d E =-.568647E-23  mag=     1.0000
   1 F= -.14022926E+04 E0= -.14022926E+04  d E =-.100460E-26  mag=     1.0000
   1 F= -.14022815E+04 E0= -.14022815E+04  d E =-.115450E-16  mag=     1.0000
   1 F= -.14023237E+04 E0= -.14023237E+04  d E =-.730408E-21  mag=     1.0000
   1 F= -.14023183E+04 E0= -.14023183E+04  d E =-.411162E-22  mag=     1.0000
   1 F= -.14023310E+04 E0= -.14023310E+04  d E =-.410693E-21  mag=     1.0000

       N       E                     dE             d eps       ncg     rms          rms(c)
...
DAV:   4    -0.140233286622E+04    0.18773E-01   -0.21921E-01  1728   0.145E+00    0.560E-01
DAV:   5    -0.140233325470E+04   -0.38847E-03   -0.54127E-02  1416   0.539E-01    0.411E-01
DAV:   6    -0.140233144017E+04    0.18145E-02   -0.21718E-02  1400   0.363E-01    0.158E-01
DAV:   7    -0.140233113429E+04    0.30588E-03   -0.30401E-03  1424   0.135E-01    0.105E-01
DAV:   8    -0.140233089341E+04    0.24088E-03   -0.11937E-03  1296   0.169E-01    0.464E-02
DAV:   9    -0.140233101775E+04   -0.12434E-03   -0.16751E-03  1344   0.910E-02
   1 F= -.14023310E+04 E0= -.14023310E+04  d E =-.410693E-21  mag=     1.0000

  free  energy   TOTEN  =     -1402.33101775 eV
  energy  without entropy=    -1402.33101775  energy(sigma->0) =    -1402.33101775
```

It has 1 hole more than the nominal charges would give. It started from the perfect crystal's positions, with the bonds round one or two ions bent to hold the extra charge, slightly shaken. In 13 steps F fell by 6.73 eV, E0 ended at −1402.3310 eV, and the largest force ended at 0.073 eV/Å. The cell's moment is 1.00 μB. The relaxation and the second sampling of k took 72 min of wall time on 16 CPU cores.

Its atoms are O 1 to 54, As 55 to 71, Ag 72 to 78, Au 79 to 84 and Tl 85 to 90. These are the relaxed atoms nearest to the defect, and any others that moved far or hold much spin, with the moments that VASP found in their spheres.

| Atom | From the defect (Å) | Offset x, y, z (Å) | Moved (Å) | Moment (μB) |
|---|---|---|---|---|
| Ag76 (the defect's) | 0.00 | 0.00 0.00 0.00 | 0.16 | 0.47 |
| O37 | 2.07 | −0.82 1.63 0.98 | 0.34 | 0.12 |
| O47 | 2.09 | 1.05 −1.45 −1.09 | 0.25 | 0.11 |
| O40 | 2.11 | 0.68 1.65 −1.12 | 0.37 | 0.11 |
| O44 | 2.13 | −1.25 −1.39 1.02 | 0.26 | 0.09 |
| O48 | 2.33 | −1.94 −0.29 −1.25 | 0.32 | 0.00 |
| O39 | 2.37 | 1.73 −0.71 1.46 | 0.71 | 0.00 |
| As69 | 2.83 | 2.34 −1.58 0.06 | 0.14 | 0.00 |
| As67 | 2.86 | −0.07 2.86 −0.06 | 0.11 | 0.00 |
| As71 | 2.97 | −2.57 −1.50 −0.10 | 0.04 | 0.00 |
| O42 | 3.44 | 3.30 −0.33 −0.92 | 0.11 | 0.00 |
| Ag77 | 3.45 | −0.80 1.45 3.02 | 0.13 | 0.01 |
| Ag72 | 3.50 | 0.59 1.33 −3.19 | 0.06 | 0.01 |
| O50 | 3.53 | 1.41 3.06 1.05 | 0.14 | 0.00 |
| Ag75 | 4.30 | 1.58 −2.53 3.09 | 0.38 | 0.00 |

These pairs are much closer than any of their kind in the perfect crystal: Ag–As at 2.83 Å, Ag–As at 2.86 Å, Ag–As at 2.97 Å and Ag–Ag at 3.45 Å.

VASP's levels round the last filled one were these, in eV.

```
 spin component 1
 k-point     1 :       0.2300   -0.2300    0.2500
  band No.  band energies     occupation
    312       3.8588      1.00000
    313       3.9142      1.00000
    314       4.0782      1.00000
    315       4.2686      1.00000
    316       4.9079      1.00000
    317       5.3618      1.00000
    318       6.1980      0.00000
    319       6.8607      0.00000
    320       7.0014      0.00000
    321       7.1346      0.00000
    322       7.1835      0.00000
    323       7.2538      0.00000
 spin component 2
 k-point     1 :       0.2300   -0.2300    0.2500
  band No.  band energies     occupation
    311       3.7284      1.00000
    312       3.9625      1.00000
    313       4.0027      1.00000
    314       4.1223      1.00000
    315       4.3031      1.00000
    316       5.1473      1.00000
    317       6.1739      0.00000
    318       6.3860      0.00000
    319       6.8669      0.00000
    320       7.0098      0.00000
    321       7.1431      0.00000
    322       7.1896      0.00000
```

The mean potential at the atoms differs from the perfect cell's so that −0.093 eV is added to each, and the perfect cell's highest filled level, 4.176 eV, is taken away. The shares are from VASP's projections on the atoms.

| Spin | Band | Level (eV) | Filling | Atoms spanned | Largest shares |
|---|---|---|---|---|---|
| up | 316 | 0.64 | 1.00 | 4.4 | Ag76 42%, O39 15%, O48 14% |
| up | 317 | 1.09 | 1.00 | 4.2 | Ag76 43%, O37 12%, O47 11% |
| up | 318 | 1.93 | 0.00 | 45 | Au82 6%, Au81 6%, Ag74 5% |
| down | 316 | 0.88 | 1.00 | 3.9 | Ag76 46%, O39 14%, O48 13% |
| down | 317 | 1.90 | 0.00 | 43.8 | Ag76 7%, Au81 6%, Au82 5% |

VASP's potentials at the atoms were these, in eV.

```
       1 -75.0609       2 -75.3286       3 -74.6785       4 -75.0938       5 -75.2524
       6 -74.6774       7 -75.0607       8 -74.6315       9 -75.3470      10 -75.0816
      11 -74.6738      12 -75.3509      13 -74.0932      14 -74.4612      15 -74.5797
      16 -74.4962      17 -74.6891      18 -74.2404      19 -75.0681      20 -75.2296
      21 -74.5908      22 -75.1070      23 -75.2859      24 -74.5702      25 -74.9148
      26 -74.7299      27 -74.9576      28 -74.8431      29 -74.5414      30 -75.3360
      31 -74.4551      32 -74.4597      33 -74.7321      34 -74.5246      35 -74.1139
      36 -74.4331      37 -73.7956      38 -74.6852      39 -73.0615      40 -73.6478
      41 -75.0318      42 -74.3225      43 -74.4475      44 -73.1629      45 -75.1094
      46 -74.5169      47 -73.2059      48 -73.6663      49 -74.6245      50 -74.3839
      51 -74.1329      52 -74.4563      53 -74.4851      54 -74.5624      55 -56.7522
      56 -56.6481      57 -56.5958      58 -56.7372      59 -56.4754      60 -56.5838
      61 -56.7258      62 -56.7116      63 -56.4577      64 -56.6457      65 -56.5729
      66 -56.7257      67 -56.0028      68 -56.3833      69 -55.8209      70 -56.4939
      71 -55.9110      72 -78.2243      73 -78.4852      74 -78.5561      75 -77.9082
      76 -77.7195      77 -78.2972      78 -78.3768      79 -73.6388      80 -73.5592
      81 -73.9181      82 -73.8826      83 -73.8078      84 -73.7550      85 -89.6059
      86 -89.5859      87 -89.4043      88 -89.6256      89 -89.3435      90 -89.2676
```

The point-charge model gives +1.530 eV for the images. Beyond 4.79 Å the 53 far atoms' potentials differ from the model's by −0.079 V, with a scatter of 0.086 V. So E_corr = 1.530 − (−3)(−0.079) = +1.293 eV.

E_defect − E_perfect = −1402.3310 − (−1416.6984) = 14.367 eV.

With the second sampling of k the same atoms gave this.

```
   1 F= -.14023922E+04 E0= -.14023922E+04  d E =-.208129E-26  mag=     1.0001
```

There the difference is −1402.3922 − (−1416.7814) = 14.389 eV. The error bar is √(0.022² + 0.257² + 0.004²), which is rounded to 0.26 eV.

Against the pure elements, with E_F = 0, E_f = 14.367 + (1.293) − (−21.035) + (−14.596) + (−3)(3.884) = 10.45 ± 0.26 eV. It becomes 10.45 − (−0.45) + (−3.84) = 7.06 eV when O-rich and 10.45 − (−0.21) + (−1.46) = 9.20 eV when O-poor.

##### Charge −4

VASP printed this energy after each step of the relaxation, in eV, and then these last iterations.

```
   1 F= -.13900743E+04 E0= -.13900735E+04  d E =-.165902E-02
   1 F= -.13944388E+04 E0= -.13944388E+04  d E =-.139444E+04
   2 F= -.13954350E+04 E0= -.13954350E+04  d E =-.139544E+04
   3 F= -.13954596E+04 E0= -.13954596E+04  d E =-.139546E+04
   4 F= -.13959272E+04 E0= -.13959272E+04  d E =-.139593E+04
   5 F= -.13958849E+04 E0= -.13958849E+04  d E =-.139588E+04
   6 F= -.13960684E+04 E0= -.13960684E+04  d E =-.139607E+04
   7 F= -.13960407E+04 E0= -.13960407E+04  d E =-.139604E+04
   8 F= -.13961008E+04 E0= -.13961008E+04  d E =-.139610E+04
   9 F= -.13961102E+04 E0= -.13961102E+04  d E =-.139611E+04
  10 F= -.13961201E+04 E0= -.13961201E+04  d E =-.139612E+04
  11 F= -.13961220E+04 E0= -.13961220E+04  d E =-.139612E+04
  12 F= -.13961263E+04 E0= -.13961263E+04  d E =-.139613E+04
  13 F= -.13961267E+04 E0= -.13961267E+04  d E =-.139613E+04
  14 F= -.13961287E+04 E0= -.13961287E+04  d E =-.139613E+04
  15 F= -.13961285E+04 E0= -.13961285E+04  d E =-.139613E+04
  16 F= -.13961299E+04 E0= -.13961299E+04  d E =-.139613E+04
  17 F= -.13961301E+04 E0= -.13961301E+04  d E =-.139613E+04
  18 F= -.13961306E+04 E0= -.13961306E+04  d E =-.139613E+04
   1 F= -.13961304E+04 E0= -.13961304E+04  d E =-.113969E-10

       N       E                     dE             d eps       ncg     rms          rms(c)
...
DAV:   4    -0.139613882962E+04    0.49978E-01   -0.54126E-01   864   0.141E+00    0.167E+00
DAV:   5    -0.139613233565E+04    0.64940E-02   -0.21403E-01   696   0.741E-01    0.840E-01
DAV:   6    -0.139613050203E+04    0.18336E-02   -0.26049E-02   704   0.345E-01    0.262E-01
DAV:   7    -0.139613211789E+04   -0.16159E-02   -0.10254E-02   680   0.192E-01    0.686E-01
DAV:   8    -0.139613043110E+04    0.16868E-02   -0.83766E-03   616   0.144E-01    0.208E-01
DAV:   9    -0.139613041369E+04    0.17403E-04   -0.14851E-03   400   0.628E-02
   1 F= -.13961304E+04 E0= -.13961304E+04  d E =-.113969E-10

  free  energy   TOTEN  =     -1396.13041369 eV
  energy  without entropy=    -1396.13041369  energy(sigma->0) =    -1396.13041369
```

At this charge every ion could keep its nominal one. It started from the perfect crystal's positions, slightly shaken. In 20 steps F fell by 6.06 eV, E0 ended at −1396.1304 eV, and the largest force ended at 0.037 eV/Å. Its electrons are even in number, and this run had no unpaired spins. The relaxation and the second sampling of k took 52 min of wall time on 16 CPU cores.

Its atoms are O 1 to 54, As 55 to 71, Ag 72 to 78, Au 79 to 84 and Tl 85 to 90. These are the relaxed atoms nearest to the defect, and any others that moved far.

| Atom | From the defect (Å) | Offset x, y, z (Å) | Moved (Å) |
|---|---|---|---|
| Ag76 (the defect's) | 0.00 | 0.00 0.00 0.00 | 0.11 |
| O40 | 2.17 | 0.68 1.74 −1.11 | 0.39 |
| O37 | 2.18 | −0.83 1.73 1.04 | 0.38 |
| O44 | 2.19 | −1.30 −1.36 1.11 | 0.34 |
| O47 | 2.22 | 1.16 −1.43 −1.25 | 0.41 |
| O48 | 2.29 | −1.94 −0.23 −1.20 | 0.31 |
| O39 | 2.33 | 1.75 −0.63 1.40 | 0.66 |
| As69 | 2.80 | 2.35 −1.52 0.01 | 0.12 |
| As67 | 2.90 | −0.08 2.90 −0.02 | 0.09 |
| As71 | 2.96 | −2.58 −1.44 −0.04 | 0.03 |
| O42 | 3.47 | 3.34 −0.26 −0.91 | 0.10 |
| Ag72 | 3.50 | 0.60 1.40 −3.15 | 0.06 |
| Ag77 | 3.52 | −0.80 1.55 3.06 | 0.17 |
| O50 | 3.60 | 1.40 3.13 1.08 | 0.14 |
| Ag75 | 4.22 | 1.57 −2.43 3.08 | 0.42 |

These pairs are much closer than any of their kind in the perfect crystal: Ag–As at 2.80 Å, Ag–As at 2.90 Å, Ag–As at 2.96 Å and Ag–Ag at 3.50 Å.

VASP's levels round the last filled one were these, in eV.

```
 k-point     1 :       0.2300   -0.2300    0.2500
  band No.  band energies     occupation
    312       4.0854      2.00000
    313       4.2021      2.00000
    314       4.2595      2.00000
    315       4.4523      2.00000
    316       5.5612      2.00000
    317       6.0032      2.00000
    318       6.1887      0.00000
    319       6.8154      0.00000
    320       6.9835      0.00000
    321       7.1085      0.00000
    322       7.1456      0.00000
    323       7.2187      0.00000
```

The mean potential at the atoms differs from the perfect cell's so that −0.106 eV is added to each, and the perfect cell's highest filled level, 4.176 eV, is taken away. The shares are from VASP's projections on the atoms.

| Band | Level (eV) | Filling | Atoms spanned | Largest shares |
|---|---|---|---|---|
| 315 | 0.17 | 1.00 | 7.3 | Ag76 33%, O39 8%, O40 7% |
| 316 | 1.28 | 1.00 | 2.9 | Ag76 56%, O39 12%, O48 10% |
| 317 | 1.72 | 1.00 | 4.3 | Ag76 46%, O37 8%, O40 7% |
| 318 | 1.91 | 0.00 | 31.1 | Ag76 12%, Au82 6%, Au81 5% |

VASP's potentials at the atoms were these, in eV.

```
       1 -75.0901       2 -75.3388       3 -74.7019       4 -75.0973       5 -75.2215
       6 -74.6822       7 -75.0163       8 -74.6780       9 -75.3412      10 -75.0687
      11 -74.7188      12 -75.3714      13 -74.0551      14 -74.4687      15 -74.5738
      16 -74.5065      17 -74.6924      18 -74.1275      19 -75.0913      20 -75.2228
      21 -74.6295      22 -75.1312      23 -75.2928      24 -74.5615      25 -74.9389
      26 -74.7348      27 -74.9978      28 -74.8474      29 -74.5654      30 -75.3464
      31 -74.4800      32 -74.4799      33 -74.7446      34 -74.5074      35 -74.1271
      36 -74.4511      37 -73.3660      38 -74.5619      39 -73.1052      40 -73.3616
      41 -74.9923      42 -74.3203      43 -74.4162      44 -73.0215      45 -75.1184
      46 -74.4188      47 -72.9683      48 -73.6808      49 -74.6535      50 -74.3546
      51 -74.0109      52 -74.4827      53 -74.5049      54 -74.5869      55 -56.8011
      56 -56.6677      57 -56.5762      58 -56.7592      59 -56.4708      60 -56.6325
      61 -56.7476      62 -56.7445      63 -56.4859      64 -56.6642      65 -56.5887
      66 -56.7512      67 -55.8658      68 -56.3943      69 -55.7989      70 -56.4828
      71 -55.9044      72 -78.1982      73 -78.4944      74 -78.5886      75 -77.9379
      76 -76.3547      77 -78.2629      78 -78.2454      79 -73.6544      80 -73.5494
      81 -73.8810      82 -73.8561      83 -73.7672      84 -73.7224      85 -89.6424
      86 -89.6207      87 -89.4136      88 -89.7026      89 -89.3171      90 -89.3167
```

The point-charge model gives +2.720 eV for the images. Beyond 4.79 Å the 53 far atoms' potentials differ from the model's by −0.130 V, with a scatter of 0.089 V. So E_corr = 2.720 − (−4)(−0.130) = +2.198 eV.

E_defect − E_perfect = −1396.1304 − (−1416.6984) = 20.568 eV.

With the second sampling of k the same atoms gave this.

```
   1 F= -.13961033E+04 E0= -.13960998E+04  d E =-.707009E-02
```

There the difference is −1396.0998 − (−1416.7814) = 20.682 eV. The error bar is √(0.114² + 0.355² + 0.001²), which is rounded to 0.37 eV.

Against the pure elements, with E_F = 0, E_f = 20.568 + (2.198) − (−21.035) + (−14.596) + (−4)(3.884) = 13.67 ± 0.37 eV. It becomes 13.67 − (−0.45) + (−3.84) = 10.28 eV when O-rich and 13.67 − (−0.21) + (−1.46) = 12.42 eV when O-poor.

##### Its transition levels

Its lowest states cross where E_F = (6.78 − (6.15))/1 = 0.63 eV, from 0 to −1, E_F = (8.08 − (6.78))/1 = 1.31 eV, from −1 to −2 and E_F = (10.45 − (8.08))/1 = 2.36 eV, from −2 to −3.

#### The Ag-on-Au antisite, on site Au1

##### Charge +2, started with one Tl oxidised by two

VASP printed this energy after each step of the relaxation, in eV, and then these last iterations.

```
   1 F= -.13876586E+04 E0= -.13876586E+04  d E =-.429032E-12
   1 F= -.13923261E+04 E0= -.13923261E+04  d E =-.139233E+04
   2 F= -.13948115E+04 E0= -.13948115E+04  d E =-.139481E+04
   3 F= -.13945920E+04 E0= -.13945920E+04  d E =-.139459E+04
   4 F= -.13952889E+04 E0= -.13952889E+04  d E =-.139529E+04
   5 F= -.13956840E+04 E0= -.13956840E+04  d E =-.139568E+04
   6 F= -.13954187E+04 E0= -.13954187E+04  d E =-.139542E+04
   7 F= -.13958420E+04 E0= -.13958420E+04  d E =-.139584E+04
   8 F= -.13956368E+04 E0= -.13956368E+04  d E =-.139564E+04
   9 F= -.13958861E+04 E0= -.13958861E+04  d E =-.139589E+04
  10 F= -.13958800E+04 E0= -.13958800E+04  d E =-.139588E+04
  11 F= -.13958963E+04 E0= -.13958963E+04  d E =-.139590E+04
  12 F= -.13958896E+04 E0= -.13958896E+04  d E =-.139589E+04
  13 F= -.13958977E+04 E0= -.13958977E+04  d E =-.139590E+04
  14 F= -.13958896E+04 E0= -.13958896E+04  d E =-.139589E+04
  15 F= -.13958993E+04 E0= -.13958993E+04  d E =-.139590E+04
  16 F= -.13958967E+04 E0= -.13958967E+04  d E =-.139590E+04
  17 F= -.13958997E+04 E0= -.13958997E+04  d E =-.139590E+04
  18 F= -.13958988E+04 E0= -.13958988E+04  d E =-.139590E+04
   1 F= -.13958997E+04 E0= -.13958997E+04  d E =-.227011E-07

       N       E                     dE             d eps       ncg     rms          rms(c)
DAV:   1    -0.139591985870E+04   -0.13959E+04   -0.10932E+00   688   0.240E+00    0.776E-01
DAV:   2    -0.139590606732E+04    0.13791E-01   -0.83767E-02   660   0.888E-01    0.527E-01
DAV:   3    -0.139590083683E+04    0.52305E-02   -0.15784E-02   688   0.383E-01    0.278E-01
DAV:   4    -0.139589984483E+04    0.99201E-03   -0.12638E-02   792   0.305E-01    0.170E-01
DAV:   5    -0.139589974622E+04    0.98609E-04   -0.28469E-03   660   0.156E-01    0.101E-01
DAV:   6    -0.139589970071E+04    0.45502E-04   -0.11608E-03   584   0.819E-02
   1 F= -.13958997E+04 E0= -.13958997E+04  d E =-.227011E-07

  free  energy   TOTEN  =     -1395.89970071 eV
  energy  without entropy=    -1395.89970069  energy(sigma->0) =    -1395.89970070
```

It started from the atoms of charge 0, with that cation's neighbours drawn in. In 20 steps F fell by 8.24 eV, E0 ended at −1395.8997 eV, and the largest force ended at 0.026 eV/Å. Its electrons are even in number, and this run had no unpaired spins. The relaxation and the second sampling of k took 26 min of wall time on 16 CPU cores.

Its atoms are O 1 to 54, As 55 to 72, Ag 73 to 79, Au 80 to 84 and Tl 85 to 90. These are the relaxed atoms nearest to the defect, and any others that moved far.

| Atom | From the defect (Å) | Offset x, y, z (Å) | Moved (Å) |
|---|---|---|---|
| Ag79 (the defect's) | 0.00 | 0.00 0.00 0.00 | 0.03 |
| O20 | 2.10 | −0.20 0.05 −2.09 | 0.06 |
| O23 | 2.10 | 0.21 0.06 2.09 | 0.06 |
| Ag77 | 2.92 | 2.46 −1.57 −0.02 | 0.04 |
| Ag74 | 2.92 | −2.46 −1.58 0.01 | 0.04 |
| Au84 | 3.12 | 0.00 −3.12 0.00 | 0.02 |
| O6 | 3.25 | −2.20 1.06 2.15 | 0.02 |
| O51 | 3.26 | 2.21 1.05 −2.15 | 0.02 |
| Tl88 | 3.35 | −1.94 2.72 −0.17 | 0.06 |
| Tl89 | 3.35 | 1.96 2.71 0.17 | 0.06 |
| O31 | 3.39 | 0.15 2.68 −2.07 | 0.01 |
| O52 | 3.40 | −0.14 2.69 2.08 | 0.01 |
| As65 | 3.47 | −0.70 1.30 3.14 | 0.03 |
| As71 | 3.47 | 0.71 1.30 −3.14 | 0.03 |

These pairs are much closer than any of their kind in the perfect crystal: Ag–Ag at 2.92 Å and Ag–Ag at 2.92 Å.

VASP's levels round the last filled one were these, in eV.

```
 k-point     1 :       0.2300   -0.2300    0.2500
  band No.  band energies     occupation
    306       3.3395      2.00000
    307       3.3955      2.00000
    308       3.4578      2.00000
    309       3.4841      2.00000
    310       3.5503      2.00000
    311       3.9054      2.00000
    312       4.0540      0.00000
    313       6.1045      0.00000
    314       6.7612      0.00000
    315       6.9561      0.00000
    316       7.0097      0.00000
    317       7.1695      0.00000
```

The mean potential at the atoms differs from the perfect cell's so that +0.040 eV is added to each, and the perfect cell's highest filled level, 4.176 eV, is taken away. The shares are from VASP's projections on the atoms.

| Band | Level (eV) | Filling | Atoms spanned | Largest shares |
|---|---|---|---|---|
| 311 | −0.23 | 1.00 | 34.4 | Tl90 6%, Au83 5%, Au81 5% |
| 312 | −0.08 | 0.00 | 35.9 | Ag76 6%, Ag73 5%, Tl87 5% |

The orbital that holds the hole, or part of it, spans 35.9 atoms and lies near the valence band's edge, so the hole has gone to the band. From this start the defect doesn't localise that carrier, so this isn't counted as a charge state of its own. The carrier is taken as free, which leaves out any weaker binding.

##### Charge 0

VASP printed this energy after each step of the relaxation, in eV, and then these last iterations.

```
   1 F= -.13875752E+04 E0= -.13875752E+04  d E =-.908572E-35
   1 F= -.13874346E+04 E0= -.13874346E+04  d E =-.138743E+04
   2 F= -.13876969E+04 E0= -.13876969E+04  d E =-.138770E+04
   3 F= -.13876562E+04 E0= -.13876562E+04  d E =-.138766E+04
   4 F= -.13877173E+04 E0= -.13877173E+04  d E =-.138772E+04
   5 F= -.13877119E+04 E0= -.13877119E+04  d E =-.138771E+04
   6 F= -.13877218E+04 E0= -.13877218E+04  d E =-.138772E+04
   7 F= -.13877204E+04 E0= -.13877204E+04  d E =-.138772E+04
   8 F= -.13877227E+04 E0= -.13877227E+04  d E =-.138772E+04
   1 F= -.13877222E+04 E0= -.13877222E+04  d E =-.457570E-13
   1 F= -.13877229E+04 E0= -.13877229E+04  d E =-.264492E-13

       N       E                     dE             d eps       ncg     rms          rms(c)
DAV:   1    -0.138773592714E+04   -0.13877E+04   -0.75427E-01   688   0.210E+00    0.644E-01
DAV:   2    -0.138772851384E+04    0.74133E-02   -0.62694E-02   660   0.668E-01    0.430E-01
DAV:   3    -0.138772371535E+04    0.47985E-02   -0.10350E-02   800   0.342E-01    0.230E-01
DAV:   4    -0.138772299687E+04    0.71848E-03   -0.98647E-03   712   0.285E-01    0.117E-01
DAV:   5    -0.138772295617E+04    0.40700E-04   -0.20469E-03   656   0.111E-01    0.774E-02
DAV:   6    -0.138772290138E+04    0.54793E-04   -0.72536E-04   488   0.700E-02
   1 F= -.13877229E+04 E0= -.13877229E+04  d E =-.264492E-13

  free  energy   TOTEN  =     -1387.72290138 eV
  energy  without entropy=    -1387.72290138  energy(sigma->0) =    -1387.72290138
```

At this charge every ion could keep its nominal one. It started from PET-MAD's structure, slightly shaken. In 11 steps F fell by 0.15 eV, E0 ended at −1387.7229 eV, and the largest force ended at 0.037 eV/Å. Its electrons are even in number, and this run had no unpaired spins. The relaxation and the second sampling of k took 11 min of wall time on 16 CPU cores.

Its atoms are O 1 to 54, As 55 to 72, Ag 73 to 79, Au 80 to 84 and Tl 85 to 90. These are the relaxed atoms nearest to the defect, and any others that moved far.

| Atom | From the defect (Å) | Offset x, y, z (Å) | Moved (Å) |
|---|---|---|---|
| Ag79 (the defect's) | 0.00 | 0.00 0.00 0.00 | 0.08 |
| O20 | 2.10 | −0.20 0.11 −2.09 | 0.06 |
| O23 | 2.10 | 0.21 0.11 2.09 | 0.06 |
| Ag77 | 2.92 | 2.49 −1.52 −0.01 | 0.05 |
| Ag74 | 2.92 | −2.49 −1.52 0.01 | 0.05 |
| Au84 | 3.04 | 0.00 −3.04 0.01 | 0.01 |
| O6 | 3.27 | −2.20 1.10 2.15 | 0.03 |
| O51 | 3.27 | 2.21 1.11 −2.15 | 0.02 |
| Tl89 | 3.35 | 1.90 2.75 0.18 | 0.02 |
| Tl88 | 3.35 | −1.89 2.76 −0.17 | 0.03 |
| O31 | 3.45 | 0.14 2.74 −2.09 | 0.02 |
| O52 | 3.45 | −0.13 2.74 2.09 | 0.02 |
| O25 | 3.48 | −2.34 −1.48 −2.11 | 0.01 |
| O22 | 3.48 | 2.35 −1.48 2.11 | 0.01 |

These pairs are much closer than any of their kind in the perfect crystal: Ag–Ag at 2.92 Å and Ag–Ag at 2.92 Å.

VASP's levels round the last filled one were these, in eV.

```
 k-point     1 :       0.2300   -0.2300    0.2500
  band No.  band energies     occupation
    307       3.5037      2.00000
    308       3.5403      2.00000
    309       3.5522      2.00000
    310       3.6702      2.00000
    311       3.9839      2.00000
    312       4.1302      2.00000
    313       6.1185      0.00000
    314       6.7697      0.00000
    315       7.0008      0.00000
    316       7.0170      0.00000
    317       7.1782      0.00000
    318       7.1988      0.00000
```

The mean potential at the atoms differs from the perfect cell's so that −0.001 eV is added to each, and the perfect cell's highest filled level, 4.176 eV, is taken away. The shares are from VASP's projections on the atoms.

| Band | Level (eV) | Filling | Atoms spanned | Largest shares |
|---|---|---|---|---|
| 312 | −0.05 | 1.00 | 30.8 | Ag76 7%, Ag73 7%, Ag75 5% |
| 313 | 1.94 | 0.00 | 51.5 | Au84 5%, Au81 4%, Ag79 4% |

E_defect − E_perfect = −1387.7229 − (−1416.6984) = 28.975 eV.

With the second sampling of k the same atoms gave this.

```
   1 F= -.13878065E+04 E0= -.13878065E+04  d E =-.924826E-22
```

There the difference is −1387.8065 − (−1416.7814) = 28.975 eV. The error bar is √(0.001² + 0.001²), which is rounded to 0.01 eV.

Against the pure elements, with E_F = 0, E_f = 28.975 − (−21.035) + (−50.383) = −0.37 ± 0.01 eV. It becomes −0.37 − (−0.45) + (0.04) = 0.11 eV when O-rich and −0.37 − (−0.21) + (0.03) = −0.13 eV when O-poor.

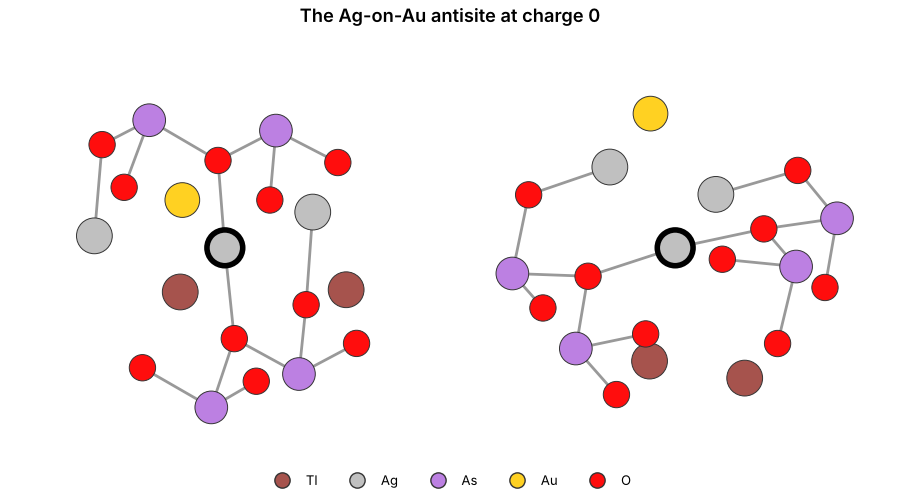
The relaxed atoms within 3.6 Å of the Ag-on-Au antisite at charge 0, in two views. The defect's own atom has a thick black ring. No atom here has moved over 0.1 Å.

##### Its transition levels

Only charge 0 counts as a state of its own, so no level is found.

#### The As vacancy, on site As2

##### Charge −2

VASP printed this energy after each step of the relaxation, in eV, and then these last iterations.

```
   1 F= -.13800927E+04 E0= -.13800927E+04  d E =-.605264E-34  mag=     2.9994
   1 F= -.13835749E+04 E0= -.13835749E+04  d E =-.138357E+04  mag=     3.0021
   2 F= -.13834387E+04 E0= -.13834387E+04  d E =-.138344E+04  mag=     3.0016
   3 F= -.13841205E+04 E0= -.13841205E+04  d E =-.138412E+04  mag=     2.9999
   4 F= -.13840057E+04 E0= -.13840057E+04  d E =-.138401E+04  mag=     3.0002
   5 F= -.13842376E+04 E0= -.13842376E+04  d E =-.138424E+04  mag=     3.0002
   6 F= -.13842476E+04 E0= -.13842476E+04  d E =-.138425E+04  mag=     3.0003
   7 F= -.13842847E+04 E0= -.13842847E+04  d E =-.138428E+04  mag=     2.9996
   8 F= -.13842872E+04 E0= -.13842872E+04  d E =-.138429E+04  mag=     2.9993
   9 F= -.13843001E+04 E0= -.13843001E+04  d E =-.138430E+04  mag=     3.0002
  10 F= -.13842986E+04 E0= -.13842986E+04  d E =-.138430E+04  mag=     2.9996
  11 F= -.13843038E+04 E0= -.13843038E+04  d E =-.138430E+04  mag=     2.9995
  12 F= -.13843028E+04 E0= -.13843028E+04  d E =-.138430E+04  mag=     3.0001
  13 F= -.13843047E+04 E0= -.13843047E+04  d E =-.138430E+04  mag=     2.9998
  14 F= -.13843039E+04 E0= -.13843039E+04  d E =-.138430E+04  mag=     2.9998
  15 F= -.13843051E+04 E0= -.13843051E+04  d E =-.138431E+04  mag=     2.9999
   1 F= -.13843041E+04 E0= -.13843041E+04  d E =-.154692E-10  mag=     3.0000

       N       E                     dE             d eps       ncg     rms          rms(c)
...
DAV:   2    -0.138433284545E+04    0.60133E-01   -0.33380E-01  1344   0.167E+00    0.101E+00
DAV:   3    -0.138431060687E+04    0.22239E-01   -0.52932E-02  1344   0.701E-01    0.526E-01
DAV:   4    -0.138430439584E+04    0.62110E-02   -0.54312E-02  1560   0.628E-01    0.271E-01
DAV:   5    -0.138430432007E+04    0.75765E-04   -0.12515E-02  1448   0.267E-01    0.192E-01
DAV:   6    -0.138430413530E+04    0.18477E-03   -0.26998E-03  1312   0.121E-01    0.980E-02
DAV:   7    -0.138430409975E+04    0.35555E-04   -0.44572E-04   784   0.577E-02
   1 F= -.13843041E+04 E0= -.13843041E+04  d E =-.154692E-10  mag=     3.0000

  free  energy   TOTEN  =     -1384.30409975 eV
  energy  without entropy=    -1384.30409975  energy(sigma->0) =    -1384.30409975
```

It started from the perfect crystal's positions, with the bonds round one or two ions bent to hold the extra charge, slightly shaken. In 17 steps F fell by 4.21 eV, E0 ended at −1384.3041 eV, and the largest force ended at 0.052 eV/Å. The cell's moment is 3.00 μB. The relaxation and the second sampling of k took 27 min of wall time on 16 CPU cores.

Its atoms are O 1 to 54, As 55 to 71, Ag 72 to 77, Au 78 to 83 and Tl 84 to 89. These are the relaxed atoms nearest to the defect, and any others that moved far or hold much spin, with the moments that VASP found in their spheres.

| Atom | From the defect (Å) | Offset x, y, z (Å) | Moved (Å) | Moment (μB) |
|---|---|---|---|---|
| O24 | 1.93 | −1.63 −0.25 −1.00 | 0.13 | 0.60 |
| O51 | 1.93 | 1.63 −0.26 1.00 | 0.13 | 0.59 |
| O31 | 1.98 | −0.56 1.48 1.19 | 0.17 | 0.18 |
| O16 | 1.99 | 0.55 1.48 −1.21 | 0.19 | 0.20 |
| O41 | 2.03 | 0.96 −1.38 −1.14 | 0.14 | 0.11 |
| O20 | 2.05 | −0.97 −1.39 1.15 | 0.16 | 0.08 |
| As60 | 2.60 | −0.01 2.60 0.00 | 0.17 | −0.01 |
| As64 | 2.76 | −2.37 −1.40 0.12 | 0.14 | −0.02 |
| As68 | 2.77 | 2.38 −1.42 −0.10 | 0.13 | −0.02 |
| Tl88 | 3.43 | 1.22 1.26 2.95 | 0.35 | 0.04 |
| Au78 | 3.46 | 0.82 −1.27 −3.11 | 0.09 | 0.05 |
| O8 | 3.49 | 1.52 3.00 0.92 | 0.06 | 0.00 |
| Au82 | 3.49 | −0.84 −1.31 3.13 | 0.12 | 0.05 |
| Tl89 | 3.49 | −1.27 1.28 −2.99 | 0.32 | 0.04 |
| Tl84 | 3.88 | 2.41 1.37 −2.72 | 0.34 | 0.11 |

VASP's levels round the last filled one were these, in eV.

```
 spin component 1
 k-point     1 :       0.2300   -0.2300    0.2500
  band No.  band energies     occupation
    307       3.3812      1.00000
    308       3.4204      1.00000
    309       3.5514      1.00000
    310       3.6001      1.00000
    311       3.8680      1.00000
    312       3.9501      1.00000
    313       6.0082      0.00000
    314       6.6278      0.00000
    315       6.7649      0.00000
    316       6.8553      0.00000
    317       6.9938      0.00000
    318       7.0663      0.00000
 spin component 2
 k-point     1 :       0.2300   -0.2300    0.2500
  band No.  band energies     occupation
    304       3.3968      1.00000
    305       3.4982      1.00000
    306       3.5773      1.00000
    307       3.6256      1.00000
    308       3.6990      1.00000
    309       3.9642      1.00000
    310       4.1452      0.00000
    311       4.5607      0.00000
    312       4.6288      0.00000
    313       6.0438      0.00000
    314       6.6559      0.00000
    315       6.7983      0.00000
```

The mean potential at the atoms differs from the perfect cell's so that +0.139 eV is added to each, and the perfect cell's highest filled level, 4.176 eV, is taken away. The shares are from VASP's projections on the atoms.

| Spin | Band | Level (eV) | Filling | Atoms spanned | Largest shares |
|---|---|---|---|---|---|
| up | 312 | −0.09 | 1.00 | 31 | Ag76 6%, Ag73 6%, Tl84 6% |
| up | 313 | 1.97 | 0.00 | 50.1 | Au80 6%, Au81 5%, Au83 5% |
| down | 309 | −0.07 | 1.00 | 31.6 | Tl87 10%, Ag74 5%, Au79 4% |
| down | 310 | 0.11 | 0.00 | 15.5 | O16 14%, Tl84 13%, O31 12% |
| down | 311 | 0.52 | 0.00 | 5.1 | O24 33%, O51 28%, O29 5% |
| down | 312 | 0.59 | 0.00 | 5.4 | O51 31%, O24 27%, O41 5% |

The orbital that holds the hole, or part of it, spans 15.5 atoms and lies near the valence band's edge, so the hole has gone to the band. From this start the defect doesn't localise that carrier, so this isn't counted as a charge state of its own. The carrier is taken as free, which leaves out any weaker binding.

##### Charge −3

VASP printed this energy after each step of the relaxation, in eV, and then these last iterations.

```
   1 F= -.13750800E+04 E0= -.13750800E+04  d E =-.420987E-14  mag=     2.0005
   1 F= -.13794159E+04 E0= -.13794159E+04  d E =-.137942E+04  mag=     1.9999
   2 F= -.13792923E+04 E0= -.13792923E+04  d E =-.137929E+04  mag=     2.0001
   3 F= -.13799337E+04 E0= -.13799337E+04  d E =-.137993E+04  mag=     2.0000
   4 F= -.13800006E+04 E0= -.13800006E+04  d E =-.138000E+04  mag=     2.0001
   5 F= -.13801987E+04 E0= -.13801987E+04  d E =-.138020E+04  mag=     2.0000
   6 F= -.13801821E+04 E0= -.13801821E+04  d E =-.138018E+04  mag=     2.0000
   7 F= -.13802828E+04 E0= -.13802828E+04  d E =-.138028E+04  mag=     1.9999
   8 F= -.13802660E+04 E0= -.13802660E+04  d E =-.138027E+04  mag=     2.0000
   9 F= -.13802970E+04 E0= -.13802970E+04  d E =-.138030E+04  mag=     2.0001
  10 F= -.13802923E+04 E0= -.13802923E+04  d E =-.138029E+04  mag=     2.0000
  11 F= -.13802997E+04 E0= -.13802997E+04  d E =-.138030E+04  mag=     2.0000
  12 F= -.13802975E+04 E0= -.13802975E+04  d E =-.138030E+04  mag=     2.0001
  13 F= -.13803002E+04 E0= -.13803002E+04  d E =-.138030E+04  mag=     2.0000
   1 F= -.13802992E+04 E0= -.13802992E+04  d E =-.247261E-24  mag=     2.0000

       N       E                     dE             d eps       ncg     rms          rms(c)
...
DAV:   2    -0.138033591035E+04    0.79141E-01   -0.42256E-01  1336   0.175E+00    0.112E+00
DAV:   3    -0.138030601041E+04    0.29900E-01   -0.80237E-02  1408   0.841E-01    0.626E-01
DAV:   4    -0.138030003287E+04    0.59775E-02   -0.62420E-02  1528   0.666E-01    0.318E-01
DAV:   5    -0.138029948631E+04    0.54657E-03   -0.14087E-02  1560   0.280E-01    0.215E-01
DAV:   6    -0.138029923718E+04    0.24912E-03   -0.32237E-03  1376   0.133E-01    0.116E-01
DAV:   7    -0.138029915720E+04    0.79986E-04   -0.54766E-04   816   0.660E-02
   1 F= -.13802992E+04 E0= -.13802992E+04  d E =-.247261E-24  mag=     2.0000

  free  energy   TOTEN  =     -1380.29915720 eV
  energy  without entropy=    -1380.29915720  energy(sigma->0) =    -1380.29915720
```

It has 2 holes more than the nominal charges would give. It started from the perfect crystal's positions, with the bonds round one or two ions bent to hold the extra charge, slightly shaken. In 15 steps F fell by 5.22 eV, E0 ended at −1380.2992 eV, and the largest force ended at 0.060 eV/Å. The cell's moment is 2.00 μB. The relaxation and the second sampling of k took 26 min of wall time on 16 CPU cores.

Its atoms are O 1 to 54, As 55 to 71, Ag 72 to 77, Au 78 to 83 and Tl 84 to 89. These are the relaxed atoms nearest to the defect, and any others that moved far or hold much spin, with the moments that VASP found in their spheres.

| Atom | From the defect (Å) | Offset x, y, z (Å) | Moved (Å) | Moment (μB) |
|---|---|---|---|---|
| O51 | 1.81 | 1.54 −0.27 0.91 | 0.08 | 0.39 |
| O24 | 1.82 | −1.52 −0.27 −0.95 | 0.04 | 0.32 |
| O31 | 2.06 | −0.57 1.54 1.24 | 0.25 | 0.06 |
| O20 | 2.11 | −0.99 −1.44 1.17 | 0.22 | 0.12 |
| O41 | 2.11 | 1.01 −1.44 −1.17 | 0.23 | 0.18 |
| O16 | 2.13 | 0.54 1.58 −1.32 | 0.34 | 0.07 |
| As60 | 2.57 | −0.02 2.57 −0.02 | 0.20 | 0.00 |
| As64 | 2.74 | −2.37 −1.38 0.08 | 0.12 | −0.01 |
| As68 | 2.79 | 2.41 −1.40 −0.08 | 0.09 | −0.02 |
| Tl88 | 3.23 | 1.25 1.13 2.76 | 0.59 | 0.08 |
| Tl89 | 3.26 | −1.32 1.13 −2.76 | 0.60 | 0.11 |
| O8 | 3.47 | 1.52 2.99 0.90 | 0.08 | 0.01 |
| Au78 | 3.48 | 0.82 −1.28 −3.12 | 0.09 | 0.04 |
| Au82 | 3.50 | −0.83 −1.32 3.13 | 0.11 | 0.04 |

VASP's levels round the last filled one were these, in eV.

```
 spin component 1
 k-point     1 :       0.2300   -0.2300    0.2500
  band No.  band energies     occupation
    307       3.4769      1.00000
    308       3.4938      1.00000
    309       3.6701      1.00000
    310       3.7355      1.00000
    311       3.8918      1.00000
    312       4.0450      1.00000
    313       6.0321      0.00000
    314       6.6359      0.00000
    315       6.7568      0.00000
    316       6.8542      0.00000
    317       6.9923      0.00000
    318       7.0641      0.00000
 spin component 2
 k-point     1 :       0.2300   -0.2300    0.2500
  band No.  band energies     occupation
    305       3.4604      1.00000
    306       3.5416      1.00000
    307       3.7089      1.00000
    308       3.7640      1.00000
    309       3.9091      1.00000
    310       3.9406      1.00000
    311       4.4041      0.00000
    312       4.4885      0.00000
    313       6.0589      0.00000
    314       6.6621      0.00000
    315       6.7838      0.00000
    316       6.8757      0.00000
```

The mean potential at the atoms differs from the perfect cell's so that +0.119 eV is added to each, and the perfect cell's highest filled level, 4.176 eV, is taken away. The shares are from VASP's projections on the atoms.

| Spin | Band | Level (eV) | Filling | Atoms spanned | Largest shares |
|---|---|---|---|---|---|
| up | 312 | −0.01 | 1.00 | 27.4 | Ag73 7%, Tl89 7%, Tl84 6% |
| up | 313 | 1.97 | 0.00 | 49.4 | Au80 6%, Au81 5%, Au83 5% |
| down | 310 | −0.12 | 1.00 | 18 | Tl84 14%, O16 9%, Ag73 8% |
| down | 311 | 0.35 | 0.00 | 9 | O24 26%, O20 11%, Tl89 10% |
| down | 312 | 0.43 | 0.00 | 7.9 | O51 31%, Tl88 11%, O41 10% |

VASP's potentials at the atoms were these, in eV.

```
       1 -75.2130       2 -75.5051       3 -74.7272       4 -75.1957       5 -75.5036
       6 -74.8417       7 -75.2465       8 -74.7966       9 -75.4053      10 -75.1568
      11 -74.8186      12 -74.7745      13 -74.7872      14 -74.7759      15 -74.8474
      16 -73.4552      17 -74.8208      18 -74.5607      19 -75.2031      20 -74.0267
      21 -74.5847      22 -75.2130      23 -75.4416      24 -73.6615      25 -74.7730
      26 -74.7954      27 -75.4061      28 -74.9558      29 -74.3902      30 -75.4450
      31 -73.3868      32 -74.7705      33 -74.8279      34 -74.8093      35 -74.7348
      36 -74.7620      37 -74.8974      38 -75.3939      39 -74.5786      40 -74.8020
      41 -74.1490      42 -74.8272      43 -75.1281      44 -74.7387      45 -74.7652
      46 -75.1459      47 -74.5299      48 -75.3295      49 -74.6988      50 -74.2677
      51 -73.8135      52 -74.6790      53 -74.7568      54 -74.5641      55 -56.7573
      56 -56.8934      57 -56.7382      58 -56.9040      59 -56.8662      60 -56.1481
      61 -56.7689      62 -56.8551      63 -56.7444      64 -56.1554      65 -56.8600
      66 -56.8427      67 -56.6634      68 -56.1360      69 -56.6944      70 -56.7812
      71 -56.8149      72 -78.6486      73 -78.5519      74 -78.5735      75 -78.6071
      76 -78.7241      77 -78.6689      78 -74.0044      79 -73.8451      80 -74.0966
      81 -73.8745      82 -74.0229      83 -74.0998      84 -89.5305      85 -89.9063
      86 -89.8303      87 -89.5287      88 -89.7410      89 -89.7884
```

The point-charge model gives +1.530 eV for the images. Beyond 4.79 Å the 54 far atoms' potentials differ from the model's by +0.089 V, with a scatter of 0.076 V. So E_corr = 1.530 − (−3)(0.089) = +1.796 eV.

E_defect − E_perfect = −1380.2992 − (−1416.6984) = 36.399 eV.

With the second sampling of k the same atoms gave this.

```
   1 F= -.13803784E+04 E0= -.13803784E+04  d E =-.383311E-11  mag=     2.0000
```

There the difference is −1380.3784 − (−1416.7814) = 36.403 eV. The error bar is √(0.004² + 0.227² + 0.002²), which is rounded to 0.23 eV.

Against the pure elements, with E_F = 0, E_f = 36.399 + (1.796) + (−14.596) + (−3)(3.884) = 11.95 ± 0.23 eV. It becomes 11.95 + (−3.84) = 8.11 eV when O-rich and 11.95 + (−1.46) = 10.49 eV when O-poor.

##### Charge −3, another start, started with one Tl oxidised by two

VASP printed this energy after each step of the relaxation, in eV, and then these last iterations.

```
   1 F= -.13695865E+04 E0= -.13695865E+04  d E =-.131887E-25
   1 F= -.13745713E+04 E0= -.13745713E+04  d E =-.137457E+04
   2 F= -.13775718E+04 E0= -.13775718E+04  d E =-.137757E+04
   3 F= -.13789916E+04 E0= -.13789916E+04  d E =-.137899E+04
   4 F= -.13789063E+04 E0= -.13789063E+04  d E =-.137891E+04
   5 F= -.13795694E+04 E0= -.13795694E+04  d E =-.137957E+04
   6 F= -.13793673E+04 E0= -.13793673E+04  d E =-.137937E+04
   7 F= -.13799139E+04 E0= -.13799139E+04  d E =-.137991E+04
   8 F= -.13794391E+04 E0= -.13794391E+04  d E =-.137944E+04
   9 F= -.13800453E+04 E0= -.13800453E+04  d E =-.138005E+04
  10 F= -.13799947E+04 E0= -.13799947E+04  d E =-.137999E+04
  11 F= -.13801309E+04 E0= -.13801309E+04  d E =-.138013E+04
  12 F= -.13800706E+04 E0= -.13800706E+04  d E =-.138007E+04
  13 F= -.13801721E+04 E0= -.13801721E+04  d E =-.138017E+04
  14 F= -.13801455E+04 E0= -.13801455E+04  d E =-.138015E+04
  15 F= -.13801911E+04 E0= -.13801911E+04  d E =-.138019E+04
  16 F= -.13801792E+04 E0= -.13801792E+04  d E =-.138018E+04
  17 F= -.13801897E+04 E0= -.13801897E+04  d E =-.138019E+04
  18 F= -.13801723E+04 E0= -.13801723E+04  d E =-.138017E+04
  19 F= -.13801970E+04 E0= -.13801970E+04  d E =-.138020E+04
  20 F= -.13801803E+04 E0= -.13801803E+04  d E =-.138018E+04
  21 F= -.13802004E+04 E0= -.13802004E+04  d E =-.138020E+04
  22 F= -.13801921E+04 E0= -.13801921E+04  d E =-.138019E+04
  23 F= -.13802015E+04 E0= -.13802015E+04  d E =-.138020E+04
  24 F= -.13801964E+04 E0= -.13801964E+04  d E =-.138020E+04
  25 F= -.13802017E+04 E0= -.13802017E+04  d E =-.138020E+04
   1 F= -.13802002E+04 E0= -.13802002E+04  d E =-.767520E-12

       N       E                     dE             d eps       ncg     rms          rms(c)
...
DAV:   2    -0.138023507163E+04    0.70495E-01   -0.43410E-01   668   0.182E+00    0.113E+00
DAV:   3    -0.138020553318E+04    0.29538E-01   -0.87649E-02   752   0.937E-01    0.616E-01
DAV:   4    -0.138020219712E+04    0.33361E-02   -0.85428E-02   808   0.740E-01    0.448E-01
DAV:   5    -0.138020078248E+04    0.14146E-02   -0.23499E-02   752   0.331E-01    0.266E-01
DAV:   6    -0.138020027638E+04    0.50610E-03   -0.57608E-03   672   0.174E-01    0.127E-01
DAV:   7    -0.138020021679E+04    0.59591E-04   -0.10327E-03   624   0.895E-02
   1 F= -.13802002E+04 E0= -.13802002E+04  d E =-.767520E-12

  free  energy   TOTEN  =     -1380.20021679 eV
  energy  without entropy=    -1380.20021679  energy(sigma->0) =    -1380.20021679
```

It started from the atoms of charge −4, with that cation's neighbours drawn in. In 27 steps F fell by 10.61 eV, E0 ended at −1380.2002 eV, and the largest force ended at 0.098 eV/Å. Its electrons are even in number, and this run had no unpaired spins. The relaxation and the second sampling of k took 23 min of wall time on 16 CPU cores.

Its atoms are O 1 to 54, As 55 to 71, Ag 72 to 77, Au 78 to 83 and Tl 84 to 89. These are the relaxed atoms nearest to the defect, and any others that moved far.

| Atom | From the defect (Å) | Offset x, y, z (Å) | Moved (Å) |
|---|---|---|---|
| O31 | 1.89 | −0.56 1.47 1.04 | 0.09 |
| O24 | 1.89 | −1.53 −0.25 −1.07 | 0.09 |
| O41 | 1.93 | 0.98 −1.29 −1.05 | 0.08 |
| O20 | 2.02 | −0.99 −1.36 1.12 | 0.13 |
| O16 | 2.28 | 0.47 1.63 −1.52 | 0.54 |
| O51 | 2.31 | 1.74 −0.54 1.42 | 0.59 |
| As60 | 2.59 | −0.03 2.59 −0.14 | 0.22 |
| As64 | 2.70 | −2.34 −1.34 0.00 | 0.15 |
| As68 | 2.75 | 2.35 −1.43 0.04 | 0.16 |
| Tl88 | 3.29 | 1.19 1.34 2.76 | 0.50 |
| Tl89 | 3.35 | −1.40 1.12 −2.83 | 0.58 |
| O8 | 3.39 | 1.51 2.93 0.79 | 0.18 |
| Au78 | 3.39 | 0.83 −1.26 −3.04 | 0.14 |
| Au82 | 3.47 | −0.88 −1.32 3.09 | 0.17 |
| Ag76 | 4.13 | 1.82 −2.08 3.07 | 0.78 |

VASP's levels round the last filled one were these, in eV.

```
 k-point     1 :       0.2300   -0.2300    0.2500
  band No.  band energies     occupation
    306       3.4813      2.00000
    307       3.6095      2.00000
    308       3.6587      2.00000
    309       3.7688      2.00000
    310       3.8717      2.00000
    311       3.9141      2.00000
    312       4.1974      0.00000
    313       6.0189      0.00000
    314       6.6354      0.00000
    315       6.7789      0.00000
    316       6.8670      0.00000
    317       7.0021      0.00000
```

The mean potential at the atoms differs from the perfect cell's so that +0.108 eV is added to each, and the perfect cell's highest filled level, 4.176 eV, is taken away. The shares are from VASP's projections on the atoms.

| Band | Level (eV) | Filling | Atoms spanned | Largest shares |
|---|---|---|---|---|
| 311 | −0.15 | 1.00 | 26.4 | Au78 9%, Tl84 9%, O41 6% |
| 312 | 0.13 | 0.00 | 17 | Tl89 14%, O24 12%, Ag76 8% |

The orbital that holds the hole, or part of it, spans 17 atoms and lies near the valence band's edge, so the hole has gone to the band. Another start for this charge left no carrier in a band, and that one counts as the defect's own state. Its cell's energy is 0.10 eV lower than this.

##### Charge −4

VASP printed this energy after each step of the relaxation, in eV, and then these last iterations.

```
   1 F= -.13699454E+04 E0= -.13699454E+04  d E =-.161948E-08  mag=     0.9911
   1 F= -.13744882E+04 E0= -.13744882E+04  d E =-.137449E+04  mag=     0.9993
   2 F= -.13755676E+04 E0= -.13755676E+04  d E =-.137557E+04  mag=     0.9900
   3 F= -.13755715E+04 E0= -.13755715E+04  d E =-.137557E+04  mag=     0.9985
   4 F= -.13758647E+04 E0= -.13758647E+04  d E =-.137586E+04  mag=     1.0001
   5 F= -.13758332E+04 E0= -.13758332E+04  d E =-.137583E+04  mag=     0.9947
   6 F= -.13759586E+04 E0= -.13759586E+04  d E =-.137596E+04  mag=     0.9995
   7 F= -.13760011E+04 E0= -.13760011E+04  d E =-.137600E+04  mag=     1.0000
   8 F= -.13760156E+04 E0= -.13760156E+04  d E =-.137602E+04  mag=     1.0002
   9 F= -.13760352E+04 E0= -.13760352E+04  d E =-.137604E+04  mag=     1.0011
  10 F= -.13760558E+04 E0= -.13760558E+04  d E =-.137606E+04  mag=     1.0001
  11 F= -.13760618E+04 E0= -.13760618E+04  d E =-.137606E+04  mag=     1.0007
  12 F= -.13760657E+04 E0= -.13760657E+04  d E =-.137607E+04  mag=     1.0005
  13 F= -.13760740E+04 E0= -.13760740E+04  d E =-.137607E+04  mag=     0.9993
  14 F= -.13760789E+04 E0= -.13760789E+04  d E =-.137608E+04  mag=     1.0008
  15 F= -.13760814E+04 E0= -.13760814E+04  d E =-.137608E+04  mag=     1.0000
  16 F= -.13760828E+04 E0= -.13760828E+04  d E =-.137608E+04  mag=     0.9998
  17 F= -.13760839E+04 E0= -.13760839E+04  d E =-.137608E+04  mag=     0.9998
  18 F= -.13760846E+04 E0= -.13760846E+04  d E =-.137608E+04  mag=     0.9998
   1 F= -.13760847E+04 E0= -.13760847E+04  d E =-.204641E-17  mag=     1.0000

       N       E                     dE             d eps       ncg     rms          rms(c)
...
DAV:   2    -0.137609895291E+04    0.53872E-01   -0.27052E-01  1320   0.134E+00    0.965E-01
DAV:   3    -0.137608557080E+04    0.13382E-01   -0.56695E-02  1424   0.665E-01    0.522E-01
DAV:   4    -0.137608490135E+04    0.66946E-03   -0.35167E-02  1456   0.491E-01    0.264E-01
DAV:   5    -0.137608474131E+04    0.16004E-03   -0.65207E-03  1384   0.216E-01    0.174E-01
DAV:   6    -0.137608472312E+04    0.18185E-04   -0.30553E-03  1336   0.127E-01    0.851E-02
DAV:   7    -0.137608470292E+04    0.20201E-04   -0.30993E-04   736   0.465E-02
   1 F= -.13760847E+04 E0= -.13760847E+04  d E =-.204641E-17  mag=     1.0000

  free  energy   TOTEN  =     -1376.08470292 eV
  energy  without entropy=    -1376.08470292  energy(sigma->0) =    -1376.08470292
```

It has 1 hole more than the nominal charges would give. It started from the perfect crystal's positions, with the bonds round one or two ions bent to hold the extra charge, slightly shaken. In 20 steps F fell by 6.14 eV, E0 ended at −1376.0847 eV, and the largest force ended at 0.035 eV/Å. The cell's moment is 1.00 μB. The relaxation and the second sampling of k took 26 min of wall time on 16 CPU cores.

Its atoms are O 1 to 54, As 55 to 71, Ag 72 to 77, Au 78 to 83 and Tl 84 to 89. These are the relaxed atoms nearest to the defect, and any others that moved far or hold much spin, with the moments that VASP found in their spheres.

| Atom | From the defect (Å) | Offset x, y, z (Å) | Moved (Å) | Moment (μB) |
|---|---|---|---|---|
| O24 | 1.87 | −1.54 −0.28 −1.03 | 0.07 | 0.29 |
| O31 | 1.96 | −0.61 1.49 1.12 | 0.13 | 0.03 |
| O41 | 1.96 | 0.98 −1.32 −1.07 | 0.09 | 0.02 |
| O20 | 2.08 | −1.00 −1.40 1.17 | 0.18 | 0.07 |
| O16 | 2.21 | 0.50 1.61 −1.42 | 0.45 | 0.06 |
| O51 | 2.26 | 1.74 −0.48 1.37 | 0.51 | 0.04 |
| As60 | 2.55 | −0.05 2.55 −0.09 | 0.24 | 0.00 |
| As64 | 2.71 | −2.35 −1.36 0.05 | 0.14 | −0.01 |
| As68 | 2.74 | 2.34 −1.41 0.03 | 0.14 | 0.00 |
| Tl88 | 3.33 | 1.17 1.32 2.83 | 0.45 | 0.01 |
| Tl89 | 3.37 | −1.40 1.13 −2.84 | 0.55 | 0.11 |
| Au78 | 3.41 | 0.84 −1.27 −3.05 | 0.13 | 0.01 |
| O8 | 3.42 | 1.48 2.96 0.84 | 0.15 | 0.01 |
| O18 | 3.52 | 3.38 −0.22 −0.97 | 0.08 | 0.01 |
| Ag76 | 4.10 | 1.84 −2.01 3.07 | 0.85 | 0.05 |

VASP's levels round the last filled one were these, in eV.

```
 spin component 1
 k-point     1 :       0.2300   -0.2300    0.2500
  band No.  band energies     occupation
    307       3.5907      1.00000
    308       3.6778      1.00000
    309       3.7570      1.00000
    310       3.8658      1.00000
    311       3.9498      1.00000
    312       4.1046      1.00000
    313       6.0261      0.00000
    314       6.6306      0.00000
    315       6.7793      0.00000
    316       6.8574      0.00000
    317       6.9874      0.00000
    318       7.0585      0.00000
 spin component 2
 k-point     1 :       0.2300   -0.2300    0.2500
  band No.  band energies     occupation
    306       3.5845      1.00000
    307       3.7089      1.00000
    308       3.7286      1.00000
    309       3.8854      1.00000
    310       3.9826      1.00000
    311       4.0208      1.00000
    312       4.4359      0.00000
    313       6.0394      0.00000
    314       6.6434      0.00000
    315       6.7920      0.00000
    316       6.8665      0.00000
    317       6.9976      0.00000
```

The mean potential at the atoms differs from the perfect cell's so that +0.085 eV is added to each, and the perfect cell's highest filled level, 4.176 eV, is taken away. The shares are from VASP's projections on the atoms.

| Spin | Band | Level (eV) | Filling | Atoms spanned | Largest shares |
|---|---|---|---|---|---|
| up | 312 | 0.01 | 1.00 | 24.3 | Ag76 8%, Tl89 8%, O51 7% |
| up | 313 | 1.94 | 0.00 | 49.5 | Au80 7%, Au81 5%, Au83 4% |
| down | 311 | −0.07 | 1.00 | 18.3 | O51 13%, O41 11%, Au78 8% |
| down | 312 | 0.35 | 0.00 | 8.8 | O24 27%, Tl89 14%, Ag76 7% |

VASP's potentials at the atoms were these, in eV.

```
       1 -75.2663       2 -75.5489       3 -74.7672       4 -75.2646       5 -75.5493
       6 -74.8508       7 -75.1962       8 -74.8503       9 -75.4059      10 -75.1262
      11 -74.8679      12 -74.7651      13 -74.8058      14 -74.8373      15 -74.9296
      16 -73.5051      17 -74.7911      18 -74.5236      19 -75.2105      20 -73.8588
      21 -74.6218      22 -75.0531      23 -75.4430      24 -73.5445      25 -74.7142
      26 -74.7644      27 -75.4127      28 -74.9741      29 -74.3513      30 -75.4798
      31 -73.2244      32 -74.8327      33 -74.8832      34 -74.8590      35 -74.7188
      36 -74.8011      37 -74.4329      38 -75.3406      39 -74.5719      40 -74.4574
      41 -73.5703      42 -74.8981      43 -75.1765      44 -74.6180      45 -74.7725
      46 -75.1765      47 -74.5096      48 -75.2601      49 -74.7429      50 -73.8154
      51 -73.1029      52 -74.6911      53 -74.8103      54 -74.6413      55 -56.8263
      56 -56.9847      57 -56.6206      58 -56.9497      59 -56.9437      60 -56.1508
      61 -56.7760      62 -56.8935      63 -56.7796      64 -56.1387      65 -56.8953
      66 -56.8930      67 -56.5070      68 -55.9197      69 -56.7540      70 -56.8112
      71 -56.8045      72 -78.6646      73 -78.5915      74 -78.6619      75 -78.6493
      76 -78.2426      77 -78.6382      78 -73.8429      79 -73.8927      80 -74.1359
      81 -73.8975      82 -73.9715      83 -73.9910      84 -89.5994      85 -89.9884
      86 -89.8989      87 -89.6273      88 -89.4779      89 -89.7943
```

The point-charge model gives +2.720 eV for the images. Beyond 4.79 Å the 54 far atoms' potentials differ from the model's by +0.051 V, with a scatter of 0.093 V. So E_corr = 2.720 − (−4)(0.051) = +2.922 eV.

E_defect − E_perfect = −1376.0847 − (−1416.6984) = 40.614 eV.

With the second sampling of k the same atoms gave this.

```
   1 F= -.13761699E+04 E0= -.13761699E+04  d E =-.594114E-15  mag=     1.0000
```

There the difference is −1376.1699 − (−1416.7814) = 40.611 eV. The error bar is √(0.002² + 0.371² + 0.001²), which is rounded to 0.37 eV.

Against the pure elements, with E_F = 0, E_f = 40.614 + (2.922) + (−14.596) + (−4)(3.884) = 13.40 ± 0.37 eV. It becomes 13.40 + (−3.84) = 9.56 eV when O-rich and 13.40 + (−1.46) = 11.95 eV when O-poor.

##### Charge −5

VASP printed this energy after each step of the relaxation, in eV, and then these last iterations.

```
   1 F= -.13648636E+04 E0= -.13648636E+04  d E =-.976335E-13
   1 F= -.13697079E+04 E0= -.13697079E+04  d E =-.136971E+04
   2 F= -.13712052E+04 E0= -.13712052E+04  d E =-.137121E+04
   3 F= -.13710283E+04 E0= -.13710283E+04  d E =-.137103E+04
   4 F= -.13715110E+04 E0= -.13715110E+04  d E =-.137151E+04
   5 F= -.13715276E+04 E0= -.13715276E+04  d E =-.137153E+04
   6 F= -.13716676E+04 E0= -.13716676E+04  d E =-.137167E+04
   7 F= -.13716478E+04 E0= -.13716478E+04  d E =-.137165E+04
   8 F= -.13717270E+04 E0= -.13717270E+04  d E =-.137173E+04
   9 F= -.13717340E+04 E0= -.13717340E+04  d E =-.137173E+04
  10 F= -.13717673E+04 E0= -.13717673E+04  d E =-.137177E+04
  11 F= -.13717753E+04 E0= -.13717753E+04  d E =-.137178E+04
  12 F= -.13717971E+04 E0= -.13717971E+04  d E =-.137180E+04
  13 F= -.13717993E+04 E0= -.13717993E+04  d E =-.137180E+04
  14 F= -.13718080E+04 E0= -.13718080E+04  d E =-.137181E+04
  15 F= -.13718078E+04 E0= -.13718078E+04  d E =-.137181E+04
  16 F= -.13718126E+04 E0= -.13718126E+04  d E =-.137181E+04
  17 F= -.13718114E+04 E0= -.13718114E+04  d E =-.137181E+04
  18 F= -.13718144E+04 E0= -.13718144E+04  d E =-.137181E+04
   1 F= -.13718138E+04 E0= -.13718138E+04  d E =-.231917E-13

       N       E                     dE             d eps       ncg     rms          rms(c)
...
DAV:   2    -0.137183623270E+04    0.85037E-01   -0.41197E-01   660   0.151E+00    0.111E+00
DAV:   3    -0.137181408507E+04    0.22148E-01   -0.10065E-01   760   0.903E-01    0.584E-01
DAV:   4    -0.137181470484E+04   -0.61977E-03   -0.49023E-02   768   0.579E-01    0.336E-01
DAV:   5    -0.137181398565E+04    0.71919E-03   -0.87163E-03   808   0.247E-01    0.189E-01
DAV:   6    -0.137181386720E+04    0.11845E-03   -0.40425E-03   672   0.168E-01    0.807E-02
DAV:   7    -0.137181376424E+04    0.10296E-03   -0.32314E-04   360   0.588E-02
   1 F= -.13718138E+04 E0= -.13718138E+04  d E =-.231917E-13

  free  energy   TOTEN  =     -1371.81376424 eV
  energy  without entropy=    -1371.81376424  energy(sigma->0) =    -1371.81376424
```

At this charge every ion could keep its nominal one. It started from the perfect crystal's positions, slightly shaken. In 20 steps F fell by 6.95 eV, E0 ended at −1371.8138 eV, and the largest force ended at 0.093 eV/Å. Its electrons are even in number, and this run had no unpaired spins. The relaxation and the second sampling of k took 22 min of wall time on 16 CPU cores.

Its atoms are O 1 to 54, As 55 to 71, Ag 72 to 77, Au 78 to 83 and Tl 84 to 89. These are the relaxed atoms nearest to the defect, and any others that moved far.

| Atom | From the defect (Å) | Offset x, y, z (Å) | Moved (Å) |
|---|---|---|---|
| O41 | 2.00 | 1.01 −1.32 −1.10 | 0.10 |
| O20 | 2.00 | −0.98 −1.35 1.10 | 0.11 |
| O31 | 2.05 | −0.64 1.51 1.23 | 0.24 |
| O16 | 2.09 | 0.57 1.57 −1.26 | 0.29 |
| O24 | 2.21 | −1.69 −0.47 −1.34 | 0.46 |
| O51 | 2.24 | 1.75 −0.45 1.33 | 0.47 |
| As60 | 2.52 | −0.05 2.52 0.01 | 0.25 |
| As64 | 2.69 | −2.31 −1.39 −0.03 | 0.18 |
| As68 | 2.74 | 2.35 −1.40 0.02 | 0.13 |
| Tl88 | 3.37 | 1.18 1.28 2.88 | 0.41 |
| Tl89 | 3.43 | −1.29 1.31 −2.90 | 0.40 |
| Au78 | 3.47 | 0.90 −1.28 −3.09 | 0.18 |
| O8 | 3.48 | 1.47 3.02 0.91 | 0.08 |
| Au82 | 3.48 | −0.90 −1.32 3.09 | 0.18 |
| Ag75 | 4.10 | −1.78 −2.05 −3.07 | 0.80 |
| Ag76 | 4.10 | 1.83 −2.04 3.05 | 0.83 |

VASP's levels round the last filled one were these, in eV.

```
 k-point     1 :       0.2300   -0.2300    0.2500
  band No.  band energies     occupation
    307       3.6882      2.00000
    308       3.7805      2.00000
    309       3.8674      2.00000
    310       3.9447      2.00000
    311       4.0412      2.00000
    312       4.1905      2.00000
    313       6.0199      0.00000
    314       6.6541      0.00000
    315       6.7606      0.00000
    316       6.8654      0.00000
    317       6.9775      0.00000
    318       7.0511      0.00000
```

The mean potential at the atoms differs from the perfect cell's so that +0.057 eV is added to each, and the perfect cell's highest filled level, 4.176 eV, is taken away. The shares are from VASP's projections on the atoms.

| Band | Level (eV) | Filling | Atoms spanned | Largest shares |
|---|---|---|---|---|
| 312 | 0.07 | 1.00 | 21.6 | Ag76 9%, O51 9%, Tl89 8% |
| 313 | 1.90 | 0.00 | 44 | Au80 8%, Au81 6%, Ag74 4% |

VASP's potentials at the atoms were these, in eV.

```
       1 -75.3259       2 -75.6212       3 -74.8198       4 -75.2741       5 -75.6153
       6 -74.9479       7 -75.2439       8 -74.9033       9 -75.4485      10 -75.2030
      11 -74.9658      12 -74.6803      13 -74.8455      14 -74.8412      15 -74.9434
      16 -73.2363      17 -74.8320      18 -74.4792      19 -75.1904      20 -73.6317
      21 -74.5627      22 -75.0080      23 -75.4058      24 -72.9498      25 -74.4968
      26 -74.7281      27 -75.4135      28 -74.5804      29 -74.0244      30 -75.4910
      31 -73.3213      32 -74.8171      33 -74.9289      34 -74.9084      35 -74.6417
      36 -74.8070      37 -74.4467      38 -75.3518      39 -74.5786      40 -74.4132
      41 -73.5067      42 -74.9415      43 -74.9831      44 -74.6307      45 -74.6814
      46 -75.1832      47 -74.5191      48 -75.2912      49 -74.8066      50 -73.8413
      51 -72.9205      52 -74.7522      53 -74.8097      54 -74.6578      55 -56.8842
      56 -57.0177      57 -56.6736      58 -57.0409      59 -56.9946      60 -56.1081
      61 -56.6986      62 -56.9227      63 -56.6708      64 -55.9816      65 -56.9691
      66 -56.9461      67 -56.5386      68 -55.8853      69 -56.7470      70 -56.8342
      71 -56.8279      72 -78.6780      73 -78.5694      74 -78.7485      75 -78.1230
      76 -78.0132      77 -78.7111      78 -73.7923      79 -73.7463      80 -74.2590
      81 -74.0314      82 -73.8543      83 -74.0029      84 -89.6268      85 -90.0701
      86 -89.9219      87 -89.6582      88 -89.4770      89 -89.3951
```

The point-charge model gives +4.249 eV for the images. Beyond 4.79 Å the 54 far atoms' potentials differ from the model's by +0.015 V, with a scatter of 0.108 V. So E_corr = 4.249 − (−5)(0.015) = +4.323 eV.

E_defect − E_perfect = −1371.8138 − (−1416.6984) = 44.885 eV.

With the second sampling of k the same atoms gave this.

```
   1 F= -.13718841E+04 E0= -.13718841E+04  d E =-.246985E-14
```

There the difference is −1371.8841 − (−1416.7814) = 44.897 eV. The error bar is √(0.013² + 0.542² + 0.002²), which is rounded to 0.54 eV.

Against the pure elements, with E_F = 0, E_f = 44.885 + (4.323) + (−14.596) + (−5)(3.884) = 15.19 ± 0.54 eV. It becomes 15.19 + (−3.84) = 11.35 eV when O-rich and 15.19 + (−1.46) = 13.73 eV when O-poor.

##### Its transition levels

Its lowest states cross where E_F = (13.40 − (11.95))/1 = 1.46 eV, from −3 to −4 and E_F = (15.19 − (13.40))/1 = 1.79 eV, from −4 to −5.

#### The As interstitial, from void 2

##### Charge +5

VASP printed this energy after each step of the relaxation, in eV, and then these last iterations.

```
   1 F= -.14530264E+04 E0= -.14530264E+04  d E =-.586507E-10
   1 F= -.14530305E+04 E0= -.14530305E+04  d E =-.145303E+04
   2 F= -.14532909E+04 E0= -.14532909E+04  d E =-.145329E+04
   3 F= -.14532048E+04 E0= -.14532048E+04  d E =-.145320E+04
   4 F= -.14533666E+04 E0= -.14533666E+04  d E =-.145337E+04
   5 F= -.14533398E+04 E0= -.14533398E+04  d E =-.145334E+04
   6 F= -.14533912E+04 E0= -.14533912E+04  d E =-.145339E+04
   7 F= -.14533855E+04 E0= -.14533855E+04  d E =-.145339E+04
   8 F= -.14533980E+04 E0= -.14533980E+04  d E =-.145340E+04
   9 F= -.14533962E+04 E0= -.14533962E+04  d E =-.145340E+04
  10 F= -.14533993E+04 E0= -.14533993E+04  d E =-.145340E+04
  11 F= -.14533989E+04 E0= -.14533989E+04  d E =-.145340E+04
  12 F= -.14533997E+04 E0= -.14533997E+04  d E =-.145340E+04
   1 F= -.14533991E+04 E0= -.14533991E+04  d E =-.174097E-12

       N       E                     dE             d eps       ncg     rms          rms(c)
...
DAV:   2    -0.145341796844E+04    0.59425E-01   -0.28452E-01   672   0.196E+00    0.108E+00
DAV:   3    -0.145340358348E+04    0.14385E-01   -0.52519E-02   680   0.738E-01    0.560E-01
DAV:   4    -0.145339918769E+04    0.43958E-02   -0.36127E-02   848   0.521E-01    0.283E-01
DAV:   5    -0.145339922955E+04   -0.41853E-04   -0.88048E-03   728   0.253E-01    0.185E-01
DAV:   6    -0.145339908923E+04    0.14031E-03   -0.28076E-03   656   0.137E-01    0.950E-02
DAV:   7    -0.145339907741E+04    0.11824E-04   -0.34231E-04   360   0.655E-02
   1 F= -.14533991E+04 E0= -.14533991E+04  d E =-.174097E-12

  free  energy   TOTEN  =     -1453.39907741 eV
  energy  without entropy=    -1453.39907741  energy(sigma->0) =    -1453.39907741
```

It started from PET-MAD's structure, slightly shaken. In 14 steps F fell by 0.37 eV, E0 ended at −1453.3991 eV, and the largest force ended at 0.045 eV/Å. Its electrons are even in number, and this run had no unpaired spins. The relaxation and the second sampling of k took 16 min of wall time on 16 CPU cores.

Its atoms are O 1 to 54, As 55 to 73, Ag 74 to 79, Au 80 to 85 and Tl 86 to 91. These are the relaxed atoms nearest to the defect, and any others that moved far.

| Atom | From the defect (Å) | Offset x, y, z (Å) | Moved (Å) |
|---|---|---|---|
| As73 (the defect's) | 0.00 | 0.00 0.00 0.00 |  |
| O50 | 1.93 | 0.02 −0.13 −1.93 | 0.10 |
| O53 | 2.26 | 0.37 −0.17 2.22 | 0.06 |
| Tl91 | 2.62 | 1.09 −2.39 −0.08 | 0.70 |
| Au83 | 2.70 | 2.54 0.89 0.06 | 0.11 |
| Ag79 | 2.73 | 0.10 2.72 0.09 | 0.28 |
| Ag78 | 2.82 | −2.24 −1.72 0.04 | 0.06 |
| O54 | 3.09 | −2.04 0.86 2.17 | 0.05 |
| O7 | 3.24 | 0.31 2.49 −2.04 | 0.04 |
| O9 | 3.27 | 2.46 0.91 −1.95 | 0.04 |
| O46 | 3.32 | 0.06 2.45 2.24 | 0.03 |
| O51 | 3.33 | −2.45 0.81 −2.11 | 0.01 |
| As57 | 3.38 | 0.95 1.09 −3.06 | 0.08 |
| O37 | 3.41 | −2.08 −1.76 −2.06 | 0.07 |

These pairs are much closer than any of their kind in the perfect crystal: Tl–As at 2.62 Å, Au–As at 2.70 Å, Au–Tl at 2.71 Å and Ag–As at 2.73 Å.

VASP's levels round the last filled one were these, in eV.

```
 k-point     1 :       0.2300   -0.2300    0.2500
  band No.  band energies     occupation
    307       3.3023      2.00000
    308       3.4256      2.00000
    309       3.6050      2.00000
    310       3.6907      2.00000
    311       3.7674      2.00000
    312       3.9934      2.00000
    313       4.2354      0.00000
    314       4.8475      0.00000
    315       5.3199      0.00000
    316       6.3328      0.00000
    317       6.9281      0.00000
    318       7.0810      0.00000
```

The mean potential at the atoms differs from the perfect cell's so that −0.089 eV is added to each, and the perfect cell's highest filled level, 4.176 eV, is taken away. The shares are from VASP's projections on the atoms.

| Band | Level (eV) | Filling | Atoms spanned | Largest shares |
|---|---|---|---|---|
| 312 | −0.27 | 1.00 | 21.3 | Ag75 11%, Tl86 10%, Au84 9% |
| 313 | −0.03 | 0.00 | 29.3 | Tl88 8%, Ag77 6%, Tl89 6% |
| 314 | 0.58 | 0.00 | 7.6 | As73 24%, Au83 21%, Ag78 14% |
| 315 | 1.05 | 0.00 | 9.2 | Tl91 20%, As73 18%, Au80 15% |

The defect, or an ion beside it, has taken one or more electrons from the host, each of which leaves a hole. The orbital that holds the hole, or part of it, spans 29.3 atoms and lies near the valence band's edge, so the hole has gone to the band. From this start the defect doesn't localise that carrier, so this isn't counted as a charge state of its own. The carrier is taken as free, which leaves out any weaker binding.

##### Charge +3

VASP printed this energy after each step of the relaxation, in eV, and then these last iterations.

```
   1 F= -.14445221E+04 E0= -.14445221E+04  d E =-.189775E-18
   1 F= -.14445093E+04 E0= -.14445093E+04  d E =-.144451E+04
   2 F= -.14447464E+04 E0= -.14447464E+04  d E =-.144475E+04
   3 F= -.14446532E+04 E0= -.14446532E+04  d E =-.144465E+04
   4 F= -.14448166E+04 E0= -.14448166E+04  d E =-.144482E+04
   5 F= -.14448000E+04 E0= -.14448000E+04  d E =-.144480E+04
   6 F= -.14448420E+04 E0= -.14448420E+04  d E =-.144484E+04
   7 F= -.14448304E+04 E0= -.14448304E+04  d E =-.144483E+04
   8 F= -.14448509E+04 E0= -.14448509E+04  d E =-.144485E+04
   9 F= -.14448477E+04 E0= -.14448477E+04  d E =-.144485E+04
  10 F= -.14448531E+04 E0= -.14448531E+04  d E =-.144485E+04
  11 F= -.14448525E+04 E0= -.14448525E+04  d E =-.144485E+04
  12 F= -.14448546E+04 E0= -.14448546E+04  d E =-.144485E+04
  13 F= -.14448538E+04 E0= -.14448538E+04  d E =-.144485E+04
  14 F= -.14448556E+04 E0= -.14448556E+04  d E =-.144486E+04
  15 F= -.14448547E+04 E0= -.14448547E+04  d E =-.144485E+04
   1 F= -.14448563E+04 E0= -.14448563E+04  d E =-.460694E-26

       N       E                     dE             d eps       ncg     rms          rms(c)
...
DAV:   2    -0.144486990776E+04    0.37623E-01   -0.20737E-01   680   0.130E+00    0.786E-01
DAV:   3    -0.144485894521E+04    0.10963E-01   -0.35737E-02   736   0.616E-01    0.424E-01
DAV:   4    -0.144485662037E+04    0.23248E-02   -0.27396E-02   848   0.524E-01    0.250E-01
DAV:   5    -0.144485654618E+04    0.74189E-04   -0.67565E-03   696   0.216E-01    0.165E-01
DAV:   6    -0.144485631252E+04    0.23365E-03   -0.32653E-03   672   0.132E-01    0.642E-02
DAV:   7    -0.144485626543E+04    0.47097E-04   -0.23821E-04   376   0.495E-02
   1 F= -.14448563E+04 E0= -.14448563E+04  d E =-.460694E-26

  free  energy   TOTEN  =     -1444.85626543 eV
  energy  without entropy=    -1444.85626543  energy(sigma->0) =    -1444.85626543
```

It has 2 electrons more than the nominal charges would give. It started from PET-MAD's structure, slightly shaken. In 17 steps F fell by 0.33 eV, E0 ended at −1444.8563 eV, and the largest force ended at 0.045 eV/Å. Its electrons are even in number, and this run had no unpaired spins. The relaxation and the second sampling of k took 21 min of wall time on 16 CPU cores.

Its atoms are O 1 to 54, As 55 to 73, Ag 74 to 79, Au 80 to 85 and Tl 86 to 91. These are the relaxed atoms nearest to the defect, and any others that moved far.

| Atom | From the defect (Å) | Offset x, y, z (Å) | Moved (Å) |
|---|---|---|---|
| As73 (the defect's) | 0.00 | 0.00 0.00 0.00 |  |
| O50 | 2.00 | 0.02 −0.11 −2.00 | 0.09 |
| O53 | 2.17 | 0.37 −0.13 2.13 | 0.07 |
| Tl91 | 2.62 | 1.13 −2.36 −0.18 | 0.72 |
| Au83 | 2.73 | 2.56 0.95 0.01 | 0.11 |
| Ag79 | 2.73 | 0.10 2.73 0.03 | 0.26 |
| Ag78 | 2.79 | −2.22 −1.70 −0.03 | 0.05 |
| O54 | 3.03 | −2.03 0.89 2.07 | 0.03 |
| O7 | 3.28 | 0.31 2.51 −2.09 | 0.02 |
| O46 | 3.29 | 0.07 2.48 2.16 | 0.02 |
| O9 | 3.32 | 2.47 0.93 −2.01 | 0.04 |
| O51 | 3.39 | −2.45 0.86 −2.17 | 0.01 |
| As69 | 3.40 | −0.59 1.07 3.17 | 0.06 |
| As57 | 3.43 | 0.95 1.11 −3.11 | 0.07 |

These pairs are much closer than any of their kind in the perfect crystal: Tl–As at 2.62 Å, Au–Tl at 2.70 Å, Au–As at 2.73 Å and Ag–As at 2.73 Å.

VASP's levels round the last filled one were these, in eV.

```
 k-point     1 :       0.2300   -0.2300    0.2500
  band No.  band energies     occupation
    308       3.5049      2.00000
    309       3.7134      2.00000
    310       3.7666      2.00000
    311       3.8760      2.00000
    312       4.0662      2.00000
    313       4.3189      2.00000
    314       4.8533      0.00000
    315       5.2967      0.00000
    316       6.3306      0.00000
    317       6.9103      0.00000
    318       7.0567      0.00000
    319       7.2362      0.00000
```

The mean potential at the atoms differs from the perfect cell's so that −0.126 eV is added to each, and the perfect cell's highest filled level, 4.176 eV, is taken away. The shares are from VASP's projections on the atoms.

| Band | Level (eV) | Filling | Atoms spanned | Largest shares |
|---|---|---|---|---|
| 313 | 0.02 | 1.00 | 25 | Tl88 10%, Ag77 9%, Ag75 6% |
| 314 | 0.55 | 0.00 | 8.2 | As73 23%, Au83 20%, Ag78 15% |
| 315 | 1.00 | 0.00 | 9.3 | Tl91 20%, As73 17%, Au80 16% |

VASP's potentials at the atoms were these, in eV.

```
       1 -74.6840       2 -74.8845       3 -74.2653       4 -74.7476       5 -74.9327
       6 -74.2545       7 -74.7987       8 -74.4149       9 -75.2087      10 -74.8277
      11 -74.2080      12 -75.1050      13 -74.1593      14 -74.1586      15 -74.3036
      16 -74.4306      17 -74.4634      18 -74.5915      19 -74.7217      20 -74.9874
      21 -74.1724      22 -74.7834      23 -74.8676      24 -74.4736      25 -74.6047
      26 -74.3469      27 -74.8366      28 -74.6276      29 -74.2015      30 -74.9414
      31 -74.3841      32 -74.2683      33 -74.2281      34 -74.3384      35 -74.1944
      36 -74.1115      37 -75.0263      38 -75.1486      39 -74.6122      40 -74.9282
      41 -75.2015      42 -74.4061      43 -74.8515      44 -74.3298      45 -75.1191
      46 -74.8346      47 -74.4238      48 -74.9207      49 -74.4311      50 -75.2536
      51 -74.5009      52 -74.1824      53 -75.0339      54 -74.3265      55 -56.2816
      56 -56.1982      57 -56.5108      58 -56.2408      59 -56.2871      60 -56.4329
      61 -56.2230      62 -56.2322      63 -56.1296      64 -56.2204      65 -56.1369
      66 -56.3410      67 -56.4098      68 -56.5998      69 -56.4165      70 -56.3834
      71 -56.3735      72 -56.1468      73 -55.9365      74 -78.1969      75 -77.9509
      76 -78.3206      77 -77.9887      78 -78.9095      79 -78.6996      80 -74.3668
      81 -73.5556      82 -73.5558      83 -74.5345      84 -73.3965      85 -73.5033
      86 -89.1084      87 -89.0044      88 -88.8915      89 -88.9581      90 -89.0805
      91 -90.3698
```

The point-charge model gives +1.530 eV for the images. Beyond 4.79 Å the 57 far atoms' potentials differ from the model's by −0.065 V, with a scatter of 0.142 V. So E_corr = 1.530 − (+3)(−0.065) = +1.723 eV.

E_defect − E_perfect = −1444.8563 − (−1416.6984) = −28.158 eV.

With the second sampling of k the same atoms gave this.

```
   1 F= -.14448904E+04 E0= -.14448904E+04  d E =-.914995E-23
```

There the difference is −1444.8904 − (−1416.7814) = −28.109 eV. The error bar is √(0.049² + 0.425² + 0.001²), which is rounded to 0.43 eV.

Against the pure elements, with E_F = 0, E_f = −28.158 + (1.723) − (−14.596) + (+3)(3.884) = −0.19 ± 0.43 eV. It becomes −0.19 − (−3.84) = 3.65 eV when O-rich and −0.19 − (−1.46) = 1.27 eV when O-poor.

##### Charge 0

VASP printed this energy after each step of the relaxation, in eV, and then these last iterations.

```
   1 F= -.14287989E+04 E0= -.14287989E+04  d E =-.937316E-35  mag=     1.0000
   1 F= -.14286803E+04 E0= -.14286803E+04  d E =-.142868E+04  mag=     0.9999
   2 F= -.14290201E+04 E0= -.14290201E+04  d E =-.142902E+04  mag=     1.0000
   3 F= -.14290465E+04 E0= -.14290465E+04  d E =-.142905E+04  mag=     0.9999
   4 F= -.14291291E+04 E0= -.14291291E+04  d E =-.142913E+04  mag=     1.0000
   5 F= -.14291181E+04 E0= -.14291181E+04  d E =-.142912E+04  mag=     1.0000
   6 F= -.14291546E+04 E0= -.14291546E+04  d E =-.142915E+04  mag=     1.0000
   7 F= -.14291483E+04 E0= -.14291483E+04  d E =-.142915E+04  mag=     1.0000
   8 F= -.14291597E+04 E0= -.14291597E+04  d E =-.142916E+04  mag=     1.0000
   9 F= -.14291561E+04 E0= -.14291561E+04  d E =-.142916E+04  mag=     1.0000
  10 F= -.14291611E+04 E0= -.14291611E+04  d E =-.142916E+04  mag=     1.0000
   1 F= -.14291598E+04 E0= -.14291598E+04  d E =-.280189E-11  mag=     1.0000
   1 F= -.14291613E+04 E0= -.14291613E+04  d E =-.288086E-34  mag=     1.0000

       N       E                     dE             d eps       ncg     rms          rms(c)
DAV:   1    -0.142918370871E+04   -0.14292E+04   -0.14954E+00  1376   0.264E+00    0.890E-01
DAV:   2    -0.142916760296E+04    0.16106E-01   -0.11620E-01  1344   0.870E-01    0.577E-01
DAV:   3    -0.142916187960E+04    0.57234E-02   -0.19448E-02  1688   0.424E-01    0.319E-01
DAV:   4    -0.142916142772E+04    0.45188E-03   -0.13935E-02  1480   0.335E-01    0.169E-01
DAV:   5    -0.142916131066E+04    0.11705E-03   -0.28896E-03  1408   0.135E-01    0.106E-01
DAV:   6    -0.142916126755E+04    0.43114E-04   -0.14213E-03  1328   0.900E-02
   1 F= -.14291613E+04 E0= -.14291613E+04  d E =-.288086E-34  mag=     1.0000

  free  energy   TOTEN  =     -1429.16126755 eV
  energy  without entropy=    -1429.16126755  energy(sigma->0) =    -1429.16126755
```

It has 5 electrons more than the nominal charges would give. It started from PET-MAD's structure, slightly shaken. In 13 steps F fell by 0.36 eV, E0 ended at −1429.1613 eV, and the largest force ended at 0.031 eV/Å. The cell's moment is 1.00 μB. The relaxation and the second sampling of k took 30 min of wall time on 16 CPU cores.

Its atoms are O 1 to 54, As 55 to 73, Ag 74 to 79, Au 80 to 85 and Tl 86 to 91. These are the relaxed atoms nearest to the defect, and any others that moved far or hold much spin, with the moments that VASP found in their spheres.

| Atom | From the defect (Å) | Offset x, y, z (Å) | Moved (Å) | Moment (μB) |
|---|---|---|---|---|
| As73 (the defect's) | 0.00 | 0.00 0.00 0.00 |  | 0.21 |
| O50 | 1.99 | 0.14 −0.25 −1.97 | 0.04 | 0.01 |
| O53 | 2.45 | 0.50 −0.26 2.38 | 0.10 | 0.00 |
| Ag78 | 2.63 | −2.01 −1.70 0.13 | 0.19 | 0.00 |
| Tl91 | 2.66 | 1.17 −2.39 0.03 | 0.59 | 0.11 |
| Ag79 | 2.69 | 0.24 2.68 0.15 | 0.33 | 0.05 |
| Au83 | 2.74 | 2.61 0.81 0.15 | 0.18 | 0.02 |
| O54 | 3.11 | −1.92 0.76 2.32 | 0.12 | 0.00 |
| O51 | 3.15 | −2.29 0.72 −2.04 | 0.03 | 0.01 |
| O7 | 3.17 | 0.43 2.37 −2.06 | 0.11 | 0.01 |
| O46 | 3.33 | 0.20 2.34 2.36 | 0.06 | 0.01 |
| As57 | 3.38 | 1.08 0.97 −3.05 | 0.11 | 0.00 |
| O9 | 3.39 | 2.61 0.81 −2.00 | 0.12 | 0.00 |
| As68 | 3.40 | −1.39 −0.47 −3.07 | 0.08 | 0.00 |

These pairs are much closer than any of their kind in the perfect crystal: Ag–As at 2.63 Å, Tl–As at 2.66 Å, Ag–As at 2.69 Å and Au–As at 2.74 Å.

VASP's levels round the last filled one were these, in eV.

```
 spin component 1
 k-point     1 :       0.2300   -0.2300    0.2500
  band No.  band energies     occupation
    310       3.7798      1.00000
    311       3.8712      1.00000
    312       4.1169      1.00000
    313       4.3122      1.00000
    314       5.4111      1.00000
    315       5.4762      1.00000
    316       6.3582      0.00000
    317       6.9499      0.00000
    318       7.0729      0.00000
    319       7.2048      0.00000
    320       7.3208      0.00000
    321       7.4126      0.00000
 spin component 2
 k-point     1 :       0.2300   -0.2300    0.2500
  band No.  band energies     occupation
    309       3.7536      1.00000
    310       3.8232      1.00000
    311       3.8827      1.00000
    312       4.1455      1.00000
    313       4.3261      1.00000
    314       5.4823      1.00000
    315       6.0011      0.00000
    316       6.3888      0.00000
    317       6.9744      0.00000
    318       7.0958      0.00000
    319       7.2222      0.00000
    320       7.3494      0.00000
```

The mean potential at the atoms differs from the perfect cell's so that −0.160 eV is added to each, and the perfect cell's highest filled level, 4.176 eV, is taken away. The shares are from VASP's projections on the atoms.

| Spin | Band | Level (eV) | Filling | Atoms spanned | Largest shares |
|---|---|---|---|---|---|
| up | 314 | 1.07 | 1.00 | 7.3 | Au83 23%, As73 20%, Ag78 19% |
| up | 315 | 1.14 | 1.00 | 9.4 | As73 20%, Tl91 17%, Au80 15% |
| up | 316 | 2.02 | 0.00 | 51.3 | Au80 5%, Au82 5%, Au83 5% |
| down | 314 | 1.15 | 1.00 | 7.7 | Au83 21%, As73 20%, Ag78 19% |
| down | 315 | 1.66 | 0.00 | 10.3 | As73 21%, Tl91 16%, Au80 14% |

E_defect − E_perfect = −1429.1613 − (−1416.6984) = −12.463 eV.

With the second sampling of k the same atoms gave this.

```
   1 F= -.14292204E+04 E0= -.14292204E+04  d E =-.169572E-11  mag=     0.9999
```

There the difference is −1429.2204 − (−1416.7814) = −12.439 eV. The error bar is √(0.024² + 0.001²), which is rounded to 0.03 eV.

Against the pure elements, with E_F = 0, E_f = −12.463 − (−14.596) = 2.13 ± 0.03 eV. It becomes 2.13 − (−3.84) = 5.97 eV when O-rich and 2.13 − (−1.46) = 3.59 eV when O-poor.

##### Charge −1

VASP printed this energy after each step of the relaxation, in eV, and then these last iterations.

```
   1 F= -.14225885E+04 E0= -.14225885E+04  d E =-.384929E-11
   1 F= -.14226119E+04 E0= -.14226119E+04  d E =-.142261E+04
   2 F= -.14229566E+04 E0= -.14229566E+04  d E =-.142296E+04
   3 F= -.14229584E+04 E0= -.14229584E+04  d E =-.142296E+04
   4 F= -.14231715E+04 E0= -.14231715E+04  d E =-.142317E+04
   5 F= -.14231279E+04 E0= -.14231279E+04  d E =-.142313E+04
   6 F= -.14232136E+04 E0= -.14232136E+04  d E =-.142321E+04
   7 F= -.14232070E+04 E0= -.14232070E+04  d E =-.142321E+04
   8 F= -.14232231E+04 E0= -.14232231E+04  d E =-.142322E+04
   9 F= -.14232193E+04 E0= -.14232193E+04  d E =-.142322E+04
  10 F= -.14232255E+04 E0= -.14232255E+04  d E =-.142323E+04
   1 F= -.14232246E+04 E0= -.14232246E+04  d E =-.200685E-27
   1 F= -.14232264E+04 E0= -.14232264E+04  d E =-.446546E-27

       N       E                     dE             d eps       ncg     rms          rms(c)
...
DAV:   2    -0.142323392843E+04    0.34834E-01   -0.21826E-01   672   0.137E+00    0.795E-01
DAV:   3    -0.142322731366E+04    0.66148E-02   -0.34330E-02   744   0.502E-01    0.439E-01
DAV:   4    -0.142322653746E+04    0.77620E-03   -0.20540E-02   864   0.407E-01    0.225E-01
DAV:   5    -0.142322643160E+04    0.10586E-03   -0.44439E-03   800   0.176E-01    0.132E-01
DAV:   6    -0.142322639536E+04    0.36237E-04   -0.22971E-03   672   0.120E-01    0.524E-02
DAV:   7    -0.142322637073E+04    0.24630E-04   -0.20444E-04   360   0.452E-02
   1 F= -.14232264E+04 E0= -.14232264E+04  d E =-.446546E-27

  free  energy   TOTEN  =     -1423.22637073 eV
  energy  without entropy=    -1423.22637073  energy(sigma->0) =    -1423.22637073
```

It has 6 electrons more than the nominal charges would give. It started from PET-MAD's structure, slightly shaken. In 13 steps F fell by 0.64 eV, E0 ended at −1423.2264 eV, and the largest force ended at 0.040 eV/Å. Its electrons are even in number, and this run had no unpaired spins. The relaxation and the second sampling of k took 16 min of wall time on 16 CPU cores.

Its atoms are O 1 to 54, As 55 to 73, Ag 74 to 79, Au 80 to 85 and Tl 86 to 91. These are the relaxed atoms nearest to the defect, and any others that moved far.

| Atom | From the defect (Å) | Offset x, y, z (Å) | Moved (Å) |
|---|---|---|---|
| As73 (the defect's) | 0.00 | 0.00 0.00 0.00 |  |
| O50 | 2.04 | 0.10 −0.27 −2.02 | 0.08 |
| O53 | 2.46 | 0.44 −0.28 2.41 | 0.13 |
| Au83 | 2.58 | 2.45 0.77 0.15 | 0.28 |
| Ag78 | 2.64 | −2.03 −1.69 0.14 | 0.24 |
| Ag79 | 2.69 | 0.13 2.68 0.10 | 0.38 |
| Tl91 | 2.69 | 1.09 −2.46 0.04 | 0.63 |
| O54 | 3.15 | −1.99 0.74 2.33 | 0.15 |
| O51 | 3.16 | −2.34 0.71 −2.01 | 0.05 |
| O7 | 3.18 | 0.37 2.34 −2.12 | 0.16 |
| O46 | 3.30 | 0.14 2.31 2.35 | 0.06 |
| O9 | 3.40 | 2.57 0.81 −2.08 | 0.20 |
| As57 | 3.41 | 1.03 0.95 −3.11 | 0.15 |
| As68 | 3.41 | −1.43 −0.48 −3.06 | 0.05 |

These pairs are much closer than any of their kind in the perfect crystal: Au–As at 2.58 Å, Ag–As at 2.64 Å, Ag–As at 2.69 Å and Tl–As at 2.69 Å.

VASP's levels round the last filled one were these, in eV.

```
 k-point     1 :       0.2300   -0.2300    0.2500
  band No.  band energies     occupation
    310       3.8508      2.00000
    311       3.9016      2.00000
    312       4.1780      2.00000
    313       4.3020      2.00000
    314       5.4757      2.00000
    315       5.8790      2.00000
    316       6.3367      0.00000
    317       6.9234      0.00000
    318       7.0598      0.00000
    319       7.1713      0.00000
    320       7.3117      0.00000
    321       7.4138      0.00000
```

The mean potential at the atoms differs from the perfect cell's so that −0.172 eV is added to each, and the perfect cell's highest filled level, 4.176 eV, is taken away. The shares are from VASP's projections on the atoms.

| Band | Level (eV) | Filling | Atoms spanned | Largest shares |
|---|---|---|---|---|
| 314 | 1.13 | 1.00 | 7 | Au83 28%, As73 17%, Ag78 16% |
| 315 | 1.53 | 1.00 | 10.1 | As73 20%, Au80 16%, Tl91 15% |
| 316 | 1.99 | 0.00 | 47.8 | Au83 6%, Au82 5%, Au80 5% |

VASP's potentials at the atoms were these, in eV.

```
       1 -74.7985       2 -75.0590       3 -74.3827       4 -74.7600       5 -75.0587
       6 -74.4900       7 -74.5527       8 -74.3121       9 -74.6462      10 -74.8515
      11 -74.3496      12 -74.7936      13 -74.4226      14 -74.3884      15 -74.3663
      16 -74.3750      17 -74.3442      18 -74.4256      19 -74.7716      20 -75.0745
      21 -74.3678      22 -74.6685      23 -75.0322      24 -74.5492      25 -74.9659
      26 -74.3600      27 -75.1163      28 -74.8712      29 -74.3500      30 -75.0366
      31 -74.3475      32 -74.3369      33 -74.4256      34 -74.3422      35 -74.4952
      36 -74.3715      37 -74.5939      38 -74.8114      39 -74.3973      40 -74.7964
      41 -74.9606      42 -74.3215      43 -74.7151      44 -74.3982      45 -75.1334
      46 -74.4868      47 -74.2685      48 -75.1259      49 -74.2859      50 -75.0792
      51 -74.4382      52 -74.4002      53 -74.5104      54 -74.2937      55 -56.3466
      56 -56.4404      57 -56.4424      58 -56.4013      59 -56.3476      60 -56.4109
      61 -56.3880      62 -56.3984      63 -56.4868      64 -56.4769      65 -56.4291
      66 -56.3131      67 -56.3620      68 -56.4686      69 -56.3860      70 -56.3095
      71 -56.4584      72 -56.4559      73 -53.4262      74 -78.1435      75 -78.1820
      76 -78.0245      77 -78.1113      78 -77.6678      79 -77.6641      80 -73.1914
      81 -73.5239      82 -73.5394      83 -72.7646      84 -73.5411      85 -73.4900
      86 -89.2799      87 -89.1777      88 -89.2117      89 -89.1586      90 -89.0199
      91 -88.9869
```

The point-charge model gives +0.170 eV for the images. Beyond 4.79 Å the 57 far atoms' potentials differ from the model's by −0.199 V, with a scatter of 0.073 V. So E_corr = 0.170 − (−1)(−0.199) = −0.029 eV.

E_defect − E_perfect = −1423.2264 − (−1416.6984) = −6.528 eV.

With the second sampling of k the same atoms gave this.

```
   1 F= -.14232721E+04 E0= -.14232721E+04  d E =-.115908E-27
```

There the difference is −1423.2721 − (−1416.7814) = −6.491 eV. The error bar is √(0.037² + 0.073² + 0.002²), which is rounded to 0.08 eV.

Against the pure elements, with E_F = 0, E_f = −6.528 + (−0.029) − (−14.596) + (−1)(3.884) = 4.15 ± 0.08 eV. It becomes 4.15 − (−3.84) = 7.99 eV when O-rich and 4.15 − (−1.46) = 5.61 eV when O-poor.

##### Its transition levels

Its lowest states cross where E_F = (2.13 − (−0.19))/3 = 0.77 eV, from +3 to 0 and E_F = (4.15 − (2.13))/1 = 2.02 eV, from 0 to −1.

#### The As-on-Tl antisite, on site Tl1

##### Charge +4

VASP printed this energy after each step of the relaxation, in eV, and then these last iterations.

```
   1 F= -.13912405E+04 E0= -.13912401E+04  d E =-.927704E-03
   1 F= -.13919592E+04 E0= -.13919592E+04  d E =-.139196E+04
   2 F= -.13925328E+04 E0= -.13925328E+04  d E =-.139253E+04
   3 F= -.13929483E+04 E0= -.13929483E+04  d E =-.139295E+04
   4 F= -.13933136E+04 E0= -.13933136E+04  d E =-.139331E+04
   5 F= -.13931373E+04 E0= -.13931373E+04  d E =-.139314E+04
   6 F= -.13936976E+04 E0= -.13936976E+04  d E =-.139370E+04
   7 F= -.13940411E+04 E0= -.13940411E+04  d E =-.139404E+04
   8 F= -.13942614E+04 E0= -.13942614E+04  d E =-.139426E+04
   9 F= -.13943762E+04 E0= -.13943762E+04  d E =-.139438E+04
  10 F= -.13944320E+04 E0= -.13944320E+04  d E =-.139443E+04
  11 F= -.13944769E+04 E0= -.13944769E+04  d E =-.139448E+04
  12 F= -.13944580E+04 E0= -.13944580E+04  d E =-.139446E+04
  13 F= -.13944927E+04 E0= -.13944927E+04  d E =-.139449E+04
  14 F= -.13944861E+04 E0= -.13944861E+04  d E =-.139449E+04
  15 F= -.13945146E+04 E0= -.13945146E+04  d E =-.139451E+04
  16 F= -.13945095E+04 E0= -.13945095E+04  d E =-.139451E+04
  17 F= -.13945218E+04 E0= -.13945218E+04  d E =-.139452E+04
  18 F= -.13945191E+04 E0= -.13945191E+04  d E =-.139452E+04
  19 F= -.13945233E+04 E0= -.13945233E+04  d E =-.139452E+04
   1 F= -.13945224E+04 E0= -.13945224E+04  d E =-.506902E-09

       N       E                     dE             d eps       ncg     rms          rms(c)
...
DAV:   2    -0.139454703678E+04    0.62753E-01   -0.36286E-01   648   0.184E+00    0.117E+00
DAV:   3    -0.139452933422E+04    0.17703E-01   -0.74012E-02   680   0.886E-01    0.644E-01
DAV:   4    -0.139452283574E+04    0.64985E-02   -0.59622E-02   768   0.712E-01    0.409E-01
DAV:   5    -0.139452278024E+04    0.55496E-04   -0.16609E-02   672   0.365E-01    0.230E-01
DAV:   6    -0.139452247929E+04    0.30095E-03   -0.42958E-03   744   0.173E-01    0.130E-01
DAV:   7    -0.139452244512E+04    0.34178E-04   -0.10723E-03   568   0.961E-02
   1 F= -.13945224E+04 E0= -.13945224E+04  d E =-.506902E-09

  free  energy   TOTEN  =     -1394.52244512 eV
  energy  without entropy=    -1394.52244512  energy(sigma->0) =    -1394.52244512
```

It started from the perfect crystal's positions, slightly shaken. In 21 steps F fell by 3.28 eV, E0 ended at −1394.5224 eV, and the largest force ended at 0.093 eV/Å. Its electrons are even in number, and this run had no unpaired spins. The relaxation and the second sampling of k took 17 min of wall time on 16 CPU cores.

Its atoms are O 1 to 54, As 55 to 73, Ag 74 to 79, Au 80 to 85 and Tl 86 to 90. These are the relaxed atoms nearest to the defect, and any others that moved far.

| Atom | From the defect (Å) | Offset x, y, z (Å) | Moved (Å) |
|---|---|---|---|
| As73 (the defect's) | 0.00 | 0.00 0.00 0.00 | 1.02 |
| O54 | 1.87 | 0.83 −1.41 0.89 | 0.24 |
| O47 | 1.87 | 0.83 1.43 0.87 | 0.24 |
| O52 | 1.88 | −1.65 0.00 0.90 | 0.22 |
| O23 | 3.20 | −1.54 −2.66 0.89 | 0.03 |
| O48 | 3.21 | −1.55 2.66 0.89 | 0.03 |
| O46 | 3.22 | 3.06 0.01 1.00 | 0.02 |
| Ag79 | 3.38 | 3.18 0.00 −1.15 | 0.04 |
| Au84 | 3.38 | −1.73 −2.67 −1.15 | 0.02 |
| Au81 | 3.39 | −1.73 2.68 −1.15 | 0.02 |
| As67 | 3.45 | −0.02 2.85 1.95 | 0.06 |
| As62 | 3.45 | −0.02 −2.83 1.96 | 0.07 |
| As72 | 3.50 | −2.46 1.45 2.02 | 0.09 |
| As65 | 3.50 | −2.46 −1.46 2.01 | 0.10 |

VASP's levels round the last filled one were these, in eV.

```
 k-point     1 :       0.2300   -0.2300    0.2500
  band No.  band energies     occupation
    301       3.1511      2.00000
    302       3.3896      2.00000
    303       3.4241      2.00000
    304       3.4578      2.00000
    305       3.5460      2.00000
    306       3.8502      2.00000
    307       4.0180      0.00000
    308       6.0344      0.00000
    309       6.6420      0.00000
    310       6.6865      0.00000
    311       6.7593      0.00000
    312       6.8595      0.00000
```

The mean potential at the atoms differs from the perfect cell's so that +0.184 eV is added to each, and the perfect cell's highest filled level, 4.176 eV, is taken away. The shares are from VASP's projections on the atoms.

| Band | Level (eV) | Filling | Atoms spanned | Largest shares |
|---|---|---|---|---|
| 306 | −0.14 | 1.00 | 23.3 | Tl89 10%, Ag76 9%, Au83 7% |
| 307 | 0.03 | 0.00 | 29.4 | Tl86 7%, Ag75 6%, Ag74 6% |

The defect, or an ion beside it, has taken one or more electrons from the host, each of which leaves a hole. The orbital that holds the hole, or part of it, spans 29.4 atoms and lies near the valence band's edge, so the hole has gone to the band. From this start the defect doesn't localise that carrier, so this isn't counted as a charge state of its own. The carrier is taken as free, which leaves out any weaker binding.

##### Charge +3

VASP printed this energy after each step of the relaxation, in eV, and then these last iterations.

```
   1 F= -.13857288E+04 E0= -.13857288E+04  d E =-.168405E-09  mag=     0.9996
   1 F= -.13876681E+04 E0= -.13876681E+04  d E =-.138767E+04  mag=     1.0000
   2 F= -.13883604E+04 E0= -.13883604E+04  d E =-.138836E+04  mag=     0.9996
   3 F= -.13888857E+04 E0= -.13888857E+04  d E =-.138889E+04  mag=     1.0000
   4 F= -.13892292E+04 E0= -.13892292E+04  d E =-.138923E+04  mag=     0.9998
   5 F= -.13893235E+04 E0= -.13893235E+04  d E =-.138932E+04  mag=     0.9998
   6 F= -.13894377E+04 E0= -.13894377E+04  d E =-.138944E+04  mag=     0.9999
   7 F= -.13897088E+04 E0= -.13897088E+04  d E =-.138971E+04  mag=     0.9998
   8 F= -.13899736E+04 E0= -.13899736E+04  d E =-.138997E+04  mag=     0.9997
   9 F= -.13898187E+04 E0= -.13898187E+04  d E =-.138982E+04  mag=     0.9997
  10 F= -.13903629E+04 E0= -.13903629E+04  d E =-.139036E+04  mag=     0.9997
  11 F= -.13903950E+04 E0= -.13903950E+04  d E =-.139039E+04  mag=     0.9996
  12 F= -.13904708E+04 E0= -.13904708E+04  d E =-.139047E+04  mag=     0.9996
  13 F= -.13904653E+04 E0= -.13904653E+04  d E =-.139047E+04  mag=     0.9996
  14 F= -.13904991E+04 E0= -.13904991E+04  d E =-.139050E+04  mag=     0.9996
  15 F= -.13904970E+04 E0= -.13904970E+04  d E =-.139050E+04  mag=     0.9996
  16 F= -.13905047E+04 E0= -.13905047E+04  d E =-.139050E+04  mag=     0.9997
  17 F= -.13905029E+04 E0= -.13905029E+04  d E =-.139050E+04  mag=     0.9997
  18 F= -.13905066E+04 E0= -.13905066E+04  d E =-.139051E+04  mag=     0.9997
   1 F= -.13905057E+04 E0= -.13905057E+04  d E =-.186516E-04  mag=     0.9997

       N       E                     dE             d eps       ncg     rms          rms(c)
...
DAV:   2    -0.139053087775E+04    0.55724E-01   -0.33265E-01  1344   0.166E+00    0.953E-01
DAV:   3    -0.139051032303E+04    0.20555E-01   -0.55753E-02  1456   0.740E-01    0.511E-01
DAV:   4    -0.139050626155E+04    0.40615E-02   -0.50179E-02  1720   0.648E-01    0.295E-01
DAV:   5    -0.139050616234E+04    0.99212E-04   -0.11318E-02  1400   0.273E-01    0.205E-01
DAV:   6    -0.139050576838E+04    0.39396E-03   -0.59298E-03  1320   0.172E-01    0.805E-02
DAV:   7    -0.139050573435E+04    0.34034E-04   -0.44581E-04   792   0.699E-02
   1 F= -.13905057E+04 E0= -.13905057E+04  d E =-.186516E-04  mag=     0.9997

  free  energy   TOTEN  =     -1390.50573435 eV
  energy  without entropy=    -1390.50571570  energy(sigma->0) =    -1390.50572502
```

It started from the perfect crystal's positions, with the bonds round one or two ions bent to hold the extra charge, slightly shaken. In 20 steps F fell by 4.78 eV, E0 ended at −1390.5057 eV, and the largest force ended at 0.082 eV/Å. The cell's moment is 1.00 μB. The relaxation and the second sampling of k took 43 min of wall time on 16 CPU cores.

Its atoms are O 1 to 54, As 55 to 73, Ag 74 to 79, Au 80 to 85 and Tl 86 to 90. These are the relaxed atoms nearest to the defect, and any others that moved far or hold much spin, with the moments that VASP found in their spheres.

| Atom | From the defect (Å) | Offset x, y, z (Å) | Moved (Å) | Moment (μB) |
|---|---|---|---|---|
| As73 (the defect's) | 0.00 | 0.00 0.00 0.00 | 1.01 | 0.00 |
| O47 | 1.87 | 0.83 1.42 0.88 | 0.25 | 0.00 |
| O54 | 1.87 | 0.83 −1.42 0.89 | 0.24 | 0.00 |
| O52 | 1.87 | −1.64 0.00 0.90 | 0.22 | 0.00 |
| O23 | 3.21 | −1.54 −2.66 0.90 | 0.04 | 0.00 |
| O48 | 3.21 | −1.55 2.67 0.89 | 0.03 | 0.00 |
| O46 | 3.23 | 3.07 0.00 1.01 | 0.02 | 0.01 |
| Ag79 | 3.35 | 3.15 0.00 −1.14 | 0.04 | 0.03 |
| Au84 | 3.39 | −1.73 −2.67 −1.15 | 0.02 | 0.01 |
| Au81 | 3.40 | −1.73 2.69 −1.14 | 0.03 | 0.01 |
| As67 | 3.46 | −0.02 2.85 1.96 | 0.06 | 0.00 |
| As62 | 3.46 | −0.02 −2.84 1.97 | 0.07 | 0.00 |
| As65 | 3.50 | −2.47 −1.46 2.02 | 0.10 | 0.00 |
| As72 | 3.50 | −2.46 1.46 2.02 | 0.09 | 0.00 |

VASP's levels round the last filled one were these, in eV.

```
 spin component 1
 k-point     1 :       0.2300   -0.2300    0.2500
  band No.  band energies     occupation
    302       3.4096      1.00000
    303       3.4447      1.00000
    304       3.4827      1.00000
    305       3.5629      1.00000
    306       3.8655      1.00000
    307       4.0165      0.99983
    308       6.0268      0.00000
    309       6.6294      0.00000
    310       6.6559      0.00000
    311       6.7274      0.00000
    312       6.8351      0.00000
    313       7.0304      0.00000
 spin component 2
 k-point     1 :       0.2300   -0.2300    0.2500
  band No.  band energies     occupation
    301       3.2360      1.00000
    302       3.4692      1.00000
    303       3.5164      1.00000
    304       3.5507      1.00000
    305       3.6538      1.00000
    306       3.9217      1.00000
    307       4.1177      0.00017
    308       6.0491      0.00000
    309       6.6500      0.00000
    310       6.6644      0.00000
    311       6.7366      0.00000
    312       6.8467      0.00000
```

The mean potential at the atoms differs from the perfect cell's so that +0.164 eV is added to each, and the perfect cell's highest filled level, 4.176 eV, is taken away. The shares are from VASP's projections on the atoms.

| Spin | Band | Level (eV) | Filling | Atoms spanned | Largest shares |
|---|---|---|---|---|---|
| up | 307 | 0.00 | 1.00 | 29 | Tl86 6%, Ag74 6%, Ag75 6% |
| up | 308 | 2.01 | 0.00 | 56.6 | Au81 5%, Au80 4%, Au85 4% |
| down | 306 | −0.09 | 1.00 | 22.2 | Ag76 11%, Tl89 9%, Au83 8% |
| down | 307 | 0.11 | 0.00 | 26.8 | Ag75 7%, Tl86 7%, Ag74 7% |

The defect, or an ion beside it, has taken one or more electrons from the host, each of which leaves a hole. The orbital that holds the hole, or part of it, spans 26.8 atoms and lies near the valence band's edge, so the hole has gone to the band. From this start the defect doesn't localise that carrier, so this isn't counted as a charge state of its own. The carrier is taken as free, which leaves out any weaker binding.

##### Charge +2

VASP printed this energy after each step of the relaxation, in eV, and then these last iterations.

```
   1 F= -.13834145E+04 E0= -.13834145E+04  d E =-.159193E-14
   1 F= -.13839963E+04 E0= -.13839963E+04  d E =-.138400E+04
   2 F= -.13845451E+04 E0= -.13845451E+04  d E =-.138455E+04
   3 F= -.13849226E+04 E0= -.13849226E+04  d E =-.138492E+04
   4 F= -.13853104E+04 E0= -.13853104E+04  d E =-.138531E+04
   5 F= -.13853593E+04 E0= -.13853593E+04  d E =-.138536E+04
   6 F= -.13854033E+04 E0= -.13854033E+04  d E =-.138540E+04
   7 F= -.13855888E+04 E0= -.13855888E+04  d E =-.138559E+04
   8 F= -.13859670E+04 E0= -.13859670E+04  d E =-.138597E+04
   9 F= -.13857989E+04 E0= -.13857989E+04  d E =-.138580E+04
  10 F= -.13862934E+04 E0= -.13862934E+04  d E =-.138629E+04
  11 F= -.13863000E+04 E0= -.13863000E+04  d E =-.138630E+04
  12 F= -.13863526E+04 E0= -.13863526E+04  d E =-.138635E+04
  13 F= -.13863525E+04 E0= -.13863525E+04  d E =-.138635E+04
  14 F= -.13863774E+04 E0= -.13863774E+04  d E =-.138638E+04
  15 F= -.13863734E+04 E0= -.13863734E+04  d E =-.138637E+04
  16 F= -.13863821E+04 E0= -.13863821E+04  d E =-.138638E+04
  17 F= -.13863797E+04 E0= -.13863797E+04  d E =-.138638E+04
  18 F= -.13863829E+04 E0= -.13863829E+04  d E =-.138638E+04
   1 F= -.13863824E+04 E0= -.13863824E+04  d E =-.177948E-33

       N       E                     dE             d eps       ncg     rms          rms(c)
DAV:   1    -0.138643112075E+04   -0.13864E+04   -0.23788E+00   672   0.348E+00    0.108E+00
DAV:   2    -0.138639754027E+04    0.33580E-01   -0.17037E-01   656   0.102E+00    0.673E-01
DAV:   3    -0.138638336108E+04    0.14179E-01   -0.45265E-02   688   0.624E-01    0.315E-01
DAV:   4    -0.138638282309E+04    0.53799E-03   -0.21938E-02   728   0.359E-01    0.195E-01
DAV:   5    -0.138638244770E+04    0.37538E-03   -0.41682E-03   784   0.170E-01    0.946E-02
DAV:   6    -0.138638242535E+04    0.22356E-04   -0.11170E-03   648   0.857E-02
   1 F= -.13863824E+04 E0= -.13863824E+04  d E =-.177948E-33

  free  energy   TOTEN  =     -1386.38242535 eV
  energy  without entropy=    -1386.38242535  energy(sigma->0) =    -1386.38242535
```

It has 2 electrons more than the nominal charges would give. It started from the perfect crystal's positions, slightly shaken. In 20 steps F fell by 2.97 eV, E0 ended at −1386.3824 eV, and the largest force ended at 0.073 eV/Å. Its electrons are even in number, and this run had no unpaired spins. The relaxation and the second sampling of k took 14 min of wall time on 16 CPU cores.

Its atoms are O 1 to 54, As 55 to 73, Ag 74 to 79, Au 80 to 85 and Tl 86 to 90. These are the relaxed atoms nearest to the defect, and any others that moved far.

| Atom | From the defect (Å) | Offset x, y, z (Å) | Moved (Å) |
|---|---|---|---|
| As73 (the defect's) | 0.00 | 0.00 0.00 0.00 | 1.01 |
| O47 | 1.87 | 0.82 1.42 0.88 | 0.25 |
| O54 | 1.87 | 0.82 −1.42 0.89 | 0.23 |
| O52 | 1.87 | −1.64 0.01 0.90 | 0.23 |
| O23 | 3.22 | −1.56 −2.67 0.90 | 0.04 |
| O48 | 3.23 | −1.56 2.68 0.90 | 0.04 |
| O46 | 3.23 | 3.06 0.00 1.01 | 0.03 |
| Ag79 | 3.31 | 3.12 0.01 −1.13 | 0.06 |
| Au84 | 3.40 | −1.74 −2.68 −1.14 | 0.03 |
| Au81 | 3.41 | −1.74 2.71 −1.13 | 0.04 |
| As62 | 3.46 | −0.03 −2.84 1.98 | 0.07 |
| As67 | 3.46 | −0.02 2.85 1.97 | 0.06 |
| As65 | 3.51 | −2.48 −1.46 2.01 | 0.10 |
| O33 | 3.51 | −0.96 −1.64 2.95 | 0.02 |

VASP's levels round the last filled one were these, in eV.

```
 k-point     1 :       0.2300   -0.2300    0.2500
  band No.  band energies     occupation
    302       3.4988      2.00000
    303       3.5385      2.00000
    304       3.5883      2.00000
    305       3.6928      2.00000
    306       3.9414      2.00000
    307       4.1313      2.00000
    308       6.0414      0.00000
    309       6.6231      0.00000
    310       6.6389      0.00000
    311       6.7083      0.00000
    312       6.8234      0.00000
    313       7.0570      0.00000
```

The mean potential at the atoms differs from the perfect cell's so that +0.145 eV is added to each, and the perfect cell's highest filled level, 4.176 eV, is taken away. The shares are from VASP's projections on the atoms.

| Band | Level (eV) | Filling | Atoms spanned | Largest shares |
|---|---|---|---|---|
| 307 | 0.10 | 1.00 | 25.3 | Ag75 8%, Ag74 7%, Tl86 7% |
| 308 | 2.01 | 0.00 | 56.9 | Au81 5%, Au80 5%, Au85 4% |

VASP's potentials at the atoms were these, in eV.

```
       1 -74.8957       2 -75.4575       3 -74.4292       4 -74.8830       5 -75.2411
       6 -74.7127       7 -74.8867       8 -74.3870       9 -75.1363      10 -74.9172
      11 -74.4746      12 -75.1277      13 -75.1301      14 -74.4975      15 -74.5408
      16 -74.4945      17 -74.5232      18 -74.4774      19 -75.2134      20 -75.2176
      21 -74.5433      22 -75.1416      23 -75.6493      24 -74.4856      25 -74.9377
      26 -74.5411      27 -75.4777      28 -74.9842      29 -74.5621      30 -75.2257
      31 -74.3936      32 -75.1814      33 -74.9802      34 -74.5810      35 -74.7205
      36 -74.5560      37 -75.1828      38 -75.4921      39 -75.1565      40 -75.0728
      41 -75.1321      42 -74.7728      43 -75.4236      44 -74.9720      45 -75.5398
      46 -75.4754      47 -75.8006      48 -75.6548      49 -74.5132      50 -74.4452
      51 -74.3982      52 -75.7706      53 -74.7165      54 -75.8386      55 -56.4295
      56 -56.4911      57 -56.4615      58 -56.5613      59 -56.6068      60 -56.5215
      61 -56.6177      62 -57.0337      63 -56.6091      64 -56.5149      65 -56.9993
      66 -56.4901      67 -57.0003      68 -56.5282      69 -57.0773      70 -57.0684
      71 -56.4190      72 -57.0091      73 -56.6686      74 -78.1910      75 -78.1210
      76 -78.1385      77 -78.2680      78 -78.2101      79 -78.1520      80 -73.6491
      81 -73.7409      82 -73.6088      83 -73.5635      84 -73.6977      85 -73.6468
      86 -89.1722      87 -89.2867      88 -89.3070      89 -89.3837      90 -89.3512
```

The point-charge model gives +0.680 eV for the images. Beyond 4.79 Å the 51 far atoms' potentials differ from the model's by +0.131 V, with a scatter of 0.099 V. So E_corr = 0.680 − (+2)(0.131) = +0.418 eV.

E_defect − E_perfect = −1386.3824 − (−1416.6984) = 30.316 eV.

With the second sampling of k the same atoms gave this.

```
   1 F= -.13864572E+04 E0= -.13864572E+04  d E =-.278869E-17
```

There the difference is −1386.4572 − (−1416.7814) = 30.324 eV. The error bar is √(0.008² + 0.199² + 0.001²), which is rounded to 0.20 eV.

Against the pure elements, with E_F = 0, E_f = 30.316 + (0.418) + (−52.815) − (−14.596) + (+2)(3.884) = 0.28 ± 0.20 eV. It becomes 0.28 + (−2.20) − (−3.84) = 1.93 eV when O-rich and 0.28 + (−1.72) − (−1.46) = 0.02 eV when O-poor.

##### Charge +1

VASP printed this energy after each step of the relaxation, in eV, and then these last iterations.

```
   1 F= -.13776234E+04 E0= -.13776195E+04  d E =-.779860E-02  mag=     1.0000
   1 F= -.13792847E+04 E0= -.13792847E+04  d E =-.137928E+04  mag=     1.0000
   2 F= -.13794988E+04 E0= -.13794988E+04  d E =-.137950E+04  mag=     1.0000
   3 F= -.13801781E+04 E0= -.13801781E+04  d E =-.138018E+04  mag=     1.0000
   4 F= -.13807966E+04 E0= -.13807966E+04  d E =-.138080E+04  mag=     1.0000
   5 F= -.13809377E+04 E0= -.13809377E+04  d E =-.138094E+04  mag=     1.0000
   6 F= -.13804177E+04 E0= -.13804177E+04  d E =-.138042E+04  mag=     1.0000
   7 F= -.13810523E+04 E0= -.13810523E+04  d E =-.138105E+04  mag=     1.0000
   8 F= -.13807598E+04 E0= -.13807598E+04  d E =-.138076E+04  mag=     1.0000
   9 F= -.13811154E+04 E0= -.13811154E+04  d E =-.138112E+04  mag=     1.0000
  10 F= -.13811091E+04 E0= -.13811091E+04  d E =-.138111E+04  mag=     1.0000
  11 F= -.13811323E+04 E0= -.13811323E+04  d E =-.138113E+04  mag=     1.0000
  12 F= -.13811225E+04 E0= -.13811225E+04  d E =-.138112E+04  mag=     1.0000
  13 F= -.13811376E+04 E0= -.13811376E+04  d E =-.138114E+04  mag=     1.0000
  14 F= -.13811323E+04 E0= -.13811323E+04  d E =-.138113E+04  mag=     1.0000
  15 F= -.13811398E+04 E0= -.13811398E+04  d E =-.138114E+04  mag=     1.0000
  16 F= -.13811387E+04 E0= -.13811387E+04  d E =-.138114E+04  mag=     1.0000
  17 F= -.13811403E+04 E0= -.13811403E+04  d E =-.138114E+04  mag=     1.0000
   1 F= -.13811396E+04 E0= -.13811396E+04  d E =-.613091E-30  mag=     1.0000

       N       E                     dE             d eps       ncg     rms          rms(c)
...
DAV:   2    -0.138117177940E+04    0.43190E-01   -0.29407E-01  1328   0.139E+00    0.886E-01
DAV:   3    -0.138114487250E+04    0.26907E-01   -0.54393E-02  1632   0.837E-01    0.459E-01
DAV:   4    -0.138114007522E+04    0.47973E-02   -0.57144E-02  1488   0.740E-01    0.250E-01
DAV:   5    -0.138114003351E+04    0.41717E-04   -0.12812E-02  1376   0.268E-01    0.184E-01
DAV:   6    -0.138113964097E+04    0.39254E-03   -0.45548E-03  1312   0.158E-01    0.700E-02
DAV:   7    -0.138113957119E+04    0.69777E-04   -0.36154E-04   752   0.490E-02
   1 F= -.13811396E+04 E0= -.13811396E+04  d E =-.613091E-30  mag=     1.0000

  free  energy   TOTEN  =     -1381.13957119 eV
  energy  without entropy=    -1381.13957119  energy(sigma->0) =    -1381.13957119
```

It has 3 electrons more than the nominal charges would give. It started from the perfect crystal's positions, with the bonds round one or two ions bent to hold the extra charge, slightly shaken. In 19 steps F fell by 3.52 eV, E0 ended at −1381.1396 eV, and the largest force ended at 0.052 eV/Å. The cell's moment is 1.00 μB. The relaxation and the second sampling of k took 141 min of wall time on 16 CPU cores.

Its atoms are O 1 to 54, As 55 to 73, Ag 74 to 79, Au 80 to 85 and Tl 86 to 90. These are the relaxed atoms nearest to the defect, and any others that moved far or hold much spin, with the moments that VASP found in their spheres.

| Atom | From the defect (Å) | Offset x, y, z (Å) | Moved (Å) | Moment (μB) |
|---|---|---|---|---|
| As73 (the defect's) | 0.00 | 0.00 0.00 0.00 | 0.77 | 0.32 |
| O47 | 1.88 | 0.39 1.42 1.17 | 0.23 | 0.01 |
| O54 | 1.88 | 0.40 −1.42 1.16 | 0.21 | 0.01 |
| Ag79 | 2.66 | 2.53 0.01 −0.80 | 0.07 | 0.16 |
| O52 | 2.77 | −2.46 0.01 1.27 | 0.04 | 0.03 |
| O46 | 2.98 | 2.63 0.00 1.40 | 0.15 | 0.05 |
| As69 | 3.37 | 1.95 −1.42 2.35 | 0.09 | 0.00 |
| O8 | 3.37 | −0.03 1.64 −2.94 | 0.04 | 0.00 |
| As70 | 3.37 | 1.95 1.40 2.36 | 0.10 | 0.00 |
| O51 | 3.37 | −0.02 −1.66 −2.94 | 0.06 | 0.00 |
| O31 | 3.56 | −2.10 −0.01 −2.87 | 0.05 | 0.00 |
| O23 | 3.57 | −2.11 −2.61 1.20 | 0.03 | 0.00 |
| O43 | 3.57 | 1.29 0.00 3.33 | 0.04 | 0.00 |
| O48 | 3.58 | −2.11 2.63 1.21 | 0.03 | 0.00 |

These pairs are much closer than any of their kind in the perfect crystal: Ag–As at 2.66 Å.

VASP's levels round the last filled one were these, in eV.

```
 spin component 1
 k-point     1 :       0.2300   -0.2300    0.2500
  band No.  band energies     occupation
    303       3.4952      1.00000
    304       3.5407      1.00000
    305       3.6420      1.00000
    306       3.9017      1.00000
    307       4.0829      1.00000
    308       4.6929      1.00000
    309       6.0786      0.00000
    310       6.6282      0.00000
    311       6.6973      0.00000
    312       6.9077      0.00000
    313       7.0767      0.00000
    314       7.1424      0.00000
 spin component 2
 k-point     1 :       0.2300   -0.2300    0.2500
  band No.  band energies     occupation
    302       3.4467      1.00000
    303       3.5007      1.00000
    304       3.5469      1.00000
    305       3.6510      1.00000
    306       3.9125      1.00000
    307       4.1007      1.00000
    308       5.6086      0.00000
    309       6.1105      0.00000
    310       6.6565      0.00000
    311       6.7422      0.00000
    312       6.9413      0.00000
    313       7.1035      0.00000
```

The mean potential at the atoms differs from the perfect cell's so that +0.120 eV is added to each, and the perfect cell's highest filled level, 4.176 eV, is taken away. The shares are from VASP's projections on the atoms.

| Spin | Band | Level (eV) | Filling | Atoms spanned | Largest shares |
|---|---|---|---|---|---|
| up | 308 | 0.64 | 1.00 | 5.3 | As73 32%, Ag79 27%, O46 6% |
| up | 309 | 2.02 | 0.00 | 55.5 | Au81 5%, Au82 4%, Au83 4% |
| down | 307 | 0.04 | 1.00 | 25.2 | Ag74 9%, Ag75 7%, Tl87 7% |
| down | 308 | 1.55 | 0.00 | 5.2 | As73 35%, Ag79 25%, O46 6% |

VASP's potentials at the atoms were these, in eV.

```
       1 -74.9483       2 -75.2651       3 -74.4453       4 -74.9158       5 -75.2270
       6 -74.6184       7 -74.9344       8 -74.4715       9 -75.1934      10 -74.9357
      11 -74.4561      12 -75.1741      13 -74.6531      14 -74.4897      15 -74.5765
      16 -74.5391      17 -74.5741      18 -74.5478      19 -75.1922      20 -75.2460
      21 -74.5478      22 -75.1362      23 -75.4837      24 -74.5469      25 -74.9614
      26 -74.5972      27 -75.2662      28 -74.9727      29 -74.5830      30 -75.2389
      31 -74.4362      32 -75.0634      33 -74.8192      34 -74.5729      35 -74.6155
      36 -74.5039      37 -75.1828      38 -75.4305      39 -75.0593      40 -75.0840
      41 -75.2278      42 -74.7691      43 -75.2727      44 -74.8169      45 -75.4781
      46 -75.2726      47 -75.7349      48 -75.5113      49 -74.5405      50 -74.5009
      51 -74.4798      52 -74.6421      53 -74.7188      54 -75.7439      55 -56.4892
      56 -56.5291      57 -56.5358      58 -56.5238      59 -56.6259      60 -56.5601
      61 -56.6564      62 -56.9679      63 -56.5549      64 -56.5633      65 -56.6450
      66 -56.5474      67 -56.9596      68 -56.6073      69 -56.9596      70 -56.9607
      71 -56.4884      72 -56.6467      73 -55.7013      74 -78.2481      75 -78.1883
      76 -78.1983      77 -78.2872      78 -78.2964      79 -78.5047      80 -73.7139
      81 -73.7061      82 -73.6852      83 -73.6840      84 -73.6439      85 -73.6536
      86 -89.2982      87 -89.2909      88 -89.3408      89 -89.3678      90 -89.4675
```

The point-charge model gives +0.170 eV for the images. Beyond 4.79 Å the 52 far atoms' potentials differ from the model's by +0.097 V, with a scatter of 0.066 V. So E_corr = 0.170 − (+1)(0.097) = +0.073 eV.

E_defect − E_perfect = −1381.1396 − (−1416.6984) = 35.559 eV.

With the second sampling of k the same atoms gave this.

```
   1 F= -.13812179E+04 E0= -.13812179E+04  d E =-.399906E-12  mag=     0.9999
```

There the difference is −1381.2179 − (−1416.7814) = 35.563 eV. The error bar is √(0.005² + 0.066² + 0.002²), which is rounded to 0.07 eV.

Against the pure elements, with E_F = 0, E_f = 35.559 + (0.073) + (−52.815) − (−14.596) + (+1)(3.884) = 1.30 ± 0.07 eV. It becomes 1.30 + (−2.20) − (−3.84) = 2.94 eV when O-rich and 1.30 + (−1.72) − (−1.46) = 1.03 eV when O-poor.

##### Charge 0

VASP printed this energy after each step of the relaxation, in eV, and then these last iterations.

```
   1 F= -.13749908E+04 E0= -.13749908E+04  d E =-.579224E-15
   1 F= -.13753094E+04 E0= -.13753094E+04  d E =-.137531E+04
   2 F= -.13754228E+04 E0= -.13754228E+04  d E =-.137542E+04
   3 F= -.13755529E+04 E0= -.13755529E+04  d E =-.137555E+04
   4 F= -.13755856E+04 E0= -.13755856E+04  d E =-.137559E+04
   5 F= -.13756388E+04 E0= -.13756388E+04  d E =-.137564E+04
   6 F= -.13756530E+04 E0= -.13756530E+04  d E =-.137565E+04
   7 F= -.13756675E+04 E0= -.13756675E+04  d E =-.137567E+04
   8 F= -.13756678E+04 E0= -.13756678E+04  d E =-.137567E+04
   9 F= -.13756737E+04 E0= -.13756737E+04  d E =-.137567E+04
  10 F= -.13756741E+04 E0= -.13756741E+04  d E =-.137567E+04
  11 F= -.13756764E+04 E0= -.13756764E+04  d E =-.137568E+04
  12 F= -.13756762E+04 E0= -.13756762E+04  d E =-.137568E+04
  13 F= -.13756773E+04 E0= -.13756773E+04  d E =-.137568E+04
  14 F= -.13756765E+04 E0= -.13756765E+04  d E =-.137568E+04
  15 F= -.13756772E+04 E0= -.13756772E+04  d E =-.137568E+04
   1 F= -.13756767E+04 E0= -.13756767E+04  d E =-.697042E-14

       N       E                     dE             d eps       ncg     rms          rms(c)
...
DAV:   2    -0.137570403574E+04    0.54853E-01   -0.31063E-01   664   0.134E+00    0.982E-01
DAV:   3    -0.137567780959E+04    0.26226E-01   -0.73318E-02   768   0.860E-01    0.457E-01
DAV:   4    -0.137567735126E+04    0.45833E-03   -0.48387E-02   736   0.569E-01    0.278E-01
DAV:   5    -0.137567680431E+04    0.54695E-03   -0.81882E-03   792   0.236E-01    0.167E-01
DAV:   6    -0.137567672259E+04    0.81724E-04   -0.32669E-03   656   0.144E-01    0.739E-02
DAV:   7    -0.137567666467E+04    0.57922E-04   -0.29165E-04   360   0.474E-02
   1 F= -.13756767E+04 E0= -.13756767E+04  d E =-.697042E-14

  free  energy   TOTEN  =     -1375.67666467 eV
  energy  without entropy=    -1375.67666467  energy(sigma->0) =    -1375.67666467
```

It has 4 electrons more than the nominal charges would give. It started from PET-MAD's structure, slightly shaken. In 17 steps F fell by 0.69 eV, E0 ended at −1375.6767 eV, and the largest force ended at 0.055 eV/Å. Its electrons are even in number, and this run had no unpaired spins. The relaxation and the second sampling of k took 13 min of wall time on 16 CPU cores.

Its atoms are O 1 to 54, As 55 to 73, Ag 74 to 79, Au 80 to 85 and Tl 86 to 90. These are the relaxed atoms nearest to the defect, and any others that moved far.

| Atom | From the defect (Å) | Offset x, y, z (Å) | Moved (Å) |
|---|---|---|---|
| As73 (the defect's) | 0.00 | 0.00 0.00 0.00 | 0.74 |
| O47 | 1.95 | 0.38 1.43 1.26 | 0.21 |
| O54 | 1.95 | 0.39 −1.43 1.26 | 0.18 |
| Ag79 | 2.48 | 2.33 −0.02 −0.85 | 0.29 |
| O52 | 2.86 | −2.50 0.01 1.38 | 0.11 |
| O46 | 3.09 | 2.68 0.00 1.53 | 0.24 |
| O8 | 3.35 | −0.03 1.64 −2.92 | 0.03 |
| O51 | 3.35 | 0.00 −1.67 −2.91 | 0.07 |
| As70 | 3.40 | 1.94 1.39 2.41 | 0.11 |
| As69 | 3.41 | 1.95 −1.40 2.42 | 0.11 |
| O31 | 3.52 | −2.10 −0.02 −2.83 | 0.07 |
| Au81 | 3.55 | −2.28 2.62 −0.73 | 0.07 |
| Au84 | 3.57 | −2.29 −2.63 −0.77 | 0.03 |
| O23 | 3.58 | −2.11 −2.60 1.27 | 0.04 |

These pairs are much closer than any of their kind in the perfect crystal: Ag–As at 2.48 Å.

VASP's levels round the last filled one were these, in eV.

```
 k-point     1 :       0.2300   -0.2300    0.2500
  band No.  band energies     occupation
    303       3.4803      2.00000
    304       3.5279      2.00000
    305       3.6274      2.00000
    306       3.8984      2.00000
    307       4.0775      2.00000
    308       5.3682      2.00000
    309       6.1054      0.00000
    310       6.6686      0.00000
    311       6.7321      0.00000
    312       6.9111      0.00000
    313       7.0859      0.00000
    314       7.1343      0.00000
```

The mean potential at the atoms differs from the perfect cell's so that +0.115 eV is added to each, and the perfect cell's highest filled level, 4.176 eV, is taken away. The shares are from VASP's projections on the atoms.

| Band | Level (eV) | Filling | Atoms spanned | Largest shares |
|---|---|---|---|---|
| 308 | 1.31 | 1.00 | 4.4 | Ag79 34%, As73 32%, O46 6% |
| 309 | 2.04 | 0.00 | 55.5 | Au82 4%, Au83 4%, Au81 4% |

E_defect − E_perfect = −1375.6767 − (−1416.6984) = 41.022 eV.

With the second sampling of k the same atoms gave this.

```
   1 F= -.13757474E+04 E0= -.13757474E+04  d E =-.102547E-25
```

There the difference is −1375.7474 − (−1416.7814) = 41.034 eV. The error bar is √(0.012² + 0.002²), which is rounded to 0.01 eV.

Against the pure elements, with E_F = 0, E_f = 41.022 + (−52.815) − (−14.596) = 2.80 ± 0.01 eV. It becomes 2.80 + (−2.20) − (−3.84) = 4.44 eV when O-rich and 2.80 + (−1.72) − (−1.46) = 2.54 eV when O-poor.

##### Its transition levels

Its lowest states cross where E_F = (1.30 − (0.28))/1 = 1.01 eV, from +2 to +1 and E_F = (2.80 − (1.30))/1 = 1.51 eV, from +1 to 0.

#### The As-on-Ag antisite, on site Ag1

##### Charge +4

VASP printed this energy after each step of the relaxation, in eV, and then these last iterations.

```
   1 F= -.14256631E+04 E0= -.14256631E+04  d E =-.392729E-11
   1 F= -.14262863E+04 E0= -.14262863E+04  d E =-.142629E+04
   2 F= -.14263281E+04 E0= -.14263281E+04  d E =-.142633E+04
   3 F= -.14263584E+04 E0= -.14263584E+04  d E =-.142636E+04
   4 F= -.14263940E+04 E0= -.14263940E+04  d E =-.142639E+04
   5 F= -.14264361E+04 E0= -.14264361E+04  d E =-.142644E+04
   6 F= -.14264485E+04 E0= -.14264485E+04  d E =-.142645E+04
   7 F= -.14264610E+04 E0= -.14264610E+04  d E =-.142646E+04
   8 F= -.14264753E+04 E0= -.14264753E+04  d E =-.142648E+04
   9 F= -.14265041E+04 E0= -.14265041E+04  d E =-.142650E+04
  10 F= -.14265252E+04 E0= -.14265252E+04  d E =-.142653E+04
  11 F= -.14265336E+04 E0= -.14265336E+04  d E =-.142653E+04
  12 F= -.14265375E+04 E0= -.14265375E+04  d E =-.142654E+04
  13 F= -.14265414E+04 E0= -.14265414E+04  d E =-.142654E+04
  14 F= -.14265419E+04 E0= -.14265419E+04  d E =-.142654E+04
  15 F= -.14265431E+04 E0= -.14265431E+04  d E =-.142654E+04
  16 F= -.14265433E+04 E0= -.14265433E+04  d E =-.142654E+04
  17 F= -.14265438E+04 E0= -.14265438E+04  d E =-.142654E+04
  18 F= -.14265434E+04 E0= -.14265434E+04  d E =-.142654E+04
   1 F= -.14265438E+04 E0= -.14265438E+04  d E =-.673869E-10

       N       E                     dE             d eps       ncg     rms          rms(c)
DAV:   1    -0.142656868756E+04   -0.14266E+04   -0.12563E+00   656   0.251E+00    0.840E-01
DAV:   2    -0.142655112272E+04    0.17565E-01   -0.93586E-02   648   0.913E-01    0.565E-01
DAV:   3    -0.142654491966E+04    0.62031E-02   -0.20042E-02   656   0.454E-01    0.317E-01
DAV:   4    -0.142654402207E+04    0.89759E-03   -0.15489E-02   744   0.349E-01    0.211E-01
DAV:   5    -0.142654392983E+04    0.92243E-04   -0.37938E-03   664   0.177E-01    0.127E-01
DAV:   6    -0.142654382425E+04    0.10557E-03   -0.16431E-03   632   0.949E-02
   1 F= -.14265438E+04 E0= -.14265438E+04  d E =-.673869E-10

  free  energy   TOTEN  =     -1426.54382425 eV
  energy  without entropy=    -1426.54382425  energy(sigma->0) =    -1426.54382425
```

It started from the perfect crystal's positions, slightly shaken. In 20 steps F fell by 0.88 eV, E0 ended at −1426.5438 eV, and the largest force ended at 0.021 eV/Å. Its electrons are even in number, and this run had no unpaired spins. The relaxation and the second sampling of k took 15 min of wall time on 16 CPU cores.

Its atoms are O 1 to 54, As 55 to 73, Ag 74 to 78, Au 79 to 84 and Tl 85 to 90. These are the relaxed atoms nearest to the defect, and any others that moved far.

| Atom | From the defect (Å) | Offset x, y, z (Å) | Moved (Å) |
|---|---|---|---|
| As73 (the defect's) | 0.00 | 0.00 0.00 0.00 | 0.48 |
| O22 | 1.80 | 0.30 0.00 1.78 | 0.18 |
| O37 | 2.39 | 0.56 0.01 −2.33 | 0.04 |
| Au84 | 2.54 | −1.96 −1.62 −0.11 | 0.08 |
| Au83 | 2.55 | −1.96 1.63 −0.13 | 0.08 |
| O23 | 3.07 | −1.81 1.61 1.89 | 0.02 |
| O30 | 3.08 | −1.80 −1.61 1.91 | 0.03 |
| Tl90 | 3.32 | 3.30 0.00 −0.34 | 0.14 |
| O54 | 3.34 | 0.65 2.64 1.94 | 0.03 |
| O29 | 3.34 | 0.66 −2.63 1.96 | 0.03 |
| As62 | 3.36 | −0.27 1.50 2.99 | 0.07 |
| As61 | 3.38 | −0.28 −1.51 3.01 | 0.10 |
| O27 | 3.44 | −2.18 −1.60 −2.13 | 0.05 |
| O44 | 3.45 | 0.23 −2.58 −2.28 | 0.02 |

These pairs are much closer than any of their kind in the perfect crystal: As–Au at 2.54 Å and As–Au at 2.55 Å.

VASP's levels round the last filled one were these, in eV.

```
 k-point     1 :       0.2300   -0.2300    0.2500
  band No.  band energies     occupation
    302       3.2042      2.00000
    303       3.3654      2.00000
    304       3.4123      2.00000
    305       3.5000      2.00000
    306       3.5744      2.00000
    307       3.8670      2.00000
    308       4.0443      0.00000
    309       4.5710      0.00000
    310       5.0135      0.00000
    311       6.2162      0.00000
    312       6.7578      0.00000
    313       6.9264      0.00000
```

The mean potential at the atoms differs from the perfect cell's so that +0.066 eV is added to each, and the perfect cell's highest filled level, 4.176 eV, is taken away. The shares are from VASP's projections on the atoms.

| Band | Level (eV) | Filling | Atoms spanned | Largest shares |
|---|---|---|---|---|
| 307 | −0.24 | 1.00 | 27.7 | Tl85 10%, Tl89 7%, Au82 6% |
| 308 | −0.07 | 0.00 | 32.2 | Ag77 6%, Ag78 6%, Ag74 6% |
| 309 | 0.46 | 0.00 | 5.6 | As73 35%, Au83 17%, Au84 15% |
| 310 | 0.90 | 0.00 | 7.8 | As73 27%, Au84 16%, Au83 13% |

The defect, or an ion beside it, has taken one or more electrons from the host, each of which leaves a hole. The orbital that holds the hole, or part of it, spans 32.2 atoms and lies near the valence band's edge, so the hole has gone to the band. From this start the defect doesn't localise that carrier, so this isn't counted as a charge state of its own. The carrier is taken as free, which leaves out any weaker binding.

##### Charge +3

VASP printed this energy after each step of the relaxation, in eV, and then these last iterations.

```
   1 F= -.14211467E+04 E0= -.14211444E+04  d E =-.470907E-02  mag=     0.9678
   1 F= -.14217182E+04 E0= -.14217182E+04  d E =-.142172E+04  mag=     0.9992
   2 F= -.14221093E+04 E0= -.14221093E+04  d E =-.142211E+04  mag=     0.9995
   3 F= -.14221480E+04 E0= -.14221480E+04  d E =-.142215E+04  mag=     0.9996
   4 F= -.14223674E+04 E0= -.14223674E+04  d E =-.142237E+04  mag=     0.9995
   5 F= -.14223499E+04 E0= -.14223499E+04  d E =-.142235E+04  mag=     0.9991
   6 F= -.14224269E+04 E0= -.14224269E+04  d E =-.142243E+04  mag=     0.9996
   7 F= -.14223983E+04 E0= -.14223983E+04  d E =-.142240E+04  mag=     0.9994
   8 F= -.14224676E+04 E0= -.14224676E+04  d E =-.142247E+04  mag=     0.9994
   9 F= -.14224719E+04 E0= -.14224719E+04  d E =-.142247E+04  mag=     0.9995
  10 F= -.14224920E+04 E0= -.14224920E+04  d E =-.142249E+04  mag=     0.9994
  11 F= -.14224900E+04 E0= -.14224899E+04  d E =-.142249E+04  mag=     0.9995
  12 F= -.14225035E+04 E0= -.14225035E+04  d E =-.142250E+04  mag=     0.9995
  13 F= -.14224944E+04 E0= -.14224944E+04  d E =-.142249E+04  mag=     0.9993
  14 F= -.14225090E+04 E0= -.14225090E+04  d E =-.142251E+04  mag=     0.9995
  15 F= -.14225032E+04 E0= -.14225032E+04  d E =-.142250E+04  mag=     0.9994
  16 F= -.14225108E+04 E0= -.14225108E+04  d E =-.142251E+04  mag=     0.9994
  17 F= -.14225097E+04 E0= -.14225097E+04  d E =-.142251E+04  mag=     0.9993
  18 F= -.14225110E+04 E0= -.14225110E+04  d E =-.142251E+04  mag=     0.9994
   1 F= -.14225103E+04 E0= -.14225102E+04  d E =-.313591E-04  mag=     0.9994

       N       E                     dE             d eps       ncg     rms          rms(c)
...
DAV:   2    -0.142253274203E+04    0.56780E-01   -0.35254E-01  1344   0.183E+00    0.986E-01
DAV:   3    -0.142251524006E+04    0.17502E-01   -0.51711E-02  1392   0.775E-01    0.516E-01
DAV:   4    -0.142251047488E+04    0.47652E-02   -0.41205E-02  1640   0.591E-01    0.271E-01
DAV:   5    -0.142251056775E+04   -0.92875E-04   -0.10336E-02  1424   0.258E-01    0.180E-01
DAV:   6    -0.142251027295E+04    0.29480E-03   -0.33675E-03  1312   0.131E-01    0.778E-02
DAV:   7    -0.142251025696E+04    0.15986E-04   -0.32202E-04   736   0.586E-02
   1 F= -.14225103E+04 E0= -.14225102E+04  d E =-.313591E-04  mag=     0.9994

  free  energy   TOTEN  =     -1422.51025696 eV
  energy  without entropy=    -1422.51022560  energy(sigma->0) =    -1422.51024128
```

It started from the perfect crystal's positions, with the bonds round one or two ions bent to hold the extra charge, slightly shaken. In 20 steps F fell by 1.36 eV, E0 ended at −1422.5102 eV, and the largest force ended at 0.039 eV/Å. The cell's moment is 1.00 μB. The relaxation and the second sampling of k took 32 min of wall time on 16 CPU cores.

Its atoms are O 1 to 54, As 55 to 73, Ag 74 to 78, Au 79 to 84 and Tl 85 to 90. These are the relaxed atoms nearest to the defect, and any others that moved far or hold much spin, with the moments that VASP found in their spheres.

| Atom | From the defect (Å) | Offset x, y, z (Å) | Moved (Å) | Moment (μB) |
|---|---|---|---|---|
| As73 (the defect's) | 0.00 | 0.00 0.00 0.00 | 0.48 | 0.01 |
| O22 | 1.82 | 0.29 −0.01 1.79 | 0.19 | 0.00 |
| O37 | 2.36 | 0.56 0.01 −2.30 | 0.02 | 0.00 |
| Au83 | 2.55 | −1.96 1.62 −0.11 | 0.08 | 0.01 |
| Au84 | 2.55 | −1.96 −1.63 −0.10 | 0.08 | 0.00 |
| O23 | 3.08 | −1.80 1.60 1.91 | 0.02 | 0.00 |
| O30 | 3.09 | −1.81 −1.61 1.92 | 0.03 | 0.00 |
| Tl90 | 3.34 | 3.33 0.00 −0.29 | 0.12 | 0.04 |
| O54 | 3.34 | 0.66 2.63 1.96 | 0.02 | 0.01 |
| O29 | 3.36 | 0.66 −2.63 1.97 | 0.03 | 0.00 |
| As62 | 3.36 | −0.26 1.50 3.00 | 0.07 | 0.00 |
| As61 | 3.39 | −0.28 −1.51 3.02 | 0.09 | 0.00 |
| O27 | 3.44 | −2.18 −1.60 −2.12 | 0.04 | 0.00 |
| O44 | 3.44 | 0.23 −2.58 −2.26 | 0.02 | 0.00 |

These pairs are much closer than any of their kind in the perfect crystal: As–Au at 2.55 Å and As–Au at 2.55 Å.

VASP's levels round the last filled one were these, in eV.

```
 spin component 1
 k-point     1 :       0.2300   -0.2300    0.2500
  band No.  band energies     occupation
    303       3.3714      1.00000
    304       3.4274      1.00000
    305       3.5047      1.00000
    306       3.5864      1.00000
    307       3.8666      1.00000
    308       4.0227      0.99970
    309       4.5556      0.00000
    310       5.0029      0.00000
    311       6.2113      0.00000
    312       6.7458      0.00000
    313       6.9197      0.00000
    314       7.0348      0.00000
 spin component 2
 k-point     1 :       0.2300   -0.2300    0.2500
  band No.  band energies     occupation
    302       3.2821      1.00000
    303       3.4264      1.00000
    304       3.4835      1.00000
    305       3.5827      1.00000
    306       3.6733      1.00000
    307       3.9311      1.00000
    308       4.1198      0.00030
    309       4.5565      0.00000
    310       5.0220      0.00000
    311       6.2327      0.00000
    312       6.7669      0.00000
    313       6.9351      0.00000
```

The mean potential at the atoms differs from the perfect cell's so that +0.046 eV is added to each, and the perfect cell's highest filled level, 4.176 eV, is taken away. The shares are from VASP's projections on the atoms.

| Spin | Band | Level (eV) | Filling | Atoms spanned | Largest shares |
|---|---|---|---|---|---|
| up | 308 | −0.11 | 1.00 | 31.8 | Ag78 7%, Ag77 6%, Ag74 6% |
| up | 309 | 0.43 | 0.00 | 5.8 | As73 34%, Au83 17%, Au84 16% |
| up | 310 | 0.87 | 0.00 | 7.9 | As73 27%, Au84 15%, Au83 14% |
| down | 307 | −0.20 | 1.00 | 26.9 | Tl85 10%, Tl89 6%, Au82 6% |
| down | 308 | −0.01 | 0.00 | 29.5 | Ag78 8%, Ag77 8%, Ag74 6% |
| down | 309 | 0.43 | 0.00 | 5.8 | As73 34%, Au83 17%, Au84 15% |
| down | 310 | 0.89 | 0.00 | 8.1 | As73 27%, Au84 15%, Au83 13% |

The defect, or an ion beside it, has taken one or more electrons from the host, each of which leaves a hole. The orbital that holds the hole, or part of it, spans 29.5 atoms and lies near the valence band's edge, so the hole has gone to the band. From this start the defect doesn't localise that carrier, so this isn't counted as a charge state of its own. The carrier is taken as free, which leaves out any weaker binding.

##### Charge +2

VASP printed this energy after each step of the relaxation, in eV, and then these last iterations.

```
   1 F= -.14176072E+04 E0= -.14176046E+04  d E =-.520687E-02
   1 F= -.14181737E+04 E0= -.14181737E+04  d E =-.141817E+04
   2 F= -.14182122E+04 E0= -.14182122E+04  d E =-.141821E+04
   3 F= -.14182345E+04 E0= -.14182345E+04  d E =-.141823E+04
   4 F= -.14182820E+04 E0= -.14182820E+04  d E =-.141828E+04
   5 F= -.14183164E+04 E0= -.14183164E+04  d E =-.141832E+04
   6 F= -.14183276E+04 E0= -.14183276E+04  d E =-.141833E+04
   7 F= -.14183346E+04 E0= -.14183346E+04  d E =-.141833E+04
   8 F= -.14183392E+04 E0= -.14183392E+04  d E =-.141834E+04
   9 F= -.14183487E+04 E0= -.14183487E+04  d E =-.141835E+04
  10 F= -.14183565E+04 E0= -.14183565E+04  d E =-.141836E+04
  11 F= -.14183681E+04 E0= -.14183681E+04  d E =-.141837E+04
  12 F= -.14183795E+04 E0= -.14183795E+04  d E =-.141838E+04
  13 F= -.14183833E+04 E0= -.14183833E+04  d E =-.141838E+04
  14 F= -.14183886E+04 E0= -.14183886E+04  d E =-.141839E+04
  15 F= -.14183892E+04 E0= -.14183892E+04  d E =-.141839E+04
  16 F= -.14183924E+04 E0= -.14183924E+04  d E =-.141839E+04
  17 F= -.14183922E+04 E0= -.14183922E+04  d E =-.141839E+04
  18 F= -.14183933E+04 E0= -.14183933E+04  d E =-.141839E+04
   1 F= -.14183928E+04 E0= -.14183928E+04  d E =-.911566E-20

       N       E                     dE             d eps       ncg     rms          rms(c)
...
DAV:   2    -0.141841704036E+04    0.38122E-01   -0.24302E-01   672   0.134E+00    0.876E-01
DAV:   3    -0.141839575193E+04    0.21288E-01   -0.44131E-02   728   0.690E-01    0.442E-01
DAV:   4    -0.141839322552E+04    0.25264E-02   -0.46238E-02   784   0.586E-01    0.242E-01
DAV:   5    -0.141839302055E+04    0.20497E-03   -0.89888E-03   720   0.232E-01    0.181E-01
DAV:   6    -0.141839284861E+04    0.17195E-03   -0.43757E-03   672   0.157E-01    0.699E-02
DAV:   7    -0.141839279942E+04    0.49184E-04   -0.46568E-04   368   0.569E-02
   1 F= -.14183928E+04 E0= -.14183928E+04  d E =-.911566E-20

  free  energy   TOTEN  =     -1418.39279942 eV
  energy  without entropy=    -1418.39279942  energy(sigma->0) =    -1418.39279942
```

It has 2 electrons more than the nominal charges would give. It started from the perfect crystal's positions, slightly shaken. In 20 steps F fell by 0.79 eV, E0 ended at −1418.3928 eV, and the largest force ended at 0.042 eV/Å. Its electrons are even in number, and this run had no unpaired spins. The relaxation and the second sampling of k took 26 min of wall time on 16 CPU cores.

Its atoms are O 1 to 54, As 55 to 73, Ag 74 to 78, Au 79 to 84 and Tl 85 to 90. These are the relaxed atoms nearest to the defect, and any others that moved far.

| Atom | From the defect (Å) | Offset x, y, z (Å) | Moved (Å) |
|---|---|---|---|
| As73 (the defect's) | 0.00 | 0.00 0.00 0.00 | 0.47 |
| O22 | 1.83 | 0.28 −0.02 1.81 | 0.19 |
| O37 | 2.34 | 0.55 0.00 −2.27 | 0.02 |
| Au83 | 2.55 | −1.97 1.62 −0.10 | 0.07 |
| Au84 | 2.56 | −1.97 −1.63 −0.09 | 0.08 |
| O23 | 3.08 | −1.81 1.60 1.92 | 0.02 |
| O30 | 3.10 | −1.81 −1.62 1.93 | 0.03 |
| O54 | 3.34 | 0.66 2.61 1.97 | 0.01 |
| Tl90 | 3.35 | 3.34 0.00 −0.27 | 0.10 |
| O29 | 3.36 | 0.65 −2.64 1.98 | 0.03 |
| As62 | 3.37 | −0.26 1.49 3.01 | 0.06 |
| As61 | 3.39 | −0.29 −1.51 3.02 | 0.09 |
| O44 | 3.43 | 0.22 −2.58 −2.25 | 0.02 |
| O27 | 3.44 | −2.19 −1.60 −2.11 | 0.04 |

These pairs are much closer than any of their kind in the perfect crystal: As–Au at 2.55 Å and As–Au at 2.56 Å.

VASP's levels round the last filled one were these, in eV.

```
 k-point     1 :       0.2300   -0.2300    0.2500
  band No.  band energies     occupation
    303       3.4403      2.00000
    304       3.4908      2.00000
    305       3.6190      2.00000
    306       3.7036      2.00000
    307       3.9407      2.00000
    308       4.1190      2.00000
    309       4.5358      0.00000
    310       5.0056      0.00000
    311       6.2298      0.00000
    312       6.7602      0.00000
    313       6.9277      0.00000
    314       7.0275      0.00000
```

The mean potential at the atoms differs from the perfect cell's so that +0.028 eV is added to each, and the perfect cell's highest filled level, 4.176 eV, is taken away. The shares are from VASP's projections on the atoms.

| Band | Level (eV) | Filling | Atoms spanned | Largest shares |
|---|---|---|---|---|
| 308 | −0.03 | 1.00 | 26.4 | Ag78 10%, Ag77 9%, Ag74 6% |
| 309 | 0.39 | 0.00 | 6 | As73 34%, Au83 16%, Au84 15% |
| 310 | 0.86 | 0.00 | 8.3 | As73 27%, Au84 14%, Au83 13% |

VASP's potentials at the atoms were these, in eV.

```
       1 -74.8444       2 -75.1980       3 -74.4278       4 -74.7850       5 -75.0791
       6 -74.5790       7 -74.8630       8 -74.4269       9 -75.1750      10 -74.9110
      11 -74.4015      12 -75.0729      13 -74.5294      14 -74.4417      15 -74.4025
      16 -74.4504      17 -74.5448      18 -74.3864      19 -75.3399      20 -75.3375
      21 -74.7205      22 -75.8669      23 -75.5492      24 -74.6129      25 -75.0221
      26 -74.8040      27 -75.3125      28 -74.9575      29 -74.6892      30 -75.5181
      31 -74.4167      32 -74.6979      33 -74.8330      34 -74.4186      35 -74.5820
      36 -74.4610      37 -74.7067      38 -75.0742      39 -74.3788      40 -74.8110
      41 -75.0919      42 -74.4038      43 -74.8136      44 -74.4824      45 -75.1145
      46 -74.8566      47 -74.3733      48 -75.1106      49 -74.4624      50 -74.3960
      51 -74.4715      52 -74.4826      53 -74.4690      54 -74.6062      55 -56.3899
      56 -56.4047      57 -56.4330      58 -56.4525      59 -56.3667      60 -56.3886
      61 -56.8589      62 -56.8438      63 -56.5361      64 -56.6225      65 -56.5705
      66 -56.5254      67 -56.3918      68 -56.3923      69 -56.4838      70 -56.3799
      71 -56.4531      72 -56.4728      73 -56.5886      74 -78.1427      75 -78.4556
      76 -78.2063      77 -78.1341      78 -78.1168      79 -73.5482      80 -73.6507
      81 -73.6637      82 -73.5735      83 -75.1608      84 -75.1398      85 -89.1624
      86 -89.4547      87 -89.3221      88 -89.5623      89 -89.2583      90 -89.3059
```

The point-charge model gives +0.680 eV for the images. Beyond 4.79 Å the 55 far atoms' potentials differ from the model's by +0.062 V, with a scatter of 0.085 V. So E_corr = 0.680 − (+2)(0.062) = +0.555 eV.

E_defect − E_perfect = −1418.3928 − (−1416.6984) = −1.694 eV.

With the second sampling of k the same atoms gave this.

```
   1 F= -.14184736E+04 E0= -.14184736E+04  d E =-.114984E-13
```

There the difference is −1418.4736 − (−1416.7814) = −1.692 eV. The error bar is √(0.002² + 0.171² + 0.001²), which is rounded to 0.17 eV.

Against the pure elements, with E_F = 0, E_f = −1.694 + (0.555) + (−21.035) − (−14.596) + (+2)(3.884) = 0.19 ± 0.17 eV. It becomes 0.19 + (−0.45) − (−3.84) = 3.58 eV when O-rich and 0.19 + (−0.21) − (−1.46) = 1.44 eV when O-poor.

##### Charge +1

VASP printed this energy after each step of the relaxation, in eV, and then these last iterations.

```
   1 F= -.14130559E+04 E0= -.14130559E+04  d E =-.936229E-26  mag=     1.0000
   1 F= -.14134165E+04 E0= -.14134165E+04  d E =-.141342E+04  mag=     1.0000
   2 F= -.14137352E+04 E0= -.14137352E+04  d E =-.141374E+04  mag=     1.0000
   3 F= -.14137322E+04 E0= -.14137322E+04  d E =-.141373E+04  mag=     1.0000
   4 F= -.14139384E+04 E0= -.14139384E+04  d E =-.141394E+04  mag=     1.0000
   5 F= -.14139367E+04 E0= -.14139367E+04  d E =-.141394E+04  mag=     1.0000
   6 F= -.14139885E+04 E0= -.14139885E+04  d E =-.141399E+04  mag=     1.0000
   7 F= -.14139854E+04 E0= -.14139854E+04  d E =-.141399E+04  mag=     1.0000
   8 F= -.14140094E+04 E0= -.14140094E+04  d E =-.141401E+04  mag=     1.0000
   9 F= -.14140063E+04 E0= -.14140063E+04  d E =-.141401E+04  mag=     1.0000
  10 F= -.14140157E+04 E0= -.14140157E+04  d E =-.141402E+04  mag=     1.0000
  11 F= -.14140147E+04 E0= -.14140147E+04  d E =-.141401E+04  mag=     1.0000
  12 F= -.14140196E+04 E0= -.14140196E+04  d E =-.141402E+04  mag=     1.0000
  13 F= -.14140196E+04 E0= -.14140196E+04  d E =-.141402E+04  mag=     1.0000
  14 F= -.14140217E+04 E0= -.14140217E+04  d E =-.141402E+04  mag=     1.0000
  15 F= -.14140213E+04 E0= -.14140213E+04  d E =-.141402E+04  mag=     1.0000
  16 F= -.14140222E+04 E0= -.14140222E+04  d E =-.141402E+04  mag=     1.0000
   1 F= -.14140215E+04 E0= -.14140215E+04  d E =-.449469E-13  mag=     1.0000

       N       E                     dE             d eps       ncg     rms          rms(c)
...
DAV:   2    -0.141404126572E+04    0.42205E-01   -0.23483E-01  1344   0.144E+00    0.834E-01
DAV:   3    -0.141402469535E+04    0.16570E-01   -0.41961E-02  1384   0.637E-01    0.447E-01
DAV:   4    -0.141402180635E+04    0.28890E-02   -0.34707E-02  1600   0.527E-01    0.229E-01
DAV:   5    -0.141402171553E+04    0.90822E-04   -0.77888E-03  1536   0.214E-01    0.149E-01
DAV:   6    -0.141402156213E+04    0.15340E-03   -0.25091E-03  1344   0.119E-01    0.625E-02
DAV:   7    -0.141402154336E+04    0.18772E-04   -0.19733E-04   720   0.388E-02
   1 F= -.14140215E+04 E0= -.14140215E+04  d E =-.449469E-13  mag=     1.0000

  free  energy   TOTEN  =     -1414.02154336 eV
  energy  without entropy=    -1414.02154336  energy(sigma->0) =    -1414.02154336
```

It has 3 electrons more than the nominal charges would give. It started from the perfect crystal's positions, with the bonds round one or two ions bent to hold the extra charge, slightly shaken. In 18 steps F fell by 0.97 eV, E0 ended at −1414.0215 eV, and the largest force ended at 0.044 eV/Å. The cell's moment is 1.00 μB. The relaxation and the second sampling of k took 16 min of wall time on 16 CPU cores.

Its atoms are O 1 to 54, As 55 to 73, Ag 74 to 78, Au 79 to 84 and Tl 85 to 90. These are the relaxed atoms nearest to the defect, and any others that moved far or hold much spin, with the moments that VASP found in their spheres.

| Atom | From the defect (Å) | Offset x, y, z (Å) | Moved (Å) | Moment (μB) |
|---|---|---|---|---|
| As73 (the defect's) | 0.00 | 0.00 0.00 0.00 | 0.23 | 0.35 |
| O22 | 1.91 | 0.06 0.00 1.91 | 0.07 | 0.00 |
| O37 | 2.29 | 0.28 0.01 −2.27 | 0.02 | 0.00 |
| Au84 | 2.69 | −2.19 −1.55 −0.10 | 0.09 | 0.07 |
| Au83 | 2.69 | −2.19 1.56 −0.11 | 0.09 | 0.08 |
| Tl90 | 3.08 | 3.07 0.01 −0.27 | 0.09 | −0.01 |
| O23 | 3.24 | −2.07 1.59 1.93 | 0.03 | 0.02 |
| O30 | 3.25 | −2.07 −1.59 1.94 | 0.03 | 0.02 |
| O54 | 3.32 | 0.39 2.63 1.98 | 0.02 | 0.01 |
| O29 | 3.33 | 0.39 −2.63 2.00 | 0.04 | 0.01 |
| As62 | 3.40 | −0.53 1.47 3.02 | 0.04 | 0.01 |
| As61 | 3.41 | −0.54 −1.47 3.03 | 0.06 | 0.01 |
| O44 | 3.44 | −0.04 −2.59 −2.27 | 0.01 | 0.01 |
| O51 | 3.48 | −0.04 2.62 −2.29 | 0.03 | 0.01 |

These pairs are much closer than any of their kind in the perfect crystal: As–Au at 2.69 Å, As–Au at 2.69 Å and As–Tl at 3.08 Å.

VASP's levels round the last filled one were these, in eV.

```
 spin component 1
 k-point     1 :       0.2300   -0.2300    0.2500
  band No.  band energies     occupation
    304       3.5027      1.00000
    305       3.5919      1.00000
    306       3.6693      1.00000
    307       3.9008      1.00000
    308       4.0989      1.00000
    309       4.3017      1.00000
    310       5.0227      0.00000
    311       6.2358      0.00000
    312       6.7673      0.00000
    313       6.9499      0.00000
    314       7.1042      0.00000
    315       7.2006      0.00000
 spin component 2
 k-point     1 :       0.2300   -0.2300    0.2500
  band No.  band energies     occupation
    303       3.4027      1.00000
    304       3.5184      1.00000
    305       3.5946      1.00000
    306       3.6773      1.00000
    307       3.9429      1.00000
    308       4.1054      1.00000
    309       5.1721      0.00000
    310       5.3865      0.00000
    311       6.2533      0.00000
    312       6.7898      0.00000
    313       6.9701      0.00000
    314       7.1423      0.00000
```

The mean potential at the atoms differs from the perfect cell's so that +0.022 eV is added to each, and the perfect cell's highest filled level, 4.176 eV, is taken away. The shares are from VASP's projections on the atoms.

| Spin | Band | Level (eV) | Filling | Atoms spanned | Largest shares |
|---|---|---|---|---|---|
| up | 309 | 0.15 | 1.00 | 6.2 | As73 33%, Au83 15%, Au84 14% |
| up | 310 | 0.87 | 0.00 | 8.2 | As73 26%, Au84 14%, Au83 13% |
| down | 308 | −0.05 | 1.00 | 28.4 | Ag77 9%, Ag78 7%, Ag74 6% |
| down | 309 | 1.02 | 0.00 | 7.9 | As73 27%, Au84 15%, Au83 14% |
| down | 310 | 1.23 | 0.00 | 4.2 | As73 45%, Au83 14%, Au84 13% |

VASP's potentials at the atoms were these, in eV.

```
       1 -74.8856       2 -75.1896       3 -74.4460       4 -74.8700       5 -75.1384
       6 -74.5710       7 -74.9115       8 -74.4956       9 -75.2140      10 -74.9487
      11 -74.4346      12 -75.1379      13 -74.4994      14 -74.4599      15 -74.4914
      16 -74.4907      17 -74.5617      18 -74.4421      19 -75.1801      20 -75.2487
      21 -74.6204      22 -75.6161      23 -75.3349      24 -74.5859      25 -74.9995
      26 -74.6948      27 -75.2223      28 -74.9543      29 -74.5826      30 -75.3323
      31 -74.4527      32 -74.5972      33 -74.6987      34 -74.4914      35 -74.5677
      36 -74.4748      37 -74.7770      38 -75.1534      39 -74.4454      40 -74.8820
      41 -75.1570      42 -74.4802      43 -74.8700      44 -74.4940      45 -75.1661
      46 -74.8913      47 -74.4207      48 -75.1483      49 -74.5014      50 -74.4585
      51 -74.4977      52 -74.4864      53 -74.5244      54 -74.5353      55 -56.4696
      56 -56.4775      57 -56.5028      58 -56.5015      59 -56.4650      60 -56.4672
      61 -56.7248      62 -56.7095      63 -56.5397      64 -56.5833      65 -56.5524
      66 -56.5519      67 -56.4712      68 -56.4784      69 -56.5139      70 -56.4671
      71 -56.4878      72 -56.4885      73 -55.6095      74 -78.1825      75 -78.3668
      76 -78.2213      77 -78.1910      78 -78.1814      79 -73.6499      80 -73.6764
      81 -73.6868      82 -73.6541      83 -74.3950      84 -74.4174      85 -89.2262
      86 -89.3710      87 -89.3358      88 -89.4208      89 -89.3071      90 -89.5787
```

The point-charge model gives +0.170 eV for the images. Beyond 4.79 Å the 55 far atoms' potentials differ from the model's by +0.036 V, with a scatter of 0.045 V. So E_corr = 0.170 − (+1)(0.036) = +0.134 eV.

E_defect − E_perfect = −1414.0215 − (−1416.6984) = 2.677 eV.

With the second sampling of k the same atoms gave this.

```
   1 F= -.14141109E+04 E0= -.14141109E+04  d E =-.246792E-24  mag=     0.9998
```

There the difference is −1414.1109 − (−1416.7814) = 2.670 eV. The error bar is √(0.006² + 0.045² + 0.001²), which is rounded to 0.05 eV.

Against the pure elements, with E_F = 0, E_f = 2.677 + (0.134) + (−21.035) − (−14.596) + (+1)(3.884) = 0.26 ± 0.05 eV. It becomes 0.26 + (−0.45) − (−3.84) = 3.65 eV when O-rich and 0.26 + (−0.21) − (−1.46) = 1.50 eV when O-poor.

##### Charge 0

VASP printed this energy after each step of the relaxation, in eV, and then these last iterations.

```
   1 F= -.14085049E+04 E0= -.14085049E+04  d E =-.949815E-04
   1 F= -.14083820E+04 E0= -.14083820E+04  d E =-.140838E+04
   2 F= -.14086766E+04 E0= -.14086765E+04  d E =-.140868E+04
   3 F= -.14086186E+04 E0= -.14086186E+04  d E =-.140862E+04
   4 F= -.14087185E+04 E0= -.14087185E+04  d E =-.140872E+04
   5 F= -.14087068E+04 E0= -.14087068E+04  d E =-.140871E+04
   6 F= -.14087244E+04 E0= -.14087244E+04  d E =-.140872E+04
   7 F= -.14087208E+04 E0= -.14087208E+04  d E =-.140872E+04
   8 F= -.14087263E+04 E0= -.14087263E+04  d E =-.140873E+04
   9 F= -.14087252E+04 E0= -.14087252E+04  d E =-.140873E+04
  10 F= -.14087267E+04 E0= -.14087267E+04  d E =-.140873E+04
   1 F= -.14087264E+04 E0= -.14087264E+04  d E =-.715712E-05

       N       E                     dE             d eps       ncg     rms          rms(c)
DAV:   1    -0.140875519042E+04   -0.14088E+04   -0.19740E+00   656   0.303E+00    0.968E-01
DAV:   2    -0.140873502492E+04    0.20165E-01   -0.11593E-01   652   0.793E-01    0.748E-01
DAV:   3    -0.140873002907E+04    0.49958E-02   -0.42464E-02   680   0.437E-01    0.101E+00
DAV:   4    -0.140872658257E+04    0.34465E-02   -0.37833E-02   696   0.394E-01    0.378E-01
DAV:   5    -0.140872642969E+04    0.15288E-03   -0.54710E-03   688   0.179E-01    0.127E-01
DAV:   6    -0.140872642262E+04    0.70635E-05   -0.14793E-03   648   0.897E-02
   1 F= -.14087264E+04 E0= -.14087264E+04  d E =-.715712E-05

  free  energy   TOTEN  =     -1408.72642262 eV
  energy  without entropy=    -1408.72641547  energy(sigma->0) =    -1408.72641904
```

It has 4 electrons more than the nominal charges would give. It started from PET-MAD's structure, slightly shaken. In 12 steps F fell by 0.22 eV, E0 ended at −1408.7264 eV, and the largest force ended at 0.033 eV/Å. Its electrons are even in number, and this run had no unpaired spins. The relaxation and the second sampling of k took 16 min of wall time on 16 CPU cores.

Its atoms are O 1 to 54, As 55 to 73, Ag 74 to 78, Au 79 to 84 and Tl 85 to 90. These are the relaxed atoms nearest to the defect, and any others that moved far.

| Atom | From the defect (Å) | Offset x, y, z (Å) | Moved (Å) |
|---|---|---|---|
| As73 (the defect's) | 0.00 | 0.00 0.00 0.00 | 0.19 |
| O22 | 1.99 | 0.03 0.00 1.99 | 0.02 |
| O37 | 2.28 | 0.24 0.01 −2.27 | 0.04 |
| Au83 | 2.67 | −2.16 1.55 −0.10 | 0.15 |
| Au84 | 2.67 | −2.18 −1.55 −0.09 | 0.13 |
| Tl90 | 2.95 | 2.95 0.02 −0.19 | 0.19 |
| O23 | 3.30 | −2.11 1.59 1.98 | 0.04 |
| O30 | 3.30 | −2.11 −1.59 1.98 | 0.04 |
| O54 | 3.36 | 0.34 2.65 2.04 | 0.06 |
| O29 | 3.37 | 0.35 −2.65 2.05 | 0.07 |
| As62 | 3.43 | −0.56 1.46 3.05 | 0.04 |
| As61 | 3.43 | −0.56 −1.46 3.05 | 0.05 |
| O44 | 3.46 | −0.07 −2.61 −2.28 | 0.04 |
| O51 | 3.50 | −0.08 2.64 −2.30 | 0.07 |

These pairs are much closer than any of their kind in the perfect crystal: As–Au at 2.67 Å, As–Au at 2.67 Å and As–Tl at 2.95 Å.

VASP's levels round the last filled one were these, in eV.

```
 k-point     1 :       0.2300   -0.2300    0.2500
  band No.  band energies     occupation
    304       3.5136      2.00000
    305       3.5722      2.00000
    306       3.6463      2.00000
    307       3.9149      2.00000
    308       4.0876      2.00000
    309       5.2637      1.99994
    310       5.3772      0.00006
    311       6.2484      0.00000
    312       6.7753      0.00000
    313       6.9529      0.00000
    314       7.1003      0.00000
    315       7.2019      0.00000
```

The mean potential at the atoms differs from the perfect cell's so that +0.030 eV is added to each, and the perfect cell's highest filled level, 4.176 eV, is taken away. The shares are from VASP's projections on the atoms.

| Band | Level (eV) | Filling | Atoms spanned | Largest shares |
|---|---|---|---|---|
| 309 | 1.12 | 1.00 | 4.5 | As73 42%, Au83 15%, Au84 14% |
| 310 | 1.23 | 0.00 | 8 | As73 26%, Au84 15%, Au83 15% |

E_defect − E_perfect = −1408.7264 − (−1416.6984) = 7.972 eV.

With the second sampling of k the same atoms gave this.

```
   1 F= -.14088016E+04 E0= -.14088016E+04  d E =-.367201E-04
```

There the difference is −1408.8016 − (−1416.7814) = 7.980 eV. The error bar is √(0.008² + 0.001²), which is rounded to 0.01 eV.

Against the pure elements, with E_F = 0, E_f = 7.972 + (−21.035) − (−14.596) = 1.53 ± 0.01 eV. It becomes 1.53 + (−0.45) − (−3.84) = 4.92 eV when O-rich and 1.53 + (−0.21) − (−1.46) = 2.78 eV when O-poor.

##### Its transition levels

Its lowest states cross where E_F = (0.26 − (0.19))/1 = 0.07 eV, from +2 to +1 and E_F = (1.53 − (0.26))/1 = 1.28 eV, from +1 to 0.

#### The As-on-Au antisite, on site Au1

##### Charge +4

VASP printed this energy after each step of the relaxation, in eV, and then these last iterations.

```
   1 F= -.13964701E+04 E0= -.13964701E+04  d E =-.946268E-11
   1 F= -.13964972E+04 E0= -.13964972E+04  d E =-.139650E+04
   2 F= -.13969213E+04 E0= -.13969213E+04  d E =-.139692E+04
   3 F= -.13969502E+04 E0= -.13969501E+04  d E =-.139695E+04
   4 F= -.13971246E+04 E0= -.13971245E+04  d E =-.139712E+04
   5 F= -.13970506E+04 E0= -.13970506E+04  d E =-.139705E+04
   6 F= -.13972255E+04 E0= -.13972255E+04  d E =-.139723E+04
   7 F= -.13972236E+04 E0= -.13972236E+04  d E =-.139722E+04
   8 F= -.13972791E+04 E0= -.13972791E+04  d E =-.139728E+04
   9 F= -.13972713E+04 E0= -.13972713E+04  d E =-.139727E+04
  10 F= -.13973081E+04 E0= -.13973081E+04  d E =-.139731E+04
  11 F= -.13973103E+04 E0= -.13973103E+04  d E =-.139731E+04
  12 F= -.13973302E+04 E0= -.13973302E+04  d E =-.139733E+04
  13 F= -.13973401E+04 E0= -.13973401E+04  d E =-.139734E+04
  14 F= -.13973651E+04 E0= -.13973650E+04  d E =-.139737E+04
  15 F= -.13974087E+04 E0= -.13974087E+04  d E =-.139741E+04
  16 F= -.13974118E+04 E0= -.13974118E+04  d E =-.139741E+04
  17 F= -.13973942E+04 E0= -.13973942E+04  d E =-.139739E+04
  18 F= -.13974406E+04 E0= -.13974406E+04  d E =-.139744E+04
  19 F= -.13975902E+04 E0= -.13975902E+04  d E =-.139759E+04
  20 F= -.13974344E+04 E0= -.13974340E+04  d E =-.139743E+04
  21 F= -.13977116E+04 E0= -.13977116E+04  d E =-.139771E+04
  22 F= -.13976915E+04 E0= -.13976915E+04  d E =-.139769E+04
  23 F= -.13977844E+04 E0= -.13977844E+04  d E =-.139778E+04
  24 F= -.13977987E+04 E0= -.13977987E+04  d E =-.139780E+04
  25 F= -.13978177E+04 E0= -.13978176E+04  d E =-.139782E+04
  26 F= -.13978203E+04 E0= -.13978203E+04  d E =-.139782E+04
  27 F= -.13978285E+04 E0= -.13978285E+04  d E =-.139783E+04
  28 F= -.13978281E+04 E0= -.13978281E+04  d E =-.139783E+04
  29 F= -.13978307E+04 E0= -.13978307E+04  d E =-.139783E+04
   1 F= -.13978301E+04 E0= -.13978301E+04  d E =-.591289E-05

       N       E                     dE             d eps       ncg     rms          rms(c)
...
DAV:   2    -0.139786577159E+04    0.84232E-01   -0.57072E-01   656   0.206E+00    0.146E+00
DAV:   3    -0.139784023625E+04    0.25535E-01   -0.13490E-01   672   0.121E+00    0.907E-01
DAV:   4    -0.139783013790E+04    0.10098E-01   -0.10998E-01   800   0.959E-01    0.452E-01
DAV:   5    -0.139783056967E+04   -0.43177E-03   -0.29099E-02   672   0.441E-01    0.301E-01
DAV:   6    -0.139783013145E+04    0.43822E-03   -0.74079E-03   728   0.223E-01    0.170E-01
DAV:   7    -0.139783011843E+04    0.13024E-04   -0.17152E-03   640   0.123E-01
   1 F= -.13978301E+04 E0= -.13978301E+04  d E =-.591289E-05

  free  energy   TOTEN  =     -1397.83011843 eV
  energy  without entropy=    -1397.83011251  energy(sigma->0) =    -1397.83011547
```

It started from the perfect crystal's positions, slightly shaken. In 31 steps F fell by 1.36 eV, E0 ended at −1397.8301 eV, and the largest force ended at 0.100 eV/Å. Its electrons are even in number, and this run had no unpaired spins. The relaxation and the second sampling of k took 42 min of wall time on 16 CPU cores.

Its atoms are O 1 to 54, As 55 to 73, Ag 74 to 79, Au 80 to 84 and Tl 85 to 90. These are the relaxed atoms nearest to the defect, and any others that moved far.

| Atom | From the defect (Å) | Offset x, y, z (Å) | Moved (Å) |
|---|---|---|---|
| As73 (the defect's) | 0.00 | 0.00 0.00 0.00 | 0.66 |
| O20 | 1.66 | −0.67 1.26 −0.86 | 1.62 |
| O23 | 1.81 | 0.03 0.54 1.73 | 0.07 |
| Ag78 | 2.69 | 2.49 −1.00 −0.26 | 0.20 |
| Au84 | 2.74 | −0.18 −2.72 −0.30 | 0.17 |
| Ag75 | 2.77 | −2.58 −0.99 −0.19 | 0.08 |
| O22 | 3.02 | 2.16 −1.01 1.86 | 0.05 |
| O30 | 3.13 | −0.03 −2.59 1.75 | 0.06 |
| As62 | 3.34 | 1.62 0.43 2.89 | 0.07 |
| O51 | 3.38 | 1.96 1.48 −2.32 | 0.19 |
| O6 | 3.40 | −2.39 1.57 1.84 | 0.05 |
| O25 | 3.46 | −2.38 −0.98 −2.31 | 0.16 |
| O54 | 3.47 | 2.49 1.59 1.81 | 0.03 |
| O10 | 3.50 | −2.76 −1.01 1.91 | 0.04 |
| O24 | 4.32 | −0.86 1.47 −3.97 | 0.44 |

These pairs are much closer than any of their kind in the perfect crystal: Ag–As at 2.69 Å, As–Au at 2.74 Å and Ag–As at 2.77 Å.

VASP's levels round the last filled one were these, in eV.

```
 k-point     1 :       0.2300   -0.2300    0.2500
  band No.  band energies     occupation
    302       3.2417      2.00000
    303       3.4343      2.00000
    304       3.4743      2.00000
    305       3.5671      2.00000
    306       3.6772      2.00000
    307       3.9986      1.99995
    308       4.1135      0.00005
    309       5.3740      0.00000
    310       6.2334      0.00000
    311       6.7052      0.00000
    312       6.8790      0.00000
    313       7.0496      0.00000
```

The mean potential at the atoms differs from the perfect cell's so that +0.111 eV is added to each, and the perfect cell's highest filled level, 4.176 eV, is taken away. The shares are from VASP's projections on the atoms.

| Band | Level (eV) | Filling | Atoms spanned | Largest shares |
|---|---|---|---|---|
| 307 | −0.07 | 1.00 | 26.5 | Au80 9%, Tl85 8%, Tl86 6% |
| 308 | 0.05 | 0.00 | 25.6 | Tl88 10%, Ag76 8%, Ag79 6% |
| 309 | 1.31 | 0.00 | 7.1 | As73 28%, O20 15%, Ag75 13% |

The defect, or an ion beside it, has taken one or more electrons from the host, each of which leaves a hole. The orbital that holds the hole, or part of it, spans 25.6 atoms and lies near the valence band's edge, so the hole has gone to the band. From this start the defect doesn't localise that carrier, so this isn't counted as a charge state of its own. The carrier is taken as free, which leaves out any weaker binding.

##### Charge +3

VASP printed this energy after each step of the relaxation, in eV, and then these last iterations.

```
   1 F= -.13920270E+04 E0= -.13920270E+04  d E =-.207925E-04  mag=     0.9995
   1 F= -.13918126E+04 E0= -.13918126E+04  d E =-.139181E+04  mag=     0.9990
   2 F= -.13927105E+04 E0= -.13927105E+04  d E =-.139271E+04  mag=     0.9994
   3 F= -.13930364E+04 E0= -.13930364E+04  d E =-.139304E+04  mag=     0.9988
   4 F= -.13930535E+04 E0= -.13930534E+04  d E =-.139305E+04  mag=     0.9996
   5 F= -.13931689E+04 E0= -.13931689E+04  d E =-.139317E+04  mag=     0.9995
   6 F= -.13931774E+04 E0= -.13931774E+04  d E =-.139318E+04  mag=     0.9998
   7 F= -.13932623E+04 E0= -.13932623E+04  d E =-.139326E+04  mag=     0.9998
   8 F= -.13932349E+04 E0= -.13932349E+04  d E =-.139323E+04  mag=     0.9999
   9 F= -.13932961E+04 E0= -.13932961E+04  d E =-.139330E+04  mag=     0.9999
  10 F= -.13932917E+04 E0= -.13932917E+04  d E =-.139329E+04  mag=     0.9999
  11 F= -.13933149E+04 E0= -.13933149E+04  d E =-.139331E+04  mag=     0.9999
  12 F= -.13933135E+04 E0= -.13933135E+04  d E =-.139331E+04  mag=     0.9999
  13 F= -.13933262E+04 E0= -.13933262E+04  d E =-.139333E+04  mag=     0.9999
  14 F= -.13933315E+04 E0= -.13933315E+04  d E =-.139333E+04  mag=     0.9999
  15 F= -.13933419E+04 E0= -.13933419E+04  d E =-.139334E+04  mag=     0.9999
  16 F= -.13933431E+04 E0= -.13933431E+04  d E =-.139334E+04  mag=     0.9999
  17 F= -.13933431E+04 E0= -.13933431E+04  d E =-.139334E+04  mag=     0.9999
  18 F= -.13933433E+04 E0= -.13933433E+04  d E =-.139334E+04  mag=     0.9999
  19 F= -.13933632E+04 E0= -.13933632E+04  d E =-.139336E+04  mag=     0.9999
  20 F= -.13933642E+04 E0= -.13933642E+04  d E =-.139336E+04  mag=     0.9999
  21 F= -.13933703E+04 E0= -.13933703E+04  d E =-.139337E+04  mag=     0.9999
  22 F= -.13933707E+04 E0= -.13933707E+04  d E =-.139337E+04  mag=     0.9999
  23 F= -.13933733E+04 E0= -.13933733E+04  d E =-.139337E+04  mag=     0.9999
  24 F= -.13933745E+04 E0= -.13933745E+04  d E =-.139337E+04  mag=     0.9999
  25 F= -.13933785E+04 E0= -.13933785E+04  d E =-.139338E+04  mag=     0.9999
  26 F= -.13933785E+04 E0= -.13933785E+04  d E =-.139338E+04  mag=     0.9999
  27 F= -.13933872E+04 E0= -.13933872E+04  d E =-.139339E+04  mag=     0.9999
  28 F= -.13933865E+04 E0= -.13933865E+04  d E =-.139339E+04  mag=     0.9999
  29 F= -.13933890E+04 E0= -.13933890E+04  d E =-.139339E+04  mag=     0.9999
   1 F= -.13933887E+04 E0= -.13933887E+04  d E =-.529928E-05  mag=     0.9999

       N       E                     dE             d eps       ncg     rms          rms(c)
...
DAV:   2    -0.139342723697E+04    0.73982E-01   -0.43650E-01  1312   0.200E+00    0.117E+00
DAV:   3    -0.139339542437E+04    0.31813E-01   -0.78800E-02  1384   0.900E-01    0.598E-01
DAV:   4    -0.139338917126E+04    0.62531E-02   -0.72331E-02  1616   0.733E-01    0.335E-01
DAV:   5    -0.139338905258E+04    0.11868E-03   -0.16609E-02  1488   0.338E-01    0.240E-01
DAV:   6    -0.139338872885E+04    0.32373E-03   -0.70016E-03  1336   0.191E-01    0.102E-01
DAV:   7    -0.139338869535E+04    0.33498E-04   -0.73830E-04  1016   0.820E-02
   1 F= -.13933887E+04 E0= -.13933887E+04  d E =-.529928E-05  mag=     0.9999

  free  energy   TOTEN  =     -1393.38869535 eV
  energy  without entropy=    -1393.38869005  energy(sigma->0) =    -1393.38869270
```

It started from the perfect crystal's positions, with the bonds round one or two ions bent to hold the extra charge, slightly shaken. In 31 steps F fell by 1.36 eV, E0 ended at −1393.3887 eV, and the largest force ended at 0.057 eV/Å. The cell's moment is 1.00 μB. The relaxation and the second sampling of k took 47 min of wall time on 16 CPU cores.

Its atoms are O 1 to 54, As 55 to 73, Ag 74 to 79, Au 80 to 84 and Tl 85 to 90. These are the relaxed atoms nearest to the defect, and any others that moved far or hold much spin, with the moments that VASP found in their spheres.

| Atom | From the defect (Å) | Offset x, y, z (Å) | Moved (Å) | Moment (μB) |
|---|---|---|---|---|
| As73 (the defect's) | 0.00 | 0.00 0.00 0.00 | 0.71 | 0.01 |
| O20 | 1.75 | −0.23 0.65 −1.61 | 0.31 | 0.01 |
| O23 | 2.29 | 0.24 0.75 2.15 | 0.04 | 0.01 |
| Au84 | 2.56 | 0.01 −2.56 0.12 | 0.13 | 0.00 |
| Ag78 | 2.66 | 2.54 −0.79 0.12 | 0.10 | 0.00 |
| Ag75 | 2.66 | −2.53 −0.83 0.16 | 0.09 | 0.00 |
| O27 | 3.13 | −0.19 −2.49 −1.89 | 0.04 | 0.00 |
| O25 | 3.18 | −2.37 −0.89 −1.93 | 0.06 | 0.00 |
| O30 | 3.28 | 0.21 −2.48 2.14 | 0.03 | 0.00 |
| O22 | 3.33 | 2.35 −0.85 2.20 | 0.03 | 0.00 |
| O37 | 3.38 | 2.60 −0.86 −1.99 | 0.04 | 0.00 |
| O51 | 3.45 | 2.25 1.71 −1.99 | 0.04 | 0.00 |
| As64 | 3.48 | −1.78 0.54 −2.94 | 0.07 | 0.00 |
| O10 | 3.51 | −2.55 −0.86 2.25 | 0.03 | 0.00 |

These pairs are much closer than any of their kind in the perfect crystal: As–Au at 2.56 Å, Ag–As at 2.66 Å and Ag–As at 2.66 Å.

VASP's levels round the last filled one were these, in eV.

```
 spin component 1
 k-point     1 :       0.2300   -0.2300    0.2500
  band No.  band energies     occupation
    303       3.2442      1.00000
    304       3.4112      1.00000
    305       3.4783      1.00000
    306       3.5496      1.00000
    307       3.8804      1.00000
    308       3.9747      0.99995
    309       4.5467      0.00000
    310       5.3742      0.00000
    311       6.2409      0.00000
    312       6.7971      0.00000
    313       6.9239      0.00000
    314       7.0321      0.00000
 spin component 2
 k-point     1 :       0.2300   -0.2300    0.2500
  band No.  band energies     occupation
    302       3.2591      1.00000
    303       3.2807      1.00000
    304       3.4842      1.00000
    305       3.5501      1.00000
    306       3.6517      1.00000
    307       3.9252      1.00000
    308       4.0854      0.00005
    309       4.5581      0.00000
    310       5.4140      0.00000
    311       6.2650      0.00000
    312       6.8162      0.00000
    313       6.9391      0.00000
```

The mean potential at the atoms differs from the perfect cell's so that +0.062 eV is added to each, and the perfect cell's highest filled level, 4.176 eV, is taken away. The shares are from VASP's projections on the atoms.

| Spin | Band | Level (eV) | Filling | Atoms spanned | Largest shares |
|---|---|---|---|---|---|
| up | 308 | −0.14 | 1.00 | 28.4 | Ag76 7%, Ag74 7%, Ag79 7% |
| up | 309 | 0.43 | 0.00 | 7.3 | As73 26%, Ag75 18%, Ag78 17% |
| up | 310 | 1.26 | 0.00 | 6 | As73 32%, Au84 22%, O20 9% |
| down | 307 | −0.19 | 1.00 | 26.6 | Au80 8%, Au83 8%, Tl85 7% |
| down | 308 | −0.03 | 0.00 | 25.6 | Ag76 8%, Ag79 7%, Ag74 7% |
| down | 309 | 0.44 | 0.00 | 7.3 | As73 26%, Ag75 18%, Ag78 16% |
| down | 310 | 1.30 | 0.00 | 6 | As73 32%, Au84 22%, O20 9% |

The defect, or an ion beside it, has taken one or more electrons from the host, each of which leaves a hole. The orbital that holds the hole, or part of it, spans 25.6 atoms and lies near the valence band's edge, so the hole has gone to the band. From this start the defect doesn't localise that carrier, so this isn't counted as a charge state of its own. The carrier is taken as free, which leaves out any weaker binding.

##### Charge +2

VASP printed this energy after each step of the relaxation, in eV, and then these last iterations.

```
   1 F= -.13886546E+04 E0= -.13886546E+04  d E =-.733593E-10
   1 F= -.13888439E+04 E0= -.13888439E+04  d E =-.138884E+04
   2 F= -.13890630E+04 E0= -.13890630E+04  d E =-.138906E+04
   3 F= -.13890728E+04 E0= -.13890728E+04  d E =-.138907E+04
   4 F= -.13891856E+04 E0= -.13891856E+04  d E =-.138919E+04
   5 F= -.13891726E+04 E0= -.13891726E+04  d E =-.138917E+04
   6 F= -.13892177E+04 E0= -.13892177E+04  d E =-.138922E+04
   7 F= -.13892089E+04 E0= -.13892089E+04  d E =-.138921E+04
   8 F= -.13892305E+04 E0= -.13892305E+04  d E =-.138923E+04
   9 F= -.13892256E+04 E0= -.13892256E+04  d E =-.138923E+04
  10 F= -.13892383E+04 E0= -.13892383E+04  d E =-.138924E+04
  11 F= -.13892404E+04 E0= -.13892404E+04  d E =-.138924E+04
  12 F= -.13892534E+04 E0= -.13892534E+04  d E =-.138925E+04
  13 F= -.13890929E+04 E0= -.13890929E+04  d E =-.138909E+04
  14 F= -.13892537E+04 E0= -.13892537E+04  d E =-.138925E+04
  15 F= -.13892789E+04 E0= -.13892789E+04  d E =-.138928E+04
  16 F= -.13892892E+04 E0= -.13892892E+04  d E =-.138929E+04
  17 F= -.13892997E+04 E0= -.13892997E+04  d E =-.138930E+04
  18 F= -.13893063E+04 E0= -.13893063E+04  d E =-.138931E+04
  19 F= -.13893120E+04 E0= -.13893120E+04  d E =-.138931E+04
  20 F= -.13893131E+04 E0= -.13893131E+04  d E =-.138931E+04
  21 F= -.13893158E+04 E0= -.13893158E+04  d E =-.138932E+04
  22 F= -.13893160E+04 E0= -.13893160E+04  d E =-.138932E+04
   1 F= -.13893171E+04 E0= -.13893171E+04  d E =-.703769E-33

       N       E                     dE             d eps       ncg     rms          rms(c)
...
DAV:   2    -0.138933190004E+04    0.31553E-01   -0.17723E-01   664   0.125E+00    0.771E-01
DAV:   3    -0.138931973719E+04    0.12163E-01   -0.30813E-02   688   0.569E-01    0.408E-01
DAV:   4    -0.138931727467E+04    0.24625E-02   -0.28654E-02   792   0.495E-01    0.233E-01
DAV:   5    -0.138931725737E+04    0.17301E-04   -0.67038E-03   712   0.217E-01    0.151E-01
DAV:   6    -0.138931710068E+04    0.15669E-03   -0.27460E-03   656   0.123E-01    0.624E-02
DAV:   7    -0.138931707123E+04    0.29451E-04   -0.22746E-04   368   0.452E-02
   1 F= -.13893171E+04 E0= -.13893171E+04  d E =-.703769E-33

  free  energy   TOTEN  =     -1389.31707123 eV
  energy  without entropy=    -1389.31707123  energy(sigma->0) =    -1389.31707123
```

It has 2 electrons more than the nominal charges would give. It started from the perfect crystal's positions, slightly shaken. In 24 steps F fell by 0.66 eV, E0 ended at −1389.3171 eV, and the largest force ended at 0.052 eV/Å. Its electrons are even in number, and this run had no unpaired spins. The relaxation and the second sampling of k took 25 min of wall time on 16 CPU cores.

Its atoms are O 1 to 54, As 55 to 73, Ag 74 to 79, Au 80 to 84 and Tl 85 to 90. These are the relaxed atoms nearest to the defect, and any others that moved far.

| Atom | From the defect (Å) | Offset x, y, z (Å) | Moved (Å) |
|---|---|---|---|
| As73 (the defect's) | 0.00 | 0.00 0.00 0.00 | 0.65 |
| O20 | 1.77 | −0.23 0.55 −1.67 | 0.22 |
| O23 | 2.35 | 0.21 0.66 2.24 | 0.05 |
| Au84 | 2.58 | −0.02 −2.58 0.17 | 0.07 |
| Ag78 | 2.66 | 2.51 −0.85 0.16 | 0.12 |
| Ag75 | 2.68 | −2.53 −0.86 0.20 | 0.10 |
| O27 | 3.16 | −0.22 −2.56 −1.84 | 0.03 |
| O25 | 3.20 | −2.40 −0.95 −1.89 | 0.05 |
| O37 | 3.35 | 2.57 −0.93 −1.93 | 0.05 |
| O30 | 3.36 | 0.19 −2.55 2.19 | 0.02 |
| O22 | 3.37 | 2.33 −0.93 2.25 | 0.03 |
| O51 | 3.39 | 2.22 1.64 −1.97 | 0.01 |
| As64 | 3.47 | −1.80 0.46 −2.93 | 0.05 |
| O10 | 3.57 | −2.57 −0.93 2.29 | 0.04 |

These pairs are much closer than any of their kind in the perfect crystal: As–Au at 2.58 Å, Ag–As at 2.66 Å and Ag–As at 2.68 Å.

VASP's levels round the last filled one were these, in eV.

```
 k-point     1 :       0.2300   -0.2300    0.2500
  band No.  band energies     occupation
    303       3.3306      2.00000
    304       3.5157      2.00000
    305       3.5826      2.00000
    306       3.6783      2.00000
    307       3.9159      2.00000
    308       4.0571      2.00000
    309       4.4679      0.00000
    310       5.1508      0.00000
    311       6.2802      0.00000
    312       6.8197      0.00000
    313       6.9464      0.00000
    314       7.0890      0.00000
```

The mean potential at the atoms differs from the perfect cell's so that +0.041 eV is added to each, and the perfect cell's highest filled level, 4.176 eV, is taken away. The shares are from VASP's projections on the atoms.

| Band | Level (eV) | Filling | Atoms spanned | Largest shares |
|---|---|---|---|---|
| 308 | −0.08 | 1.00 | 24.5 | Ag76 10%, Ag74 7%, Ag79 7% |
| 309 | 0.33 | 0.00 | 7.8 | As73 26%, Ag75 17%, Ag78 16% |
| 310 | 1.02 | 0.00 | 6.4 | As73 31%, Au84 22%, O20 8% |

VASP's potentials at the atoms were these, in eV.

```
       1 -74.8255       2 -75.0804       3 -74.4392       4 -74.8337       5 -75.0907
       6 -74.4328       7 -74.9225       8 -74.4649       9 -75.1670      10 -75.0517
      11 -74.3978      12 -75.1170      13 -74.3873      14 -74.4761      15 -74.4536
      16 -74.7599      17 -74.5360      18 -74.5105      19 -74.9635      20 -75.6932
      21 -74.6193      22 -75.0602      23 -74.6682      24 -74.9821      25 -75.2194
      26 -74.5972      27 -75.3882      28 -75.1292      29 -74.6683      30 -75.3200
      31 -74.5392      32 -74.4023      33 -74.3794      34 -74.4263      35 -74.6170
      36 -74.4922      37 -75.1419      38 -75.1118      39 -74.4353      40 -75.0277
      41 -75.3442      42 -74.4397      43 -74.8167      44 -74.5625      45 -75.1486
      46 -74.8246      47 -74.4459      48 -75.1726      49 -74.5165      50 -74.5439
      51 -74.8268      52 -74.4308      53 -74.4765      54 -74.3909      55 -56.4044
      56 -56.4272      57 -56.5215      58 -56.4464      59 -56.4044      60 -56.4929
      61 -56.6192      62 -56.3811      63 -56.5977      64 -56.7924      65 -56.3355
      66 -56.4859      67 -56.5287      68 -56.6028      69 -56.4028      70 -56.4106
      71 -56.7662      72 -56.4774      73 -56.5009      74 -78.1905      75 -79.5408
      76 -78.1411      77 -78.2085      78 -79.4994      79 -78.1458      80 -73.6565
      81 -73.6696      82 -73.6323      83 -73.6047      84 -74.8631      85 -89.4945
      86 -89.3301      87 -89.3645      88 -89.3007      89 -89.2844      90 -89.4905
```

The point-charge model gives +0.680 eV for the images. Beyond 4.79 Å the 54 far atoms' potentials differ from the model's by +0.081 V, with a scatter of 0.072 V. So E_corr = 0.680 − (+2)(0.081) = +0.519 eV.

E_defect − E_perfect = −1389.3171 − (−1416.6984) = 27.381 eV.

With the second sampling of k the same atoms gave this.

```
   1 F= -.13893713E+04 E0= -.13893713E+04  d E =-.480587E-23
```

There the difference is −1389.3713 − (−1416.7814) = 27.410 eV. The error bar is √(0.029² + 0.145² + 0.001²), which is rounded to 0.15 eV.

Against the pure elements, with E_F = 0, E_f = 27.381 + (0.519) − (−14.596) + (−50.383) + (+2)(3.884) = −0.12 ± 0.15 eV. It becomes −0.12 − (−3.84) + (0.04) = 3.75 eV when O-rich and −0.12 − (−1.46) + (0.03) = 1.37 eV when O-poor.

##### Charge +1

VASP printed this energy after each step of the relaxation, in eV, and then these last iterations.

```
   1 F= -.13840078E+04 E0= -.13840078E+04  d E =-.696314E-16  mag=     1.0000
   1 F= -.13840704E+04 E0= -.13840704E+04  d E =-.138407E+04  mag=     1.0001
   2 F= -.13847113E+04 E0= -.13847113E+04  d E =-.138471E+04  mag=     1.0002
   3 F= -.13846397E+04 E0= -.13846397E+04  d E =-.138464E+04  mag=     1.0000
   4 F= -.13848853E+04 E0= -.13848853E+04  d E =-.138489E+04  mag=     1.0001
   5 F= -.13848236E+04 E0= -.13848236E+04  d E =-.138482E+04  mag=     1.0000
   6 F= -.13849078E+04 E0= -.13849078E+04  d E =-.138491E+04  mag=     0.9999
   7 F= -.13849045E+04 E0= -.13849045E+04  d E =-.138490E+04  mag=     1.0000
   8 F= -.13849127E+04 E0= -.13849127E+04  d E =-.138491E+04  mag=     1.0000
   9 F= -.13849113E+04 E0= -.13849113E+04  d E =-.138491E+04  mag=     1.0000
  10 F= -.13849147E+04 E0= -.13849147E+04  d E =-.138491E+04  mag=     1.0000
  11 F= -.13849148E+04 E0= -.13849148E+04  d E =-.138491E+04  mag=     1.0000
  12 F= -.13849186E+04 E0= -.13849186E+04  d E =-.138492E+04  mag=     1.0000
  13 F= -.13849273E+04 E0= -.13849273E+04  d E =-.138493E+04  mag=     1.0000
  14 F= -.13849158E+04 E0= -.13849158E+04  d E =-.138492E+04  mag=     1.0000
  15 F= -.13849316E+04 E0= -.13849316E+04  d E =-.138493E+04  mag=     1.0000
  16 F= -.13849243E+04 E0= -.13849243E+04  d E =-.138492E+04  mag=     1.0001
  17 F= -.13849405E+04 E0= -.13849405E+04  d E =-.138494E+04  mag=     1.0000
  18 F= -.13849372E+04 E0= -.13849372E+04  d E =-.138494E+04  mag=     1.0000
  19 F= -.13849424E+04 E0= -.13849424E+04  d E =-.138494E+04  mag=     1.0000
   1 F= -.13849418E+04 E0= -.13849418E+04  d E =-.345676E-27  mag=     1.0000

       N       E                     dE             d eps       ncg     rms          rms(c)
...
DAV:   2    -0.138496889070E+04    0.83916E-01   -0.47392E-01  1360   0.189E+00    0.113E+00
DAV:   3    -0.138494498850E+04    0.23902E-01   -0.86492E-02  1560   0.880E-01    0.631E-01
DAV:   4    -0.138494257004E+04    0.24185E-02   -0.50913E-02  1600   0.627E-01    0.344E-01
DAV:   5    -0.138494206617E+04    0.50387E-03   -0.10947E-02  1560   0.263E-01    0.201E-01
DAV:   6    -0.138494182384E+04    0.24232E-03   -0.38908E-03  1392   0.165E-01    0.823E-02
DAV:   7    -0.138494177853E+04    0.45318E-04   -0.34835E-04   768   0.561E-02
   1 F= -.13849418E+04 E0= -.13849418E+04  d E =-.345676E-27  mag=     1.0000

  free  energy   TOTEN  =     -1384.94177853 eV
  energy  without entropy=    -1384.94177853  energy(sigma->0) =    -1384.94177853
```

It has 3 electrons more than the nominal charges would give. It started from the perfect crystal's positions, with the bonds round one or two ions bent to hold the extra charge, slightly shaken. In 21 steps F fell by 0.93 eV, E0 ended at −1384.9418 eV, and the largest force ended at 0.070 eV/Å. The cell's moment is 1.00 μB. The relaxation and the second sampling of k took 41 min of wall time on 16 CPU cores.

Its atoms are O 1 to 54, As 55 to 73, Ag 74 to 79, Au 80 to 84 and Tl 85 to 90. These are the relaxed atoms nearest to the defect, and any others that moved far or hold much spin, with the moments that VASP found in their spheres.

| Atom | From the defect (Å) | Offset x, y, z (Å) | Moved (Å) | Moment (μB) |
|---|---|---|---|---|
| As73 (the defect's) | 0.00 | 0.00 0.00 0.00 | 0.47 | 0.28 |
| O20 | 1.87 | −0.20 0.40 −1.81 | 0.07 | 0.01 |
| O23 | 2.33 | 0.21 0.47 2.27 | 0.06 | 0.00 |
| Au84 | 2.65 | 0.00 −2.65 0.17 | 0.05 | 0.00 |
| Ag75 | 2.70 | −2.50 −0.99 0.19 | 0.15 | 0.14 |
| Ag78 | 2.71 | 2.50 −1.01 0.17 | 0.13 | 0.12 |
| O25 | 3.28 | −2.39 −1.13 −1.95 | 0.05 | 0.04 |
| O27 | 3.29 | −0.20 −2.71 −1.85 | 0.02 | 0.00 |
| O51 | 3.32 | 2.23 1.46 −1.97 | 0.01 | 0.01 |
| O37 | 3.44 | 2.59 −1.12 −1.97 | 0.02 | 0.02 |
| As64 | 3.46 | −1.78 0.29 −2.96 | 0.05 | 0.01 |
| O22 | 3.47 | 2.36 −1.10 2.30 | 0.03 | 0.03 |
| O30 | 3.48 | 0.20 −2.70 2.20 | 0.03 | 0.00 |
| As71 | 3.53 | 0.77 1.73 −2.98 | 0.05 | 0.00 |

These pairs are much closer than any of their kind in the perfect crystal: As–Au at 2.65 Å, Ag–As at 2.70 Å and Ag–As at 2.71 Å.

VASP's levels round the last filled one were these, in eV.

```
 spin component 1
 k-point     1 :       0.2300   -0.2300    0.2500
  band No.  band energies     occupation
    304       3.4918      1.00000
    305       3.5598      1.00000
    306       3.6530      1.00000
    307       3.8846      1.00000
    308       4.0113      1.00000
    309       4.3458      1.00000
    310       4.9554      0.00000
    311       6.2918      0.00000
    312       6.8339      0.00000
    313       6.9637      0.00000
    314       7.1243      0.00000
    315       7.1772      0.00000
 spin component 2
 k-point     1 :       0.2300   -0.2300    0.2500
  band No.  band energies     occupation
    303       3.3334      1.00000
    304       3.4971      1.00000
    305       3.5633      1.00000
    306       3.6627      1.00000
    307       3.9077      1.00000
    308       4.0342      1.00000
    309       5.0160      0.00000
    310       5.0817      0.00000
    311       6.3016      0.00000
    312       6.8491      0.00000
    313       6.9857      0.00000
    314       7.1394      0.00000
```

The mean potential at the atoms differs from the perfect cell's so that +0.026 eV is added to each, and the perfect cell's highest filled level, 4.176 eV, is taken away. The shares are from VASP's projections on the atoms.

| Spin | Band | Level (eV) | Filling | Atoms spanned | Largest shares |
|---|---|---|---|---|---|
| up | 309 | 0.20 | 1.00 | 7.7 | As73 25%, Ag75 19%, Ag78 17% |
| up | 310 | 0.80 | 0.00 | 7.1 | As73 29%, Au84 22%, O20 6% |
| down | 308 | −0.12 | 1.00 | 29.2 | Ag77 8%, Ag74 7%, Ag76 6% |
| down | 309 | 0.87 | 0.00 | 6.3 | As73 30%, Ag75 20%, Ag78 14% |
| down | 310 | 0.93 | 0.00 | 6.9 | As73 30%, Au84 20%, O20 6% |

VASP's potentials at the atoms were these, in eV.

```
       1 -74.9212       2 -75.1245       3 -74.4678       4 -74.9088       5 -75.1698
       6 -74.4380       7 -74.8851       8 -74.5055       9 -75.1573      10 -74.9223
      11 -74.4310      12 -75.1461      13 -74.4385      14 -74.5103      15 -74.5124
      16 -74.6107      17 -74.5525      18 -74.5006      19 -74.9319      20 -75.5823
      21 -74.5449      22 -74.9280      23 -74.6339      24 -74.7655      25 -75.0441
      26 -74.6011      27 -75.3466      28 -75.0672      29 -74.5929      30 -75.2838
      31 -74.5209      32 -74.4170      33 -74.3779      34 -74.4725      35 -74.6305
      36 -74.4966      37 -74.9876      38 -75.1643      39 -74.4753      40 -74.9789
      41 -75.2810      42 -74.4995      43 -74.9023      44 -74.5784      45 -75.1907
      46 -74.8972      47 -74.4954      48 -75.1959      49 -74.5003      50 -74.5035
      51 -74.6530      52 -74.4708      53 -74.5192      54 -74.4274      55 -56.4847
      56 -56.5077      57 -56.5109      58 -56.4684      59 -56.4774      60 -56.5190
      61 -56.5761      62 -56.3907      63 -56.5955      64 -56.6691      65 -56.3891
      66 -56.5250      67 -56.5406      68 -56.5592      69 -56.4748      70 -56.4936
      71 -56.6792      72 -56.5309      73 -55.7354      74 -78.2578      75 -78.7902
      76 -78.2481      77 -78.2632      78 -78.8059      79 -78.2214      80 -73.6814
      81 -73.7256      82 -73.6745      83 -73.6323      84 -74.6899      85 -89.4140
      86 -89.3920      87 -89.3599      88 -89.4222      89 -89.3677      90 -89.4174
```

The point-charge model gives +0.170 eV for the images. Beyond 4.79 Å the 55 far atoms' potentials differ from the model's by +0.052 V, with a scatter of 0.038 V. So E_corr = 0.170 − (+1)(0.052) = +0.118 eV.

E_defect − E_perfect = −1384.9418 − (−1416.6984) = 31.757 eV.

With the second sampling of k the same atoms gave this.

```
   1 F= -.13849725E+04 E0= -.13849725E+04  d E =-.558322E-22  mag=     0.9999
```

There the difference is −1384.9725 − (−1416.7814) = 31.809 eV. The error bar is √(0.052² + 0.038² + 0.002²), which is rounded to 0.07 eV.

Against the pure elements, with E_F = 0, E_f = 31.757 + (0.118) − (−14.596) + (−50.383) + (+1)(3.884) = −0.03 ± 0.07 eV. It becomes −0.03 − (−3.84) + (0.04) = 3.85 eV when O-rich and −0.03 − (−1.46) + (0.03) = 1.46 eV when O-poor.

##### Charge 0

VASP printed this energy after each step of the relaxation, in eV, and then these last iterations.

```
   1 F= -.13797943E+04 E0= -.13797925E+04  d E =-.358147E-02
   1 F= -.13797431E+04 E0= -.13797431E+04  d E =-.137974E+04
   2 F= -.13799045E+04 E0= -.13799039E+04  d E =-.137990E+04
   3 F= -.13799477E+04 E0= -.13799477E+04  d E =-.137995E+04
   4 F= -.13799594E+04 E0= -.13799594E+04  d E =-.137996E+04
   5 F= -.13799668E+04 E0= -.13799668E+04  d E =-.137997E+04
   6 F= -.13799724E+04 E0= -.13799724E+04  d E =-.137997E+04
   7 F= -.13799757E+04 E0= -.13799757E+04  d E =-.137998E+04
   8 F= -.13799770E+04 E0= -.13799770E+04  d E =-.137998E+04
   9 F= -.13799782E+04 E0= -.13799782E+04  d E =-.137998E+04
  10 F= -.13799787E+04 E0= -.13799787E+04  d E =-.137998E+04
  11 F= -.13799792E+04 E0= -.13799792E+04  d E =-.137998E+04
  12 F= -.13799792E+04 E0= -.13799792E+04  d E =-.137998E+04
  13 F= -.13799795E+04 E0= -.13799795E+04  d E =-.137998E+04
   1 F= -.13799794E+04 E0= -.13799794E+04  d E =-.676979E-08

       N       E                     dE             d eps       ncg     rms          rms(c)
...
DAV:   2    -0.137998987962E+04    0.33354E-01   -0.17088E-01   664   0.971E-01    0.796E-01
DAV:   3    -0.137997923194E+04    0.10648E-01   -0.39248E-02   704   0.601E-01    0.402E-01
DAV:   4    -0.137997972744E+04   -0.49549E-03   -0.26559E-02   736   0.447E-01    0.279E-01
DAV:   5    -0.137997955410E+04    0.17334E-03   -0.55453E-03   688   0.206E-01    0.173E-01
DAV:   6    -0.137997942454E+04    0.12956E-03   -0.26127E-03   664   0.123E-01    0.753E-02
DAV:   7    -0.137997939467E+04    0.29868E-04   -0.24960E-04   360   0.469E-02
   1 F= -.13799794E+04 E0= -.13799794E+04  d E =-.676979E-08

  free  energy   TOTEN  =     -1379.97939467 eV
  energy  without entropy=    -1379.97939466  energy(sigma->0) =    -1379.97939467
```

It has 4 electrons more than the nominal charges would give. It started from PET-MAD's structure, slightly shaken. In 15 steps F fell by 0.19 eV, E0 ended at −1379.9794 eV, and the largest force ended at 0.046 eV/Å. Its electrons are even in number, and this run had no unpaired spins. The relaxation and the second sampling of k took 15 min of wall time on 16 CPU cores.

Its atoms are O 1 to 54, As 55 to 73, Ag 74 to 79, Au 80 to 84 and Tl 85 to 90. These are the relaxed atoms nearest to the defect, and any others that moved far.

| Atom | From the defect (Å) | Offset x, y, z (Å) | Moved (Å) |
|---|---|---|---|
| As73 (the defect's) | 0.00 | 0.00 0.00 0.00 | 0.35 |
| O20 | 1.93 | −0.21 0.28 −1.90 | 0.06 |
| O23 | 2.35 | 0.17 0.32 2.32 | 0.11 |
| Ag75 | 2.59 | −2.43 −0.87 0.21 | 0.39 |
| Ag78 | 2.64 | 2.43 −1.02 0.16 | 0.24 |
| Au84 | 2.72 | −0.04 −2.71 0.17 | 0.12 |
| O51 | 3.29 | 2.22 1.34 −2.03 | 0.06 |
| O27 | 3.40 | −0.24 −2.83 −1.86 | 0.03 |
| O25 | 3.40 | −2.43 −1.26 −2.01 | 0.10 |
| Tl89 | 3.44 | 1.83 2.89 0.36 | 0.10 |
| As71 | 3.47 | 0.72 1.58 −3.01 | 0.06 |
| As64 | 3.49 | −1.80 0.15 −2.99 | 0.06 |
| O37 | 3.49 | 2.56 −1.26 −2.01 | 0.04 |
| Tl88 | 3.49 | −1.91 2.93 0.03 | 0.05 |

These pairs are much closer than any of their kind in the perfect crystal: Ag–As at 2.59 Å, Ag–As at 2.64 Å and As–Au at 2.72 Å.

VASP's levels round the last filled one were these, in eV.

```
 k-point     1 :       0.2300   -0.2300    0.2500
  band No.  band energies     occupation
    304       3.4614      2.00000
    305       3.5323      2.00000
    306       3.6442      2.00000
    307       3.8552      2.00000
    308       4.0131      2.00000
    309       4.9443      2.00000
    310       5.0993      0.00000
    311       6.3289      0.00000
    312       6.8582      0.00000
    313       6.9896      0.00000
    314       7.1424      0.00000
    315       7.1676      0.00000
```

The mean potential at the atoms differs from the perfect cell's so that +0.020 eV is added to each, and the perfect cell's highest filled level, 4.176 eV, is taken away. The shares are from VASP's projections on the atoms.

| Band | Level (eV) | Filling | Atoms spanned | Largest shares |
|---|---|---|---|---|
| 309 | 0.79 | 1.00 | 6.3 | As73 26%, Ag75 24%, Ag78 17% |
| 310 | 0.94 | 0.00 | 7.4 | As73 29%, Au84 21%, Ag78 5% |

E_defect − E_perfect = −1379.9794 − (−1416.6984) = 36.719 eV.

With the second sampling of k the same atoms gave this.

```
   1 F= -.13800511E+04 E0= -.13800511E+04  d E =-.138348E-13
```

There the difference is −1380.0511 − (−1416.7814) = 36.730 eV. The error bar is √(0.011² + 0.001²), which is rounded to 0.01 eV.

Against the pure elements, with E_F = 0, E_f = 36.719 − (−14.596) + (−50.383) = 0.93 ± 0.01 eV. It becomes 0.93 − (−3.84) + (0.04) = 4.80 eV when O-rich and 0.93 − (−1.46) + (0.03) = 2.42 eV when O-poor.

##### Its transition levels

Its lowest states cross where E_F = (−0.03 − (−0.12))/1 = 0.09 eV, from +2 to +1 and E_F = (0.93 − (−0.03))/1 = 0.96 eV, from +1 to 0.

#### The Au vacancy, on site Au1

##### Charge +1, started with one Tl oxidised by two

VASP printed this energy after each step of the relaxation, in eV, and then these last iterations.

```
   1 F= -.13612426E+04 E0= -.13612426E+04  d E =-.482499E-13
   1 F= -.13659582E+04 E0= -.13659582E+04  d E =-.136596E+04
   2 F= -.13683098E+04 E0= -.13683098E+04  d E =-.136831E+04
   3 F= -.13679666E+04 E0= -.13679666E+04  d E =-.136797E+04
   4 F= -.13688062E+04 E0= -.13688062E+04  d E =-.136881E+04
   5 F= -.13692296E+04 E0= -.13692296E+04  d E =-.136923E+04
   6 F= -.13689489E+04 E0= -.13689489E+04  d E =-.136895E+04
   7 F= -.13693837E+04 E0= -.13693837E+04  d E =-.136938E+04
   8 F= -.13693147E+04 E0= -.13693147E+04  d E =-.136931E+04
   9 F= -.13694172E+04 E0= -.13694172E+04  d E =-.136942E+04
  10 F= -.13694003E+04 E0= -.13694003E+04  d E =-.136940E+04
  11 F= -.13694209E+04 E0= -.13694209E+04  d E =-.136942E+04
  12 F= -.13693890E+04 E0= -.13693890E+04  d E =-.136939E+04
  13 F= -.13694337E+04 E0= -.13694337E+04  d E =-.136943E+04
  14 F= -.13694323E+04 E0= -.13694323E+04  d E =-.136943E+04
  15 F= -.13694376E+04 E0= -.13694376E+04  d E =-.136944E+04
  16 F= -.13694333E+04 E0= -.13694333E+04  d E =-.136943E+04
  17 F= -.13694385E+04 E0= -.13694385E+04  d E =-.136944E+04
  18 F= -.13694357E+04 E0= -.13694357E+04  d E =-.136944E+04
  19 F= -.13694389E+04 E0= -.13694389E+04  d E =-.136944E+04
   1 F= -.13694362E+04 E0= -.13694362E+04  d E =-.180203E-09

       N       E                     dE             d eps       ncg     rms          rms(c)
...
DAV:   2    -0.136947468219E+04    0.86014E-01   -0.55164E-01   672   0.221E+00    0.132E+00
DAV:   3    -0.136944603072E+04    0.28651E-01   -0.95304E-02   680   0.105E+00    0.714E-01
DAV:   4    -0.136943720447E+04    0.88263E-02   -0.83443E-02   744   0.792E-01    0.414E-01
DAV:   5    -0.136943673600E+04    0.46847E-03   -0.19954E-02   680   0.402E-01    0.256E-01
DAV:   6    -0.136943625633E+04    0.47967E-03   -0.64117E-03   680   0.196E-01    0.121E-01
DAV:   7    -0.136943621882E+04    0.37509E-04   -0.89349E-04   528   0.963E-02
   1 F= -.13694362E+04 E0= -.13694362E+04  d E =-.180203E-09

  free  energy   TOTEN  =     -1369.43621882 eV
  energy  without entropy=    -1369.43621882  energy(sigma->0) =    -1369.43621882
```

It started from the atoms of charge −1, with that cation's neighbours drawn in. In 21 steps F fell by 8.19 eV, E0 ended at −1369.4362 eV, and the largest force ended at 0.178 eV/Å. Its electrons are even in number, and this run had no unpaired spins. The relaxation and the second sampling of k took 21 min of wall time on 16 CPU cores.

Its atoms are O 1 to 54, As 55 to 72, Ag 73 to 78, Au 79 to 83 and Tl 84 to 89. These are the relaxed atoms nearest to the defect, and any others that moved far.

| Atom | From the defect (Å) | Offset x, y, z (Å) | Moved (Å) |
|---|---|---|---|
| O20 | 2.08 | −0.21 0.03 −2.07 | 0.05 |
| O23 | 2.10 | 0.23 0.04 2.09 | 0.06 |
| Ag77 | 2.76 | 2.32 −1.49 −0.03 | 0.17 |
| Ag74 | 2.78 | −2.34 −1.52 0.03 | 0.13 |
| Au83 | 3.18 | 0.00 −3.18 0.01 | 0.04 |
| O6 | 3.24 | −2.20 1.02 2.15 | 0.02 |
| O51 | 3.25 | 2.23 1.02 −2.14 | 0.02 |
| Tl88 | 3.26 | 1.93 2.62 0.20 | 0.05 |
| Tl87 | 3.28 | −1.91 2.66 −0.20 | 0.05 |
| O31 | 3.35 | 0.15 2.66 −2.04 | 0.03 |
| O52 | 3.38 | −0.14 2.66 2.07 | 0.02 |
| As71 | 3.40 | 0.69 1.24 −3.09 | 0.07 |
| As65 | 3.41 | −0.67 1.24 3.11 | 0.07 |
| O25 | 3.49 | −2.31 −1.57 −2.09 | 0.03 |

VASP's levels round the last filled one were these, in eV.

```
 k-point     1 :       0.2300   -0.2300    0.2500
  band No.  band energies     occupation
    301       3.0768      2.00000
    302       3.1808      2.00000
    303       3.2343      2.00000
    304       3.3228      2.00000
    305       3.3400      2.00000
    306       3.6597      2.00000
    307       3.8324      0.00000
    308       5.9724      0.00000
    309       6.6237      0.00000
    310       6.7969      0.00000
    311       6.8497      0.00000
    312       6.9792      0.00000
```

The mean potential at the atoms differs from the perfect cell's so that +0.216 eV is added to each, and the perfect cell's highest filled level, 4.176 eV, is taken away. The shares are from VASP's projections on the atoms.

| Band | Level (eV) | Filling | Atoms spanned | Largest shares |
|---|---|---|---|---|
| 306 | −0.30 | 1.00 | 32.2 | Tl89 7%, Tl88 6%, Au80 5% |
| 307 | −0.13 | 0.00 | 33.9 | Ag76 6%, Tl86 6%, Au83 5% |

The orbital that holds the hole, or part of it, spans 33.9 atoms and lies near the valence band's edge, so the hole has gone to the band. From this start the defect doesn't localise that carrier, so this isn't counted as a charge state of its own. The carrier is taken as free, which leaves out any weaker binding.

##### Charge 0

VASP printed this energy after each step of the relaxation, in eV, and then these last iterations.

```
   1 F= -.13648698E+04 E0= -.13648698E+04  d E =-.841556E-04  mag=     1.0031
   1 F= -.13641090E+04 E0= -.13641089E+04  d E =-.136411E+04  mag=     0.9981
   2 F= -.13654485E+04 E0= -.13654485E+04  d E =-.136545E+04  mag=     0.9987
   3 F= -.13653886E+04 E0= -.13653886E+04  d E =-.136539E+04  mag=     0.9985
   4 F= -.13655870E+04 E0= -.13655869E+04  d E =-.136559E+04  mag=     0.9987
   5 F= -.13655538E+04 E0= -.13655538E+04  d E =-.136555E+04  mag=     0.9985
   6 F= -.13656072E+04 E0= -.13656071E+04  d E =-.136561E+04  mag=     0.9985
   7 F= -.13656044E+04 E0= -.13656044E+04  d E =-.136560E+04  mag=     0.9985
   8 F= -.13656117E+04 E0= -.13656116E+04  d E =-.136561E+04  mag=     0.9986
   9 F= -.13656095E+04 E0= -.13656094E+04  d E =-.136561E+04  mag=     0.9985
  10 F= -.13656124E+04 E0= -.13656124E+04  d E =-.136561E+04  mag=     0.9985
   1 F= -.13656116E+04 E0= -.13656116E+04  d E =-.721540E-04  mag=     0.9985
   1 F= -.13656126E+04 E0= -.13656126E+04  d E =-.710115E-04  mag=     0.9986

       N       E                     dE             d eps       ncg     rms          rms(c)
DAV:   1    -0.136563323759E+04   -0.13656E+04   -0.13072E+00  1344   0.255E+00    0.876E-01
DAV:   2    -0.136561907445E+04    0.14163E-01   -0.99876E-02  1344   0.980E-01    0.575E-01
DAV:   3    -0.136561379757E+04    0.52769E-02   -0.15915E-02  1336   0.407E-01    0.308E-01
DAV:   4    -0.136561271804E+04    0.10795E-02   -0.14129E-02  1680   0.336E-01    0.168E-01
DAV:   5    -0.136561263282E+04    0.85220E-04   -0.33297E-03  1512   0.154E-01    0.106E-01
DAV:   6    -0.136561259815E+04    0.34671E-04   -0.15372E-03  1288   0.875E-02
   1 F= -.13656126E+04 E0= -.13656126E+04  d E =-.710115E-04  mag=     0.9986

  free  energy   TOTEN  =     -1365.61259815 eV
  energy  without entropy=    -1365.61252714  energy(sigma->0) =    -1365.61256264
```

It started from PET-MAD's structure, with the bonds round one or two ions bent to hold the extra charge, slightly shaken. In 13 steps F fell by 0.74 eV, E0 ended at −1365.6126 eV, and the largest force ended at 0.025 eV/Å. The cell's moment is 1.00 μB. The relaxation and the second sampling of k took 13 min of wall time on 16 CPU cores.

Its atoms are O 1 to 54, As 55 to 72, Ag 73 to 78, Au 79 to 83 and Tl 84 to 89. These are the relaxed atoms nearest to the defect, and any others that moved far or hold much spin, with the moments that VASP found in their spheres.

| Atom | From the defect (Å) | Offset x, y, z (Å) | Moved (Å) | Moment (μB) |
|---|---|---|---|---|
| O23 | 2.09 | 0.22 0.04 2.07 | 0.06 | 0.00 |
| O20 | 2.09 | −0.22 0.04 −2.07 | 0.05 | 0.00 |
| Ag77 | 2.74 | 2.31 −1.47 −0.04 | 0.18 | 0.03 |
| Ag74 | 2.77 | −2.34 −1.49 0.03 | 0.15 | 0.04 |
| Au83 | 3.16 | 0.00 −3.16 0.00 | 0.03 | 0.06 |
| Tl88 | 3.24 | 1.89 2.62 0.18 | 0.05 | 0.01 |
| O6 | 3.25 | −2.21 1.02 2.15 | 0.02 | 0.01 |
| O51 | 3.25 | 2.21 1.02 −2.15 | 0.02 | 0.00 |
| Tl87 | 3.26 | −1.89 2.65 −0.20 | 0.05 | 0.03 |
| O31 | 3.37 | 0.13 2.67 −2.06 | 0.02 | 0.00 |
| O52 | 3.38 | −0.14 2.67 2.07 | 0.01 | 0.01 |
| As71 | 3.41 | 0.68 1.24 −3.10 | 0.06 | 0.00 |
| As65 | 3.41 | −0.67 1.25 3.10 | 0.07 | 0.00 |
| O22 | 3.50 | 2.33 −1.56 2.09 | 0.03 | 0.01 |

VASP's levels round the last filled one were these, in eV.

```
 spin component 1
 k-point     1 :       0.2300   -0.2300    0.2500
  band No.  band energies     occupation
    302       3.2044      1.00000
    303       3.2405      1.00000
    304       3.3237      1.00000
    305       3.3496      1.00000
    306       3.6649      1.00000
    307       3.8230      0.99927
    308       5.9682      0.00000
    309       6.6217      0.00000
    310       6.8109      0.00000
    311       6.8474      0.00000
    312       6.9793      0.00000
    313       7.0510      0.00000
 spin component 2
 k-point     1 :       0.2300   -0.2300    0.2500
  band No.  band energies     occupation
    301       3.1677      1.00000
    302       3.2644      1.00000
    303       3.2999      1.00000
    304       3.3717      1.00000
    305       3.4278      1.00000
    306       3.7165      1.00000
    307       3.9130      0.00073
    308       5.9919      0.00000
    309       6.6470      0.00000
    310       6.8302      0.00000
    311       6.8657      0.00000
    312       6.9981      0.00000
```

The mean potential at the atoms differs from the perfect cell's so that +0.193 eV is added to each, and the perfect cell's highest filled level, 4.176 eV, is taken away. The shares are from VASP's projections on the atoms.

| Spin | Band | Level (eV) | Filling | Atoms spanned | Largest shares |
|---|---|---|---|---|---|
| up | 307 | −0.16 | 1.00 | 32.9 | Au83 6%, Ag76 6%, Tl86 6% |
| up | 308 | 1.99 | 0.00 | 49.9 | Au81 5%, Au80 5%, Au82 5% |
| down | 306 | −0.27 | 1.00 | 31 | Tl89 7%, Tl88 6%, Au82 6% |
| down | 307 | −0.07 | 0.00 | 30.5 | Ag76 7%, Tl86 6%, Au83 6% |

The orbital that holds the hole, or part of it, spans 30.5 atoms and lies near the valence band's edge, so the hole has gone to the band. From this start the defect doesn't localise that carrier, so this isn't counted as a charge state of its own. The carrier is taken as free, which leaves out any weaker binding.

##### Charge −1

VASP printed this energy after each step of the relaxation, in eV, and then these last iterations.

```
   1 F= -.13611391E+04 E0= -.13611391E+04  d E =-.428397E-32
   1 F= -.13586519E+04 E0= -.13586519E+04  d E =-.135865E+04
   2 F= -.13615977E+04 E0= -.13615977E+04  d E =-.136160E+04
   3 F= -.13614886E+04 E0= -.13614886E+04  d E =-.136149E+04
   4 F= -.13616731E+04 E0= -.13616731E+04  d E =-.136167E+04
   5 F= -.13616524E+04 E0= -.13616524E+04  d E =-.136165E+04
   6 F= -.13616899E+04 E0= -.13616899E+04  d E =-.136169E+04
   7 F= -.13616896E+04 E0= -.13616896E+04  d E =-.136169E+04
   8 F= -.13616955E+04 E0= -.13616955E+04  d E =-.136170E+04
   9 F= -.13616946E+04 E0= -.13616946E+04  d E =-.136169E+04
  10 F= -.13616966E+04 E0= -.13616966E+04  d E =-.136170E+04
  11 F= -.13616960E+04 E0= -.13616960E+04  d E =-.136170E+04
  12 F= -.13616970E+04 E0= -.13616970E+04  d E =-.136170E+04
   1 F= -.13616963E+04 E0= -.13616963E+04  d E =-.354977E-12

       N       E                     dE             d eps       ncg     rms          rms(c)
DAV:   1    -0.136174768269E+04   -0.13617E+04   -0.34282E+00   656   0.405E+00    0.124E+00
DAV:   2    -0.136171259627E+04    0.35086E-01   -0.18644E-01   656   0.100E+00    0.800E-01
DAV:   3    -0.136169625966E+04    0.16337E-01   -0.45544E-02   720   0.659E-01    0.357E-01
DAV:   4    -0.136169667705E+04   -0.41739E-03   -0.29609E-02   720   0.403E-01    0.222E-01
DAV:   5    -0.136169626494E+04    0.41211E-03   -0.47177E-03   816   0.181E-01    0.120E-01
DAV:   6    -0.136169628883E+04   -0.23893E-04   -0.16492E-03   648   0.936E-02
   1 F= -.13616963E+04 E0= -.13616963E+04  d E =-.354977E-12

  free  energy   TOTEN  =     -1361.69628883 eV
  energy  without entropy=    -1361.69628883  energy(sigma->0) =    -1361.69628883
```

At this charge every ion could keep its nominal one. It started from the perfect crystal's positions, slightly shaken. In 14 steps F fell by 0.56 eV, E0 ended at −1361.6963 eV, and the largest force ended at 0.049 eV/Å. Its electrons are even in number, and this run had no unpaired spins. The relaxation and the second sampling of k took 11 min of wall time on 16 CPU cores.

Its atoms are O 1 to 54, As 55 to 72, Ag 73 to 78, Au 79 to 83 and Tl 84 to 89. These are the relaxed atoms nearest to the defect, and any others that moved far.

| Atom | From the defect (Å) | Offset x, y, z (Å) | Moved (Å) |
|---|---|---|---|
| O23 | 2.07 | 0.22 0.04 2.06 | 0.05 |
| O20 | 2.08 | −0.22 0.04 −2.07 | 0.05 |
| Ag77 | 2.75 | 2.32 −1.46 −0.04 | 0.17 |
| Ag74 | 2.75 | −2.33 −1.46 0.03 | 0.17 |
| Au83 | 3.15 | −0.01 −3.15 0.00 | 0.02 |
| Tl88 | 3.22 | 1.87 2.62 0.18 | 0.06 |
| O6 | 3.24 | −2.21 1.01 2.14 | 0.03 |
| Tl87 | 3.24 | −1.87 2.64 −0.19 | 0.05 |
| O51 | 3.25 | 2.21 1.02 −2.15 | 0.02 |
| O31 | 3.38 | 0.14 2.67 −2.07 | 0.02 |
| O52 | 3.38 | −0.13 2.67 2.07 | 0.02 |
| As65 | 3.40 | −0.68 1.24 3.09 | 0.07 |
| As71 | 3.41 | 0.68 1.24 −3.10 | 0.06 |
| O22 | 3.50 | 2.33 −1.56 2.09 | 0.02 |

VASP's levels round the last filled one were these, in eV.

```
 k-point     1 :       0.2300   -0.2300    0.2500
  band No.  band energies     occupation
    302       3.2887      2.00000
    303       3.3148      2.00000
    304       3.3728      2.00000
    305       3.4564      2.00000
    306       3.7231      2.00000
    307       3.9213      2.00000
    308       5.9881      0.00000
    309       6.6449      0.00000
    310       6.8417      0.00000
    311       6.8659      0.00000
    312       6.9956      0.00000
    313       7.0798      0.00000
```

The mean potential at the atoms differs from the perfect cell's so that +0.173 eV is added to each, and the perfect cell's highest filled level, 4.176 eV, is taken away. The shares are from VASP's projections on the atoms.

| Band | Level (eV) | Filling | Atoms spanned | Largest shares |
|---|---|---|---|---|
| 307 | −0.08 | 1.00 | 28.4 | Ag76 7%, Au83 7%, Tl86 6% |
| 308 | 1.98 | 0.00 | 49.2 | Au81 5%, Au80 5%, Au82 5% |

VASP's potentials at the atoms were these, in eV.

```
       1 -75.2229       2 -75.3455       3 -74.7672       4 -75.2165       5 -75.4610
       6 -74.6696       7 -75.1731       8 -74.7944       9 -75.4308      10 -75.1641
      11 -74.7389      12 -75.4303      13 -74.5982      14 -74.7411      15 -74.8353
      16 -74.5741      17 -74.8006      18 -74.7440      19 -75.0349      20 -74.2856
      21 -74.5927      22 -75.0017      23 -74.2946      24 -74.4571      25 -75.0262
      26 -74.7446      27 -75.4029      28 -75.0728      29 -74.5342      30 -75.3858
      31 -74.6688      32 -74.5882      33 -74.4494      34 -74.7583      35 -74.7389
      36 -74.7336      37 -75.1501      38 -75.4547      39 -74.7382      40 -75.1766
      41 -75.3328      42 -74.8258      43 -75.1869      44 -74.7667      45 -75.3859
      46 -75.1643      47 -74.7402      48 -75.3863      49 -74.7342      50 -74.6982
      51 -74.6669      52 -74.6544      53 -74.7807      54 -74.6255      55 -56.8343
      56 -56.8373      57 -56.8074      58 -56.7767      59 -56.8188      60 -56.7451
      61 -56.6885      62 -56.5088      63 -56.7693      64 -56.5055      65 -56.5380
      66 -56.7811      67 -56.8058      68 -56.7646      69 -56.7540      70 -56.8285
      71 -56.5328      72 -56.7244      73 -78.5500      74 -78.3335      75 -78.5176
      76 -78.5216      77 -78.3328      78 -78.5394      79 -73.9377      80 -73.9362
      81 -73.9604      82 -73.9504      83 -73.8880      84 -89.6163      85 -89.6725
      86 -89.5849      87 -89.5518      88 -89.5869      89 -89.5658
```

The point-charge model gives +0.170 eV for the images. Beyond 4.79 Å the 56 far atoms' potentials differ from the model's by +0.183 V, with a scatter of 0.041 V. So E_corr = 0.170 − (−1)(0.183) = +0.353 eV.

E_defect − E_perfect = −1361.6963 − (−1416.6984) = 55.002 eV.

With the second sampling of k the same atoms gave this.

```
   1 F= -.13617723E+04 E0= -.13617723E+04  d E =-.175016E-29
```

There the difference is −1361.7723 − (−1416.7814) = 55.009 eV. The error bar is √(0.007² + 0.041² + 0.001²), which is rounded to 0.04 eV.

Against the pure elements, with E_F = 0, E_f = 55.002 + (0.353) + (−50.383) + (−1)(3.884) = 1.09 ± 0.04 eV. It becomes 1.09 + (0.04) = 1.12 eV when O-rich and 1.09 + (0.03) = 1.12 eV when O-poor.

##### Its transition levels

Only charge −1 counts as a state of its own, so no level is found.

#### The Au interstitial, from void 5

##### Charge +1

VASP printed this energy after each step of the relaxation, in eV, and then these last iterations.

```
   1 F= -.14709204E+04 E0= -.14709204E+04  d E =-.317098E-29
   1 F= -.14706801E+04 E0= -.14706801E+04  d E =-.147068E+04
   2 F= -.14710721E+04 E0= -.14710721E+04  d E =-.147107E+04
   3 F= -.14710643E+04 E0= -.14710643E+04  d E =-.147106E+04
   4 F= -.14711340E+04 E0= -.14711340E+04  d E =-.147113E+04
   5 F= -.14711185E+04 E0= -.14711185E+04  d E =-.147112E+04
   6 F= -.14711457E+04 E0= -.14711457E+04  d E =-.147115E+04
   7 F= -.14711430E+04 E0= -.14711430E+04  d E =-.147114E+04
   8 F= -.14711511E+04 E0= -.14711511E+04  d E =-.147115E+04
   9 F= -.14711504E+04 E0= -.14711504E+04  d E =-.147115E+04
  10 F= -.14711547E+04 E0= -.14711547E+04  d E =-.147115E+04
  11 F= -.14711550E+04 E0= -.14711550E+04  d E =-.147116E+04
  12 F= -.14711577E+04 E0= -.14711577E+04  d E =-.147116E+04
  13 F= -.14711568E+04 E0= -.14711568E+04  d E =-.147116E+04
  14 F= -.14711592E+04 E0= -.14711592E+04  d E =-.147116E+04
   1 F= -.14711586E+04 E0= -.14711586E+04  d E =-.791813E-33

       N       E                     dE             d eps       ncg     rms          rms(c)
...
DAV:   2    -0.147117759157E+04    0.65896E-01   -0.33875E-01   676   0.154E+00    0.106E+00
DAV:   3    -0.147115930820E+04    0.18283E-01   -0.71943E-02   760   0.739E-01    0.569E-01
DAV:   4    -0.147115887588E+04    0.43232E-03   -0.37306E-02   808   0.494E-01    0.288E-01
DAV:   5    -0.147115855385E+04    0.32204E-03   -0.74314E-03   880   0.231E-01    0.161E-01
DAV:   6    -0.147115860329E+04   -0.49441E-04   -0.27159E-03   696   0.136E-01    0.737E-02
DAV:   7    -0.147115855315E+04    0.50133E-04   -0.23852E-04   368   0.518E-02
   1 F= -.14711586E+04 E0= -.14711586E+04  d E =-.791813E-33

  free  energy   TOTEN  =     -1471.15855315 eV
  energy  without entropy=    -1471.15855315  energy(sigma->0) =    -1471.15855315
```

At this charge every ion could keep its nominal one. It started from PET-MAD's structure, slightly shaken. In 16 steps F fell by 0.24 eV, E0 ended at −1471.1586 eV, and the largest force ended at 0.047 eV/Å. Its electrons are even in number, and this run had no unpaired spins. The relaxation and the second sampling of k took 18 min of wall time on 16 CPU cores.

Its atoms are O 1 to 54, As 55 to 72, Ag 73 to 78, Au 79 to 85 and Tl 86 to 91. These are the relaxed atoms nearest to the defect, and any others that moved far.

| Atom | From the defect (Å) | Offset x, y, z (Å) | Moved (Å) |
|---|---|---|---|
| Au85 (the defect's) | 0.00 | 0.00 0.00 0.00 |  |
| O37 | 2.07 | 0.09 −0.02 −2.06 | 0.07 |
| O22 | 2.07 | −0.11 −0.03 2.06 | 0.07 |
| Ag77 | 2.85 | 1.67 −2.31 0.10 | 2.83 |
| Au83 | 2.92 | −2.48 1.53 0.03 | 0.02 |
| Au84 | 2.95 | −2.48 −1.60 0.02 | 0.02 |
| Tl91 | 3.10 | 3.09 0.24 −0.10 | 0.32 |
| O54 | 3.34 | 0.21 2.58 2.11 | 0.03 |
| O51 | 3.34 | −0.25 2.58 −2.11 | 0.03 |
| O44 | 3.38 | −0.25 −2.63 −2.11 | 0.02 |
| O50 | 3.39 | 2.19 1.61 −2.03 | 0.04 |
| O29 | 3.40 | 0.22 −2.67 2.09 | 0.03 |
| O39 | 3.40 | 2.19 −1.65 −2.01 | 0.03 |
| O23 | 3.45 | −2.28 1.57 2.06 | 0.03 |
| Ag76 | 5.50 | 2.22 −5.03 0.06 | 0.77 |

These pairs are much closer than any of their kind in the perfect crystal: Ag–Ag at 2.78 Å.

VASP's levels round the last filled one were these, in eV.

```
 k-point     1 :       0.2300   -0.2300    0.2500
  band No.  band energies     occupation
    312       3.7379      2.00000
    313       3.7873      2.00000
    314       3.8551      2.00000
    315       3.9927      2.00000
    316       4.2583      2.00000
    317       4.4367      2.00000
    318       6.2351      0.00000
    319       6.8132      0.00000
    320       6.9716      0.00000
    321       7.1955      0.00000
    322       7.2622      0.00000
    323       7.3675      0.00000
```

The mean potential at the atoms differs from the perfect cell's so that −0.185 eV is added to each, and the perfect cell's highest filled level, 4.176 eV, is taken away. The shares are from VASP's projections on the atoms.

| Band | Level (eV) | Filling | Atoms spanned | Largest shares |
|---|---|---|---|---|
| 317 | 0.08 | 1.00 | 22.6 | Au85 11%, Tl91 8%, Au83 7% |
| 318 | 1.87 | 0.00 | 50.6 | Ag76 5%, Au79 5%, Au80 4% |

VASP's potentials at the atoms were these, in eV.

```
       1 -74.6628       2 -74.9614       3 -74.2026       4 -74.6490       5 -74.9633
       6 -74.3162       7 -74.6914       8 -74.2863       9 -74.9529      10 -74.7233
      11 -74.1949      12 -74.9247      13 -74.3189      14 -74.2665      15 -74.3214
      16 -74.2865      17 -74.3334      18 -74.2847      19 -74.8645      20 -75.0771
      21 -74.3615      22 -75.0957      23 -75.0199      24 -74.5684      25 -74.8019
      26 -74.3470      27 -75.0147      28 -74.5975      29 -74.5424      30 -75.0230
      31 -74.2907      32 -74.3968      33 -74.3743      34 -74.3015      35 -74.3846
      36 -74.2990      37 -75.0872      38 -74.9682      39 -74.6804      40 -74.8861
      41 -74.9979      42 -74.3343      43 -74.6027      44 -74.4333      45 -74.9766
      46 -74.7551      47 -74.3331      48 -75.0706      49 -74.2772      50 -74.3582
      51 -74.3922      52 -74.2855      53 -74.3867      54 -74.3336      55 -56.2434
      56 -56.2765      57 -56.3134      58 -56.2612      59 -56.2918      60 -56.2828
      61 -56.4408      62 -56.4124      63 -56.3061      64 -56.4057      65 -56.2976
      66 -56.2975      67 -56.4657      68 -56.4032      69 -56.3255      70 -56.3594
      71 -56.3475      72 -56.3446      73 -78.0023      74 -77.9838      75 -78.0272
      76 -78.0614      77 -78.0195      78 -78.0131      79 -73.3927      80 -73.5520
      81 -73.5275      82 -73.5410      83 -73.4204      84 -73.3718      85 -73.3384
      86 -89.0373      87 -89.0664      88 -89.3262      89 -89.1531      90 -89.0836
      91 -89.1856
```

The point-charge model gives +0.170 eV for the images. Beyond 4.79 Å the 56 far atoms' potentials differ from the model's by −0.171 V, with a scatter of 0.046 V. So E_corr = 0.170 − (+1)(−0.171) = +0.341 eV.

E_defect − E_perfect = −1471.1586 − (−1416.6984) = −54.460 eV.

With the second sampling of k the same atoms gave this.

```
   1 F= -.14712445E+04 E0= -.14712445E+04  d E =-.915686E-19
```

There the difference is −1471.2445 − (−1416.7814) = −54.463 eV. The error bar is √(0.003² + 0.046² + 0.002²), which is rounded to 0.05 eV.

Against the pure elements, with E_F = 0, E_f = −54.460 + (0.341) − (−50.383) + (+1)(3.884) = 0.15 ± 0.05 eV. It becomes 0.15 − (0.04) = 0.11 eV when O-rich and 0.15 − (0.03) = 0.11 eV when O-poor.

##### Charge 0

VASP printed this energy after each step of the relaxation, in eV, and then these last iterations.

```
   1 F= -.14643948E+04 E0= -.14643947E+04  d E =-.866611E-04  mag=     0.9980
   1 F= -.14639133E+04 E0= -.14639130E+04  d E =-.146391E+04  mag=     0.9866
   2 F= -.14648115E+04 E0= -.14648112E+04  d E =-.146481E+04  mag=     0.9863
   3 F= -.14647297E+04 E0= -.14647294E+04  d E =-.146473E+04  mag=     0.9809
   4 F= -.14648963E+04 E0= -.14648959E+04  d E =-.146490E+04  mag=     0.9824
   5 F= -.14648912E+04 E0= -.14648908E+04  d E =-.146489E+04  mag=     0.9816
   6 F= -.14649246E+04 E0= -.14649242E+04  d E =-.146492E+04  mag=     0.9822
   7 F= -.14649237E+04 E0= -.14649234E+04  d E =-.146492E+04  mag=     0.9828
   8 F= -.14649384E+04 E0= -.14649381E+04  d E =-.146494E+04  mag=     0.9832
   9 F= -.14649391E+04 E0= -.14649388E+04  d E =-.146494E+04  mag=     0.9844
  10 F= -.14649483E+04 E0= -.14649480E+04  d E =-.146495E+04  mag=     0.9857
  11 F= -.14649516E+04 E0= -.14649514E+04  d E =-.146495E+04  mag=     0.9878
  12 F= -.14649581E+04 E0= -.14649579E+04  d E =-.146496E+04  mag=     0.9888
  13 F= -.14649586E+04 E0= -.14649583E+04  d E =-.146496E+04  mag=     0.9887
  14 F= -.14649633E+04 E0= -.14649631E+04  d E =-.146496E+04  mag=     0.9880
  15 F= -.14649634E+04 E0= -.14649632E+04  d E =-.146496E+04  mag=     0.9881
  16 F= -.14649656E+04 E0= -.14649654E+04  d E =-.146497E+04  mag=     0.9883
  17 F= -.14649657E+04 E0= -.14649654E+04  d E =-.146497E+04  mag=     0.9883
  18 F= -.14649667E+04 E0= -.14649664E+04  d E =-.146497E+04  mag=     0.9880
   1 F= -.14649666E+04 E0= -.14649663E+04  d E =-.479519E-03  mag=     0.9881

       N       E                     dE             d eps       ncg     rms          rms(c)
...
DAV:   2    -0.146498841613E+04    0.10602E+00   -0.64052E-01  1360   0.238E+00    0.154E+00
DAV:   3    -0.146496546393E+04    0.22952E-01   -0.12167E-01  1520   0.964E-01    0.839E-01
DAV:   4    -0.146496711437E+04   -0.16504E-02   -0.76278E-02  1688   0.760E-01    0.412E-01
DAV:   5    -0.146496651171E+04    0.60266E-03   -0.17824E-02  1752   0.361E-01    0.245E-01
DAV:   6    -0.146496664571E+04   -0.13400E-03   -0.65353E-03  1408   0.204E-01    0.990E-02
DAV:   7    -0.146496657861E+04    0.67097E-04   -0.57266E-04   888   0.746E-02
   1 F= -.14649666E+04 E0= -.14649663E+04  d E =-.479519E-03  mag=     0.9881

  free  energy   TOTEN  =     -1464.96657861 eV
  energy  without entropy=    -1464.96609909  energy(sigma->0) =    -1464.96633885
```

It started from PET-MAD's structure, with the bonds round one or two ions bent to hold the extra charge, slightly shaken. In 20 steps F fell by 0.57 eV, E0 ended at −1464.9663 eV, and the largest force ended at 0.049 eV/Å. The cell's moment is 0.99 μB. The relaxation and the second sampling of k took 17 min of wall time on 16 CPU cores.

Its atoms are O 1 to 54, As 55 to 72, Ag 73 to 78, Au 79 to 85 and Tl 86 to 91. These are the relaxed atoms nearest to the defect, and any others that moved far or hold much spin, with the moments that VASP found in their spheres.

| Atom | From the defect (Å) | Offset x, y, z (Å) | Moved (Å) | Moment (μB) |
|---|---|---|---|---|
| Au85 (the defect's) | 0.00 | 0.00 0.00 0.00 |  | 0.03 |
| O37 | 2.07 | 0.07 0.03 −2.07 | 0.07 | 0.01 |
| O22 | 2.08 | −0.13 0.02 2.07 | 0.05 | 0.01 |
| Au83 | 2.94 | −2.49 1.57 0.01 | 0.02 | 0.03 |
| Au84 | 2.94 | −2.51 −1.54 0.01 | 0.02 | 0.03 |
| Tl91 | 3.05 | 3.04 0.23 −0.11 | 0.25 | 0.00 |
| Ag77 | 3.05 | 1.72 −2.52 0.04 | 3.09 | 0.03 |
| O29 | 3.35 | 0.18 −2.61 2.09 | 0.02 | 0.01 |
| O44 | 3.36 | −0.27 −2.59 −2.13 | 0.01 | 0.01 |
| O39 | 3.37 | 2.17 −1.59 −2.04 | 0.03 | 0.01 |
| O54 | 3.37 | 0.18 2.64 2.09 | 0.03 | 0.01 |
| O51 | 3.40 | −0.28 2.64 −2.12 | 0.04 | 0.01 |
| O50 | 3.41 | 2.17 1.67 −2.04 | 0.04 | 0.00 |
| O30 | 3.47 | −2.31 −1.56 2.05 | 0.02 | 0.01 |
| Ag76 | 5.72 | 1.96 −5.37 −0.01 | 1.22 | 0.04 |

These pairs are much closer than any of their kind in the perfect crystal: Ag–Ag at 2.86 Å and Ag–Ag at 3.62 Å.

VASP's levels round the last filled one were these, in eV.

```
 spin component 1
 k-point     1 :       0.2300   -0.2300    0.2500
  band No.  band energies     occupation
    313       3.7761      1.00000
    314       3.8255      1.00000
    315       3.9795      1.00000
    316       4.2545      1.00000
    317       4.4172      1.00000
    318       6.1639      0.99402
    319       6.7614      0.00000
    320       6.9403      0.00000
    321       7.1569      0.00000
    322       7.1862      0.00000
    323       7.3151      0.00000
    324       7.3735      0.00000
 spin component 2
 k-point     1 :       0.2300   -0.2300    0.2500
  band No.  band energies     occupation
    312       3.7542      1.00000
    313       3.7917      1.00000
    314       3.8456      1.00000
    315       3.9962      1.00000
    316       4.2782      1.00000
    317       4.4416      1.00000
    318       6.2350      0.00598
    319       6.8211      0.00000
    320       6.9902      0.00000
    321       7.1973      0.00000
    322       7.2329      0.00000
    323       7.3611      0.00000
```

The mean potential at the atoms differs from the perfect cell's so that −0.208 eV is added to each, and the perfect cell's highest filled level, 4.176 eV, is taken away. The shares are from VASP's projections on the atoms.

| Spin | Band | Level (eV) | Filling | Atoms spanned | Largest shares |
|---|---|---|---|---|---|
| up | 318 | 1.78 | 0.99 | 48.1 | Ag76 6%, Au79 5%, Au80 4% |
| up | 319 | 2.38 | 0.00 | 28.7 | Ag77 11%, Ag76 8%, Au81 6% |
| down | 317 | 0.06 | 1.00 | 20.7 | Au85 12%, Tl91 9%, Au82 7% |
| down | 318 | 1.85 | 0.01 | 50.1 | Ag76 5%, Au79 4%, Au80 4% |

The orbital that holds the electron, or part of it, spans 48.1 atoms and lies near the conduction band's edge, so the electron has gone to the band. From this start the defect doesn't localise that carrier, so this isn't counted as a charge state of its own. The carrier is taken as free, which leaves out any weaker binding.

##### Its transition levels

Only charge +1 counts as a state of its own, so no level is found.

#### The Au-on-Tl antisite, on site Tl1

##### Charge +2, started with one Tl oxidised by two

VASP printed this energy after each step of the relaxation, in eV, and then these last iterations.

```
   1 F= -.14116480E+04 E0= -.14116480E+04  d E =-.371263E-07
   1 F= -.14160977E+04 E0= -.14160972E+04  d E =-.141610E+04
   2 F= -.14183758E+04 E0= -.14183717E+04  d E =-.141838E+04
   3 F= -.14183561E+04 E0= -.14183552E+04  d E =-.141836E+04
   4 F= -.14185641E+04 E0= -.14185641E+04  d E =-.141856E+04
   5 F= -.14186695E+04 E0= -.14186695E+04  d E =-.141867E+04
   6 F= -.14191526E+04 E0= -.14191526E+04  d E =-.141915E+04
   7 F= -.14190975E+04 E0= -.14190975E+04  d E =-.141910E+04
   8 F= -.14193479E+04 E0= -.14193479E+04  d E =-.141935E+04
   9 F= -.14192586E+04 E0= -.14192586E+04  d E =-.141926E+04
  10 F= -.14193919E+04 E0= -.14193919E+04  d E =-.141939E+04
  11 F= -.14193496E+04 E0= -.14193496E+04  d E =-.141935E+04
  12 F= -.14194019E+04 E0= -.14194019E+04  d E =-.141940E+04
  13 F= -.14194000E+04 E0= -.14194000E+04  d E =-.141940E+04
  14 F= -.14194065E+04 E0= -.14194065E+04  d E =-.141941E+04
  15 F= -.14194042E+04 E0= -.14194042E+04  d E =-.141940E+04
  16 F= -.14194073E+04 E0= -.14194073E+04  d E =-.141941E+04
  17 F= -.14194047E+04 E0= -.14194047E+04  d E =-.141940E+04
  18 F= -.14194081E+04 E0= -.14194081E+04  d E =-.141941E+04
   1 F= -.14194064E+04 E0= -.14194064E+04  d E =-.418372E-06

       N       E                     dE             d eps       ncg     rms          rms(c)
...
DAV:   2    -0.141944061868E+04    0.67368E-01   -0.39107E-01   672   0.193E+00    0.113E+00
DAV:   3    -0.141941420962E+04    0.26409E-01   -0.66402E-02   680   0.838E-01    0.582E-01
DAV:   4    -0.141940650648E+04    0.77031E-02   -0.68206E-02   728   0.731E-01    0.316E-01
DAV:   5    -0.141940683128E+04   -0.32480E-03   -0.17776E-02   688   0.349E-01    0.231E-01
DAV:   6    -0.141940648301E+04    0.34827E-03   -0.46907E-03   672   0.163E-01    0.113E-01
DAV:   7    -0.141940644645E+04    0.36561E-04   -0.72742E-04   480   0.811E-02
   1 F= -.14194064E+04 E0= -.14194064E+04  d E =-.418372E-06

  free  energy   TOTEN  =     -1419.40644645 eV
  energy  without entropy=    -1419.40644603  energy(sigma->0) =    -1419.40644624
```

It started from the atoms of charge 0, with that cation's neighbours drawn in. In 20 steps F fell by 7.76 eV, E0 ended at −1419.4064 eV, and the largest force ended at 0.109 eV/Å. Its electrons are even in number, and this run had no unpaired spins. The relaxation and the second sampling of k took 28 min of wall time on 16 CPU cores.

Its atoms are O 1 to 54, As 55 to 72, Ag 73 to 78, Au 79 to 85 and Tl 86 to 90. These are the relaxed atoms nearest to the defect, and any others that moved far.

| Atom | From the defect (Å) | Offset x, y, z (Å) | Moved (Å) |
|---|---|---|---|
| Au85 (the defect's) | 0.00 | 0.00 0.00 0.00 | 0.39 |
| O52 | 2.51 | −1.69 −0.07 1.85 | 0.03 |
| O31 | 2.55 | −1.28 −0.06 −2.21 | 0.15 |
| O47 | 2.59 | 1.12 1.50 1.79 | 0.09 |
| O54 | 2.70 | 1.14 −1.65 1.81 | 0.04 |
| O8 | 2.94 | 0.73 1.59 −2.36 | 0.04 |
| Au80 | 2.97 | −1.51 2.54 −0.24 | 0.06 |
| O51 | 3.02 | 0.75 −1.72 −2.37 | 0.05 |
| Au83 | 3.05 | −1.49 −2.65 −0.23 | 0.08 |
| Ag78 | 3.14 | 3.13 −0.08 −0.23 | 0.24 |
| O48 | 3.41 | −1.35 2.56 1.79 | 0.03 |
| Tl89 | 3.49 | −3.47 −0.04 −0.38 | 0.06 |
| O23 | 3.52 | −1.34 −2.70 1.81 | 0.02 |
| As60 | 3.66 | −0.78 1.33 −3.32 | 0.05 |

VASP's levels round the last filled one were these, in eV.

```
 k-point     1 :       0.2300   -0.2300    0.2500
  band No.  band energies     occupation
    305       3.3364      2.00000
    306       3.3890      2.00000
    307       3.4545      2.00000
    308       3.5163      2.00000
    309       3.5911      2.00000
    310       3.8326      2.00000
    311       3.9646      0.00000
    312       5.8233      0.00000
    313       6.1819      0.00000
    314       6.7874      0.00000
    315       6.9389      0.00000
    316       6.9992      0.00000
```

The mean potential at the atoms differs from the perfect cell's so that +0.109 eV is added to each, and the perfect cell's highest filled level, 4.176 eV, is taken away. The shares are from VASP's projections on the atoms.

| Band | Level (eV) | Filling | Atoms spanned | Largest shares |
|---|---|---|---|---|
| 310 | −0.23 | 1.00 | 22.1 | Au83 10%, Tl89 9%, Au85 9% |
| 311 | −0.10 | 0.00 | 31.5 | Ag73 6%, Tl87 6%, Ag76 5% |
| 312 | 1.76 | 0.00 | 11.6 | Au85 27%, Au80 6%, Ag78 6% |

The orbital that holds the hole, or part of it, spans 31.5 atoms and lies near the valence band's edge, so the hole has gone to the band. From this start the defect doesn't localise that carrier, so this isn't counted as a charge state of its own. The carrier is taken as free, which leaves out any weaker binding.

##### Charge 0

VASP printed this energy after each step of the relaxation, in eV, and then these last iterations.

```
   1 F= -.14112900E+04 E0= -.14112900E+04  d E =-.358516E-16
   1 F= -.14112058E+04 E0= -.14112058E+04  d E =-.141121E+04
   2 F= -.14113615E+04 E0= -.14113615E+04  d E =-.141136E+04
   3 F= -.14113533E+04 E0= -.14113533E+04  d E =-.141135E+04
   4 F= -.14113807E+04 E0= -.14113807E+04  d E =-.141138E+04
   5 F= -.14113778E+04 E0= -.14113778E+04  d E =-.141138E+04
   6 F= -.14113878E+04 E0= -.14113878E+04  d E =-.141139E+04
   7 F= -.14113856E+04 E0= -.14113856E+04  d E =-.141139E+04
   8 F= -.14113891E+04 E0= -.14113891E+04  d E =-.141139E+04
   1 F= -.14113883E+04 E0= -.14113883E+04  d E =-.141307E-17
   1 F= -.14113895E+04 E0= -.14113895E+04  d E =-.187505E-17

       N       E                     dE             d eps       ncg     rms          rms(c)
DAV:   1    -0.141140932471E+04   -0.14114E+04   -0.12955E+00   688   0.257E+00    0.818E-01
DAV:   2    -0.141139613962E+04    0.13185E-01   -0.89030E-02   664   0.805E-01    0.535E-01
DAV:   3    -0.141139008189E+04    0.60577E-02   -0.17348E-02   744   0.389E-01    0.277E-01
DAV:   4    -0.141138963771E+04    0.44418E-03   -0.12587E-02   784   0.293E-01    0.151E-01
DAV:   5    -0.141138951266E+04    0.12505E-03   -0.24234E-03   680   0.129E-01    0.932E-02
DAV:   6    -0.141138950278E+04    0.98825E-05   -0.12274E-03   656   0.866E-02
   1 F= -.14113895E+04 E0= -.14113895E+04  d E =-.187505E-17

  free  energy   TOTEN  =     -1411.38950278 eV
  energy  without entropy=    -1411.38950278  energy(sigma->0) =    -1411.38950278
```

At this charge every ion could keep its nominal one. It started from PET-MAD's structure, slightly shaken. In 11 steps F fell by 0.10 eV, E0 ended at −1411.3895 eV, and the largest force ended at 0.028 eV/Å. Its electrons are even in number, and this run had no unpaired spins. The relaxation and the second sampling of k took 15 min of wall time on 16 CPU cores.

Its atoms are O 1 to 54, As 55 to 72, Ag 73 to 78, Au 79 to 85 and Tl 86 to 90. These are the relaxed atoms nearest to the defect, and any others that moved far.

| Atom | From the defect (Å) | Offset x, y, z (Å) | Moved (Å) |
|---|---|---|---|
| Au85 (the defect's) | 0.00 | 0.00 0.00 0.00 | 0.32 |
| O52 | 2.54 | −1.76 −0.04 1.83 | 0.02 |
| O47 | 2.59 | 1.06 1.54 1.79 | 0.08 |
| O31 | 2.60 | −1.37 −0.04 −2.21 | 0.13 |
| O54 | 2.65 | 1.07 −1.63 1.80 | 0.06 |
| O8 | 2.92 | 0.65 1.62 −2.34 | 0.05 |
| O51 | 2.97 | 0.67 −1.69 −2.35 | 0.05 |
| Ag78 | 3.01 | 3.00 −0.05 −0.22 | 0.29 |
| Au80 | 3.03 | −1.57 2.59 −0.24 | 0.05 |
| Au83 | 3.08 | −1.56 −2.64 −0.23 | 0.06 |
| O48 | 3.47 | −1.42 2.61 1.79 | 0.01 |
| O23 | 3.53 | −1.42 −2.68 1.80 | 0.02 |
| Tl89 | 3.54 | −3.52 −0.01 −0.38 | 0.04 |
| As60 | 3.68 | −0.85 1.36 −3.31 | 0.05 |

VASP's levels round the last filled one were these, in eV.

```
 k-point     1 :       0.2300   -0.2300    0.2500
  band No.  band energies     occupation
    306       3.4771      2.00000
    307       3.5511      2.00000
    308       3.5916      2.00000
    309       3.6608      2.00000
    310       3.9037      2.00000
    311       4.0669      2.00000
    312       5.7757      0.00000
    313       6.2039      0.00000
    314       6.7998      0.00000
    315       6.9598      0.00000
    316       7.0247      0.00000
    317       7.1845      0.00000
```

The mean potential at the atoms differs from the perfect cell's so that +0.069 eV is added to each, and the perfect cell's highest filled level, 4.176 eV, is taken away. The shares are from VASP's projections on the atoms.

| Band | Level (eV) | Filling | Atoms spanned | Largest shares |
|---|---|---|---|---|
| 311 | −0.04 | 1.00 | 26.4 | Ag73 9%, Tl87 7%, Au84 6% |
| 312 | 1.67 | 0.00 | 10.4 | Au85 29%, Ag78 7%, Au80 5% |

E_defect − E_perfect = −1411.3895 − (−1416.6984) = 5.309 eV.

With the second sampling of k the same atoms gave this.

```
   1 F= -.14114738E+04 E0= -.14114738E+04  d E =-.738147E-24
```

There the difference is −1411.4738 − (−1416.7814) = 5.308 eV. The error bar is √(0.001² + 0.001²), which is rounded to 0.01 eV.

Against the pure elements, with E_F = 0, E_f = 5.309 + (−52.815) − (−50.383) = 2.88 ± 0.01 eV. It becomes 2.88 + (−2.20) − (0.04) = 0.65 eV when O-rich and 2.88 + (−1.72) − (0.03) = 1.12 eV when O-poor.

##### Charge −1

VASP printed this energy after each step of the relaxation, in eV, and then these last iterations.

```
   1 F= -.14043438E+04 E0= -.14043438E+04  d E =-.317965E-18  mag=     1.0000
   1 F= -.14054173E+04 E0= -.14054173E+04  d E =-.140542E+04  mag=     1.0000
   2 F= -.14052451E+04 E0= -.14052451E+04  d E =-.140525E+04  mag=     1.0000
   3 F= -.14056304E+04 E0= -.14056304E+04  d E =-.140563E+04  mag=     1.0001
   4 F= -.14056304E+04 E0= -.14056304E+04  d E =-.140563E+04  mag=     1.0000
   5 F= -.14056787E+04 E0= -.14056787E+04  d E =-.140568E+04  mag=     1.0000
   6 F= -.14056717E+04 E0= -.14056717E+04  d E =-.140567E+04  mag=     1.0000
   7 F= -.14056917E+04 E0= -.14056917E+04  d E =-.140569E+04  mag=     1.0000
   8 F= -.14056883E+04 E0= -.14056883E+04  d E =-.140569E+04  mag=     1.0000
   9 F= -.14056953E+04 E0= -.14056953E+04  d E =-.140570E+04  mag=     1.0000
  10 F= -.14056935E+04 E0= -.14056935E+04  d E =-.140569E+04  mag=     1.0000
  11 F= -.14056963E+04 E0= -.14056963E+04  d E =-.140570E+04  mag=     1.0000
   1 F= -.14056960E+04 E0= -.14056960E+04  d E =-.490013E-19  mag=     1.0000

       N       E                     dE             d eps       ncg     rms          rms(c)
...
DAV:   2    -0.140571347739E+04    0.62106E-01   -0.29956E-01  1328   0.152E+00    0.873E-01
DAV:   3    -0.140569748785E+04    0.15990E-01   -0.70679E-02  1336   0.717E-01    0.461E-01
DAV:   4    -0.140569636187E+04    0.11260E-02   -0.31062E-02  1560   0.485E-01    0.254E-01
DAV:   5    -0.140569609377E+04    0.26810E-03   -0.64413E-03  1480   0.207E-01    0.145E-01
DAV:   6    -0.140569599099E+04    0.10278E-03   -0.21504E-03  1328   0.121E-01    0.652E-02
DAV:   7    -0.140569596134E+04    0.29652E-04   -0.19211E-04   720   0.418E-02
   1 F= -.14056960E+04 E0= -.14056960E+04  d E =-.490013E-19  mag=     1.0000

  free  energy   TOTEN  =     -1405.69596134 eV
  energy  without entropy=    -1405.69596134  energy(sigma->0) =    -1405.69596134
```

It has 1 electron more than the nominal charges would give. It started from the perfect crystal's positions, with the bonds round one or two ions bent to hold the extra charge, slightly shaken. In 13 steps F fell by 1.35 eV, E0 ended at −1405.6960 eV, and the largest force ended at 0.050 eV/Å. The cell's moment is 1.00 μB. The relaxation and the second sampling of k took 17 min of wall time on 16 CPU cores.

Its atoms are O 1 to 54, As 55 to 72, Ag 73 to 78, Au 79 to 85 and Tl 86 to 90. These are the relaxed atoms nearest to the defect, and any others that moved far or hold much spin, with the moments that VASP found in their spheres.

| Atom | From the defect (Å) | Offset x, y, z (Å) | Moved (Å) | Moment (μB) |
|---|---|---|---|---|
| Au85 (the defect's) | 0.00 | 0.00 0.00 0.00 | 0.28 | 0.26 |
| O52 | 2.62 | −1.78 0.01 1.92 | 0.05 | 0.01 |
| O54 | 2.67 | 1.03 −1.59 1.88 | 0.02 | 0.02 |
| O47 | 2.68 | 1.03 1.60 1.88 | 0.04 | 0.02 |
| O31 | 2.74 | −1.48 0.00 −2.31 | 0.03 | 0.03 |
| Ag78 | 2.81 | 2.80 0.00 −0.22 | 0.47 | 0.06 |
| O51 | 2.94 | 0.63 −1.62 −2.38 | 0.03 | 0.01 |
| O8 | 2.95 | 0.61 1.64 −2.38 | 0.02 | 0.01 |
| Au83 | 3.01 | −1.57 −2.56 −0.20 | 0.10 | 0.04 |
| Au80 | 3.03 | −1.58 2.58 −0.20 | 0.11 | 0.04 |
| Tl89 | 3.48 | −3.46 0.02 −0.35 | 0.06 | 0.01 |
| O23 | 3.53 | −1.44 −2.63 1.86 | 0.03 | 0.01 |
| O48 | 3.54 | −1.44 2.64 1.86 | 0.04 | 0.01 |
| O46 | 3.70 | 3.15 0.01 1.95 | 0.02 | 0.01 |

VASP's levels round the last filled one were these, in eV.

```
 spin component 1
 k-point     1 :       0.2300   -0.2300    0.2500
  band No.  band energies     occupation
    307       3.6221      1.00000
    308       3.6786      1.00000
    309       3.8064      1.00000
    310       3.9518      1.00000
    311       4.0510      1.00000
    312       5.6211      1.00000
    313       6.1483      0.00000
    314       6.7681      0.00000
    315       6.9357      0.00000
    316       7.0154      0.00000
    317       7.1666      0.00000
    318       7.1773      0.00000
 spin component 2
 k-point     1 :       0.2300   -0.2300    0.2500
  band No.  band energies     occupation
    306       3.6194      1.00000
    307       3.6779      1.00000
    308       3.8099      1.00000
    309       3.9002      1.00000
    310       4.0161      1.00000
    311       4.0719      1.00000
    312       5.8986      0.00000
    313       6.2400      0.00000
    314       6.8071      0.00000
    315       6.9517      0.00000
    316       7.0323      0.00000
    317       7.1887      0.00000
```

The mean potential at the atoms differs from the perfect cell's so that +0.064 eV is added to each, and the perfect cell's highest filled level, 4.176 eV, is taken away. The shares are from VASP's projections on the atoms.

| Spin | Band | Level (eV) | Filling | Atoms spanned | Largest shares |
|---|---|---|---|---|---|
| up | 312 | 1.51 | 1.00 | 8.5 | Au85 31%, Ag78 9%, Au80 6% |
| up | 313 | 2.04 | 0.00 | 47.1 | Au85 6%, Au83 5%, Au84 5% |
| down | 311 | −0.04 | 1.00 | 25.6 | Au85 8%, Ag76 8%, Ag73 7% |
| down | 312 | 1.79 | 0.00 | 17.2 | Au85 20%, Ag78 7%, Au80 6% |

VASP's potentials at the atoms were these, in eV.

```
       1 -75.0385       2 -75.2869       3 -74.5503       4 -75.0562       5 -75.2752
       6 -74.6316       7 -74.9157       8 -74.5468       9 -75.2823      10 -75.0285
      11 -74.5815      12 -75.2312      13 -74.5849      14 -74.6194      15 -74.6520
      16 -74.5419      17 -74.6590      18 -74.5573      19 -75.0323      20 -75.2429
      21 -74.6153      22 -75.0041      23 -75.2318      24 -74.6265      25 -75.0694
      26 -74.6789      27 -75.3336      28 -75.0521      29 -74.6033      30 -75.3118
      31 -74.5751      32 -74.5139      33 -74.6299      34 -74.5990      35 -74.6589
      36 -74.6251      37 -74.9866      38 -75.2476      39 -74.5188      40 -74.9800
      41 -75.2522      42 -74.6115      43 -74.9405      44 -74.6138      45 -75.1740
      46 -74.8655      47 -74.4905      48 -75.2136      49 -74.6227      50 -74.5545
      51 -74.5552      52 -74.5988      53 -74.5527      54 -74.4907      55 -56.6188
      56 -56.6854      57 -56.6232      58 -56.6180      59 -56.6395      60 -56.5479
      61 -56.6756      62 -56.5969      63 -56.6943      64 -56.6733      65 -56.6247
      66 -56.6735      67 -56.5838      68 -56.5931      69 -56.5415      70 -56.5654
      71 -56.5798      72 -56.6259      73 -78.3174      74 -78.3547      75 -78.3266
      76 -78.3200      77 -78.3242      78 -77.7298      79 -73.7279      80 -73.6167
      81 -73.6812      82 -73.6740      83 -73.6382      84 -73.7657      85 -71.7511
      86 -89.4584      87 -89.4784      88 -89.4610      89 -89.4603      90 -89.4646
```

The point-charge model gives +0.170 eV for the images. Beyond 4.79 Å the 49 far atoms' potentials differ from the model's by +0.035 V, with a scatter of 0.031 V. So E_corr = 0.170 − (−1)(0.035) = +0.205 eV.

E_defect − E_perfect = −1405.6960 − (−1416.6984) = 11.002 eV.

With the second sampling of k the same atoms gave this.

```
   1 F= -.14057782E+04 E0= -.14057782E+04  d E =-.218514E-14  mag=     1.0000
```

There the difference is −1405.7782 − (−1416.7814) = 11.003 eV. The error bar is √(0.001² + 0.031² + 0.001²), which is rounded to 0.03 eV.

Against the pure elements, with E_F = 0, E_f = 11.002 + (0.205) + (−52.815) − (−50.383) + (−1)(3.884) = 4.89 ± 0.03 eV. It becomes 4.89 + (−2.20) − (0.04) = 2.66 eV when O-rich and 4.89 + (−1.72) − (0.03) = 3.14 eV when O-poor.

##### Charge −2

VASP printed this energy after each step of the relaxation, in eV, and then these last iterations.

```
   1 F= -.13994776E+04 E0= -.13994776E+04  d E =-.135368E-26
   1 F= -.13996062E+04 E0= -.13996062E+04  d E =-.139961E+04
   2 F= -.13997439E+04 E0= -.13997439E+04  d E =-.139974E+04
   3 F= -.13997462E+04 E0= -.13997462E+04  d E =-.139975E+04
   4 F= -.13998174E+04 E0= -.13998174E+04  d E =-.139982E+04
   5 F= -.13998123E+04 E0= -.13998123E+04  d E =-.139981E+04
   6 F= -.13998409E+04 E0= -.13998409E+04  d E =-.139984E+04
   7 F= -.13998365E+04 E0= -.13998365E+04  d E =-.139984E+04
   8 F= -.13998503E+04 E0= -.13998503E+04  d E =-.139985E+04
   9 F= -.13998472E+04 E0= -.13998472E+04  d E =-.139985E+04
  10 F= -.13998528E+04 E0= -.13998528E+04  d E =-.139985E+04
  11 F= -.13998520E+04 E0= -.13998520E+04  d E =-.139985E+04
  12 F= -.13998553E+04 E0= -.13998553E+04  d E =-.139986E+04
  13 F= -.13998541E+04 E0= -.13998541E+04  d E =-.139985E+04
  14 F= -.13998567E+04 E0= -.13998567E+04  d E =-.139986E+04
   1 F= -.13998562E+04 E0= -.13998562E+04  d E =-.146286E-18

       N       E                     dE             d eps       ncg     rms          rms(c)
...
DAV:   2    -0.139988603635E+04    0.11031E+00   -0.56308E-01   660   0.185E+00    0.141E+00
DAV:   3    -0.139985547162E+04    0.30565E-01   -0.13140E-01   768   0.102E+00    0.681E-01
DAV:   4    -0.139985705335E+04   -0.15817E-02   -0.65999E-02   752   0.628E-01    0.376E-01
DAV:   5    -0.139985622531E+04    0.82804E-03   -0.10915E-02   840   0.289E-01    0.230E-01
DAV:   6    -0.139985633222E+04   -0.10691E-03   -0.58769E-03   664   0.190E-01    0.100E-01
DAV:   7    -0.139985619921E+04    0.13301E-03   -0.53233E-04   376   0.739E-02
   1 F= -.13998562E+04 E0= -.13998562E+04  d E =-.146286E-18

  free  energy   TOTEN  =     -1399.85619921 eV
  energy  without entropy=    -1399.85619921  energy(sigma->0) =    -1399.85619921
```

It has 2 electrons more than the nominal charges would give. It started from the perfect crystal's positions, slightly shaken. In 16 steps F fell by 0.38 eV, E0 ended at −1399.8562 eV, and the largest force ended at 0.059 eV/Å. Its electrons are even in number, and this run had no unpaired spins. The relaxation and the second sampling of k took 19 min of wall time on 16 CPU cores.

Its atoms are O 1 to 54, As 55 to 72, Ag 73 to 78, Au 79 to 85 and Tl 86 to 90. These are the relaxed atoms nearest to the defect, and any others that moved far.

| Atom | From the defect (Å) | Offset x, y, z (Å) | Moved (Å) |
|---|---|---|---|
| Au85 (the defect's) | 0.00 | 0.00 0.00 0.00 | 0.43 |
| O52 | 2.56 | −1.63 0.01 1.97 | 0.11 |
| Ag78 | 2.70 | 2.68 −0.04 −0.29 | 0.74 |
| O54 | 2.74 | 1.17 −1.60 1.89 | 0.04 |
| O47 | 2.74 | 1.16 1.61 1.89 | 0.05 |
| O31 | 2.77 | −1.39 0.00 −2.40 | 0.12 |
| Au83 | 2.92 | −1.42 −2.55 −0.21 | 0.13 |
| Au80 | 2.93 | −1.42 2.55 −0.21 | 0.13 |
| O51 | 3.00 | 0.77 −1.61 −2.41 | 0.05 |
| O8 | 3.00 | 0.75 1.62 −2.41 | 0.05 |
| Tl89 | 3.30 | −3.28 0.01 −0.37 | 0.10 |
| O23 | 3.49 | −1.30 −2.63 1.89 | 0.07 |
| O48 | 3.51 | −1.31 2.64 1.90 | 0.08 |
| As71 | 3.73 | −0.74 −1.38 −3.38 | 0.05 |

VASP's levels round the last filled one were these, in eV.

```
 k-point     1 :       0.2300   -0.2300    0.2500
  band No.  band energies     occupation
    307       3.7943      2.00000
    308       3.9430      2.00000
    309       4.0478      2.00000
    310       4.1055      2.00000
    311       4.1235      2.00000
    312       5.7646      2.00000
    313       6.1448      0.00000
    314       6.7520      0.00000
    315       6.9058      0.00000
    316       7.0252      0.00000
    317       7.1461      0.00000
    318       7.1644      0.00000
```

The mean potential at the atoms differs from the perfect cell's so that +0.048 eV is added to each, and the perfect cell's highest filled level, 4.176 eV, is taken away. The shares are from VASP's projections on the atoms.

| Band | Level (eV) | Filling | Atoms spanned | Largest shares |
|---|---|---|---|---|
| 312 | 1.64 | 1.00 | 11.5 | Au85 26%, Ag78 9%, Au80 7% |
| 313 | 2.02 | 0.00 | 37.1 | Au85 9%, Au83 6%, Au84 5% |

VASP's potentials at the atoms were these, in eV.

```
       1 -75.0688       2 -75.3051       3 -74.5819       4 -75.0984       5 -75.3273
       6 -74.6193       7 -74.8784       8 -74.5180       9 -75.3107      10 -75.0358
      11 -74.6230      12 -75.2240      13 -74.5503      14 -74.6595      15 -74.6851
      16 -74.5105      17 -74.6839      18 -74.5899      19 -75.0476      20 -75.1858
      21 -74.6408      22 -75.0045      23 -75.1170      24 -74.6015      25 -75.0975
      26 -74.7237      27 -75.3710      28 -75.0983      29 -74.6331      30 -75.3792
      31 -74.4844      32 -74.4317      33 -74.6112      34 -74.6417      35 -74.6356
      36 -74.6672      37 -74.9745      38 -75.2447      39 -74.4427      40 -74.9486
      41 -75.2493      42 -74.5854      43 -74.8456      44 -74.5776      45 -75.0600
      46 -74.6337      47 -74.4028      48 -75.0951      49 -74.6575      50 -74.5684
      51 -74.5367      52 -74.6021      53 -74.4622      54 -74.4036      55 -56.6423
      56 -56.7388      57 -56.6459      58 -56.6335      59 -56.6740      60 -56.5135
      61 -56.7169      62 -56.5636      63 -56.7381      64 -56.6960      65 -56.6151
      66 -56.7287      67 -56.5355      68 -56.5851      69 -56.4379      70 -56.4958
      71 -56.5669      72 -56.6102      73 -78.3277      74 -78.4113      75 -78.3748
      76 -78.3172      77 -78.3311      78 -77.2932      79 -73.7017      80 -73.4017
      81 -73.6611      82 -73.6554      83 -73.4650      84 -73.7877      85 -71.4757
      86 -89.5048      87 -89.5340      88 -89.4815      89 -89.4892      90 -89.4503
```

The point-charge model gives +0.680 eV for the images. Beyond 4.79 Å the 51 far atoms' potentials differ from the model's by −0.007 V, with a scatter of 0.048 V. So E_corr = 0.680 − (−2)(−0.007) = +0.665 eV.

E_defect − E_perfect = −1399.8562 − (−1416.6984) = 16.842 eV.

With the second sampling of k the same atoms gave this.

```
   1 F= -.13999352E+04 E0= -.13999352E+04  d E =-.142818E-35
```

There the difference is −1399.9352 − (−1416.7814) = 16.846 eV. The error bar is √(0.004² + 0.097² + 0.002²), which is rounded to 0.10 eV.

Against the pure elements, with E_F = 0, E_f = 16.842 + (0.665) + (−52.815) − (−50.383) + (−2)(3.884) = 7.31 ± 0.10 eV. It becomes 7.31 + (−2.20) − (0.04) = 5.08 eV when O-rich and 7.31 + (−1.72) − (0.03) = 5.55 eV when O-poor.

##### Its transition levels

Its lowest states cross where E_F = (4.89 − (2.88))/1 = 2.01 eV, from 0 to −1.

#### The Au-on-Ag antisite, on site Ag1

##### Charge +2, started with one Tl oxidised by two

VASP printed this energy after each step of the relaxation, in eV, and then these last iterations.

```
   1 F= -.14460574E+04 E0= -.14460574E+04  d E =-.681499E-11
   1 F= -.14508497E+04 E0= -.14508497E+04  d E =-.145085E+04
   2 F= -.14531653E+04 E0= -.14531653E+04  d E =-.145317E+04
   3 F= -.14528435E+04 E0= -.14528435E+04  d E =-.145284E+04
   4 F= -.14535564E+04 E0= -.14535564E+04  d E =-.145356E+04
   5 F= -.14537085E+04 E0= -.14537085E+04  d E =-.145371E+04
   6 F= -.14536565E+04 E0= -.14536565E+04  d E =-.145366E+04
   7 F= -.14538646E+04 E0= -.14538646E+04  d E =-.145386E+04
   8 F= -.14537243E+04 E0= -.14537243E+04  d E =-.145372E+04
   9 F= -.14539085E+04 E0= -.14539085E+04  d E =-.145391E+04
  10 F= -.14539045E+04 E0= -.14539045E+04  d E =-.145390E+04
  11 F= -.14539137E+04 E0= -.14539137E+04  d E =-.145391E+04
  12 F= -.14539094E+04 E0= -.14539094E+04  d E =-.145391E+04
  13 F= -.14539161E+04 E0= -.14539161E+04  d E =-.145392E+04
  14 F= -.14539129E+04 E0= -.14539129E+04  d E =-.145391E+04
  15 F= -.14539166E+04 E0= -.14539166E+04  d E =-.145392E+04
  16 F= -.14539153E+04 E0= -.14539153E+04  d E =-.145392E+04
  17 F= -.14539168E+04 E0= -.14539168E+04  d E =-.145392E+04
  18 F= -.14539156E+04 E0= -.14539156E+04  d E =-.145392E+04
   1 F= -.14539167E+04 E0= -.14539167E+04  d E =-.147686E-11

       N       E                     dE             d eps       ncg     rms          rms(c)
DAV:   1    -0.145394357100E+04   -0.14539E+04   -0.13712E+00   672   0.257E+00    0.921E-01
DAV:   2    -0.145392431536E+04    0.19256E-01   -0.12791E-01   656   0.104E+00    0.674E-01
DAV:   3    -0.145391875445E+04    0.55609E-02   -0.21600E-02   672   0.457E-01    0.329E-01
DAV:   4    -0.145391649490E+04    0.22595E-02   -0.15332E-02   720   0.330E-01    0.147E-01
DAV:   5    -0.145391668151E+04   -0.18661E-03   -0.42557E-03   664   0.152E-01    0.104E-01
DAV:   6    -0.145391665426E+04    0.27248E-04   -0.61639E-04   408   0.634E-02
   1 F= -.14539167E+04 E0= -.14539167E+04  d E =-.147686E-11

  free  energy   TOTEN  =     -1453.91665426 eV
  energy  without entropy=    -1453.91665426  energy(sigma->0) =    -1453.91665426
```

It started from the atoms of charge 0, with that cation's neighbours drawn in. In 20 steps F fell by 7.86 eV, E0 ended at −1453.9166 eV, and the largest force ended at 0.043 eV/Å. Its electrons are even in number, and this run had no unpaired spins. The relaxation and the second sampling of k took 30 min of wall time on 16 CPU cores.

Its atoms are O 1 to 54, As 55 to 72, Ag 73 to 77, Au 78 to 84 and Tl 85 to 90. These are the relaxed atoms nearest to the defect, and any others that moved far.

| Atom | From the defect (Å) | Offset x, y, z (Å) | Moved (Å) |
|---|---|---|---|
| Au82 (the defect's) | 0.00 | 0.00 0.00 0.00 | 0.02 |
| O22 | 2.05 | −0.10 0.00 2.04 | 0.09 |
| O37 | 2.05 | 0.12 0.00 −2.05 | 0.07 |
| Tl90 | 2.90 | 2.90 0.00 −0.07 | 0.11 |
| Au84 | 2.91 | −2.43 −1.61 0.02 | 0.04 |
| Au83 | 2.91 | −2.43 1.61 0.01 | 0.05 |
| O44 | 3.36 | −0.21 −2.61 −2.11 | 0.02 |
| O54 | 3.38 | 0.24 2.63 2.10 | 0.03 |
| O51 | 3.38 | −0.21 2.62 −2.12 | 0.03 |
| O29 | 3.38 | 0.23 −2.64 2.10 | 0.03 |
| O39 | 3.41 | 2.23 −1.62 −2.00 | 0.02 |
| O50 | 3.41 | 2.23 1.62 −2.01 | 0.02 |
| O23 | 3.43 | −2.24 1.60 2.04 | 0.03 |
| O30 | 3.45 | −2.25 −1.61 2.06 | 0.02 |

VASP's levels round the last filled one were these, in eV.

```
 k-point     1 :       0.2300   -0.2300    0.2500
  band No.  band energies     occupation
    306       3.3966      2.00000
    307       3.4875      2.00000
    308       3.5094      2.00000
    309       3.5316      2.00000
    310       3.6764      2.00000
    311       3.9872      2.00000
    312       4.1835      0.00000
    313       6.1208      0.00000
    314       6.7820      0.00000
    315       6.9410      0.00000
    316       7.0213      0.00000
    317       7.1969      0.00000
```

The mean potential at the atoms differs from the perfect cell's so that +0.030 eV is added to each, and the perfect cell's highest filled level, 4.176 eV, is taken away. The shares are from VASP's projections on the atoms.

| Band | Level (eV) | Filling | Atoms spanned | Largest shares |
|---|---|---|---|---|
| 311 | −0.16 | 1.00 | 32.3 | Tl87 7%, Au80 6%, Au79 5% |
| 312 | 0.04 | 0.00 | 30.3 | Au82 8%, Tl90 7%, Ag74 5% |

The orbital that holds the hole, or part of it, spans 30.3 atoms and lies near the valence band's edge, so the hole has gone to the band. From this start the defect doesn't localise that carrier, so this isn't counted as a charge state of its own. The carrier is taken as free, which leaves out any weaker binding.

##### Charge 0

VASP printed this energy after each step of the relaxation, in eV, and then these last iterations.

```
   1 F= -.14453525E+04 E0= -.14453525E+04  d E =-.663011E-26
   1 F= -.14452129E+04 E0= -.14452129E+04  d E =-.144521E+04
   2 F= -.14454421E+04 E0= -.14454421E+04  d E =-.144544E+04
   3 F= -.14454166E+04 E0= -.14454166E+04  d E =-.144542E+04
   4 F= -.14454616E+04 E0= -.14454616E+04  d E =-.144546E+04
   5 F= -.14454557E+04 E0= -.14454557E+04  d E =-.144546E+04
   6 F= -.14454653E+04 E0= -.14454653E+04  d E =-.144547E+04
   7 F= -.14454635E+04 E0= -.14454635E+04  d E =-.144546E+04
   8 F= -.14454661E+04 E0= -.14454661E+04  d E =-.144547E+04
   1 F= -.14454655E+04 E0= -.14454655E+04  d E =-.128296E-25
   1 F= -.14454662E+04 E0= -.14454662E+04  d E =-.213044E-25

       N       E                     dE             d eps       ncg     rms          rms(c)
DAV:   1    -0.144547551323E+04   -0.14455E+04   -0.59631E-01   672   0.181E+00    0.602E-01
DAV:   2    -0.144546998181E+04    0.55314E-02   -0.49024E-02   672   0.642E-01    0.380E-01
DAV:   3    -0.144546682311E+04    0.31587E-02   -0.71962E-03   752   0.266E-01    0.209E-01
DAV:   4    -0.144546623425E+04    0.58886E-03   -0.72119E-03   792   0.240E-01    0.104E-01
DAV:   5    -0.144546619361E+04    0.40634E-04   -0.15127E-03   656   0.986E-02
   1 F= -.14454662E+04 E0= -.14454662E+04  d E =-.213044E-25

  free  energy   TOTEN  =     -1445.46619361 eV
  energy  without entropy=    -1445.46619361  energy(sigma->0) =    -1445.46619361
```

At this charge every ion could keep its nominal one. It started from PET-MAD's structure, slightly shaken. In 11 steps F fell by 0.11 eV, E0 ended at −1445.4662 eV, and the largest force ended at 0.030 eV/Å. Its electrons are even in number, and this run had no unpaired spins. The relaxation and the second sampling of k took 8 min of wall time on 16 CPU cores.

Its atoms are O 1 to 54, As 55 to 72, Ag 73 to 77, Au 78 to 84 and Tl 85 to 90. These are the relaxed atoms nearest to the defect, and any others that moved far.

| Atom | From the defect (Å) | Offset x, y, z (Å) | Moved (Å) |
|---|---|---|---|
| Au82 (the defect's) | 0.00 | 0.00 0.00 0.00 | 0.02 |
| O22 | 2.06 | −0.13 0.00 2.05 | 0.07 |
| O37 | 2.06 | 0.09 0.00 −2.06 | 0.07 |
| Au84 | 2.94 | −2.49 −1.57 0.01 | 0.01 |
| Au83 | 2.94 | −2.49 1.57 0.01 | 0.02 |
| Tl90 | 2.97 | 2.97 0.01 −0.08 | 0.02 |
| O29 | 3.36 | 0.19 −2.62 2.09 | 0.02 |
| O51 | 3.36 | −0.26 2.61 −2.11 | 0.02 |
| O44 | 3.37 | −0.26 −2.61 −2.12 | 0.02 |
| O54 | 3.37 | 0.20 2.63 2.10 | 0.02 |
| O39 | 3.39 | 2.19 −1.63 −2.01 | 0.03 |
| O50 | 3.39 | 2.19 1.63 −2.02 | 0.02 |
| O23 | 3.46 | −2.29 1.60 2.05 | 0.02 |
| O30 | 3.46 | −2.29 −1.59 2.05 | 0.01 |

VASP's levels round the last filled one were these, in eV.

```
 k-point     1 :       0.2300   -0.2300    0.2500
  band No.  band energies     occupation
    307       3.5720      2.00000
    308       3.5834      2.00000
    309       3.6281      2.00000
    310       3.8024      2.00000
    311       4.0711      2.00000
    312       4.2812      2.00000
    313       6.1396      0.00000
    314       6.7918      0.00000
    315       6.9974      0.00000
    316       7.0167      0.00000
    317       7.2088      0.00000
    318       7.2290      0.00000
```

The mean potential at the atoms differs from the perfect cell's so that +0.001 eV is added to each, and the perfect cell's highest filled level, 4.176 eV, is taken away. The shares are from VASP's projections on the atoms.

| Band | Level (eV) | Filling | Atoms spanned | Largest shares |
|---|---|---|---|---|
| 312 | 0.11 | 1.00 | 21.5 | Au82 13%, Tl90 10%, Ag74 5% |
| 313 | 1.96 | 0.00 | 53.2 | Au78 5%, Au79 4%, Au81 4% |

E_defect − E_perfect = −1445.4662 − (−1416.6984) = −28.768 eV.

With the second sampling of k the same atoms gave this.

```
   1 F= -.14455479E+04 E0= -.14455479E+04  d E =-.238534E-13
```

There the difference is −1445.5479 − (−1416.7814) = −28.767 eV. The error bar is √(0.001² + 0.000²), which is rounded to 0.01 eV.

Against the pure elements, with E_F = 0, E_f = −28.768 + (−21.035) − (−50.383) = 0.58 ± 0.01 eV. It becomes 0.58 + (−0.45) − (0.04) = 0.10 eV when O-rich and 0.58 + (−0.21) − (0.03) = 0.34 eV when O-poor.

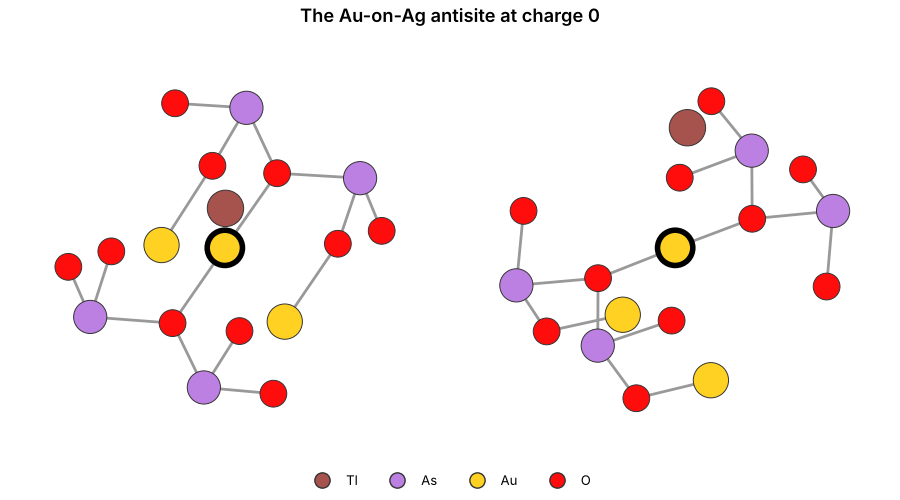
The relaxed atoms within 3.6 Å of the Au-on-Ag antisite at charge 0, in two views. The defect's own atom has a thick black ring. No atom here has moved over 0.1 Å.

##### Charge −1

VASP printed this energy after each step of the relaxation, in eV, and then these last iterations.

```
   1 F= -.14386124E+04 E0= -.14386124E+04  d E =-.653272E-05  mag=     0.9997
   1 F= -.14385465E+04 E0= -.14385462E+04  d E =-.143855E+04  mag=     0.9863
   2 F= -.14391806E+04 E0= -.14391803E+04  d E =-.143918E+04  mag=     0.9851
   3 F= -.14390009E+04 E0= -.14390006E+04  d E =-.143900E+04  mag=     0.9839
   4 F= -.14393277E+04 E0= -.14393273E+04  d E =-.143933E+04  mag=     0.9801
   5 F= -.14392813E+04 E0= -.14392809E+04  d E =-.143928E+04  mag=     0.9824
   6 F= -.14393496E+04 E0= -.14393492E+04  d E =-.143935E+04  mag=     0.9800
   7 F= -.14393485E+04 E0= -.14393482E+04  d E =-.143935E+04  mag=     0.9810
   8 F= -.14393565E+04 E0= -.14393561E+04  d E =-.143936E+04  mag=     0.9807
   9 F= -.14393547E+04 E0= -.14393543E+04  d E =-.143935E+04  mag=     0.9802
  10 F= -.14393579E+04 E0= -.14393576E+04  d E =-.143936E+04  mag=     0.9804
  11 F= -.14393571E+04 E0= -.14393567E+04  d E =-.143936E+04  mag=     0.9808
  12 F= -.14393582E+04 E0= -.14393578E+04  d E =-.143936E+04  mag=     0.9806
   1 F= -.14393575E+04 E0= -.14393571E+04  d E =-.743928E-03  mag=     0.9803

       N       E                     dE             d eps       ncg     rms          rms(c)
...
DAV:   2    -0.143937788952E+04    0.38776E-01   -0.23495E-01  1360   0.126E+00    0.814E-01
DAV:   3    -0.143936003928E+04    0.17850E-01   -0.41661E-02  1496   0.647E-01    0.423E-01
DAV:   4    -0.143935783114E+04    0.22081E-02   -0.36089E-02  1600   0.531E-01    0.224E-01
DAV:   5    -0.143935772701E+04    0.10413E-03   -0.68564E-03  1504   0.201E-01    0.153E-01
DAV:   6    -0.143935755006E+04    0.17695E-03   -0.32730E-03  1344   0.133E-01    0.604E-02
DAV:   7    -0.143935749955E+04    0.50509E-04   -0.23625E-04   720   0.465E-02
   1 F= -.14393575E+04 E0= -.14393571E+04  d E =-.743928E-03  mag=     0.9803

  free  energy   TOTEN  =     -1439.35749955 eV
  energy  without entropy=    -1439.35675562  energy(sigma->0) =    -1439.35712759
```

It started from the perfect crystal's positions, with the bonds round one or two ions bent to hold the extra charge, slightly shaken. In 14 steps F fell by 0.75 eV, E0 ended at −1439.3571 eV, and the largest force ended at 0.056 eV/Å. The cell's moment is 0.98 μB. The relaxation and the second sampling of k took 15 min of wall time on 16 CPU cores.

Its atoms are O 1 to 54, As 55 to 72, Ag 73 to 77, Au 78 to 84 and Tl 85 to 90. These are the relaxed atoms nearest to the defect, and any others that moved far or hold much spin, with the moments that VASP found in their spheres.

| Atom | From the defect (Å) | Offset x, y, z (Å) | Moved (Å) | Moment (μB) |
|---|---|---|---|---|
| Au82 (the defect's) | 0.00 | 0.00 0.00 0.00 | 0.03 | 0.03 |
| O22 | 2.06 | −0.13 0.00 2.06 | 0.05 | 0.01 |
| O37 | 2.06 | 0.09 0.00 −2.06 | 0.09 | 0.01 |
| Au83 | 2.93 | −2.49 1.56 −0.01 | 0.02 | 0.03 |
| Au84 | 2.94 | −2.49 −1.56 0.00 | 0.01 | 0.03 |
| Tl90 | 2.98 | 2.98 0.00 −0.10 | 0.03 | 0.00 |
| O29 | 3.35 | 0.19 −2.62 2.08 | 0.02 | 0.01 |
| O54 | 3.36 | 0.19 2.63 2.08 | 0.02 | 0.00 |
| O51 | 3.37 | −0.25 2.61 −2.12 | 0.03 | 0.01 |
| O44 | 3.38 | −0.26 −2.62 −2.12 | 0.04 | 0.01 |
| O39 | 3.41 | 2.19 −1.64 −2.03 | 0.03 | 0.01 |
| O50 | 3.41 | 2.19 1.64 −2.03 | 0.03 | 0.00 |
| O23 | 3.46 | −2.29 1.60 2.04 | 0.01 | 0.00 |
| O30 | 3.46 | −2.30 −1.59 2.05 | 0.01 | 0.01 |

VASP's levels round the last filled one were these, in eV.

```
 spin component 1
 k-point     1 :       0.2300   -0.2300    0.2500
  band No.  band energies     occupation
    308       3.5955      1.00000
    309       3.6429      1.00000
    310       3.8030      1.00000
    311       4.0764      1.00000
    312       4.2746      1.00000
    313       6.0812      0.99015
    314       6.7332      0.00000
    315       6.9785      0.00000
    316       6.9844      0.00000
    317       7.1438      0.00000
    318       7.1794      0.00000
    319       7.2964      0.00000
 spin component 2
 k-point     1 :       0.2300   -0.2300    0.2500
  band No.  band energies     occupation
    307       3.5903      1.00000
    308       3.6141      1.00000
    309       3.6654      1.00000
    310       3.8221      1.00000
    311       4.1008      1.00000
    312       4.3007      1.00000
    313       6.1472      0.00985
    314       6.7953      0.00000
    315       7.0161      0.00000
    316       7.0219      0.00000
    317       7.1945      0.00000
    318       7.2199      0.00000
```

The mean potential at the atoms differs from the perfect cell's so that −0.024 eV is added to each, and the perfect cell's highest filled level, 4.176 eV, is taken away. The shares are from VASP's projections on the atoms.

| Spin | Band | Level (eV) | Filling | Atoms spanned | Largest shares |
|---|---|---|---|---|---|
| up | 313 | 1.88 | 0.99 | 51.7 | Au78 5%, Au79 5%, Au81 4% |
| up | 314 | 2.53 | 0.00 | 51.4 | Au79 5%, Au78 5%, Au81 5% |
| down | 312 | 0.10 | 1.00 | 21.2 | Au82 13%, Tl90 9%, Au83 5% |
| down | 313 | 1.95 | 0.01 | 52 | Au78 5%, Au79 5%, Au81 4% |

The orbital that holds the electron, or part of it, spans 51.7 atoms and lies near the conduction band's edge, so the electron has gone to the band. From this start the defect doesn't localise that carrier, so this isn't counted as a charge state of its own. The carrier is taken as free, which leaves out any weaker binding.

##### Its transition levels

Only charge 0 counts as a state of its own, so no level is found.

#### The Au-on-As antisite, on site As1

##### Charge 0

VASP printed this energy after each step of the relaxation, in eV, and then these last iterations.

```
   1 F= -.14443358E+04 E0= -.14443358E+04  d E =-.499612E-25  mag=     0.0013
   1 F= -.14466548E+04 E0= -.14466548E+04  d E =-.144665E+04  mag=     0.0000
   2 F= -.14464692E+04 E0= -.14464692E+04  d E =-.144647E+04  mag=    -0.0000
   3 F= -.14469767E+04 E0= -.14469767E+04  d E =-.144698E+04  mag=     0.0000
   4 F= -.14468307E+04 E0= -.14468307E+04  d E =-.144683E+04  mag=     0.0000
   5 F= -.14470386E+04 E0= -.14470386E+04  d E =-.144704E+04  mag=    -0.0000
   6 F= -.14470206E+04 E0= -.14470206E+04  d E =-.144702E+04  mag=     0.0000
   7 F= -.14470485E+04 E0= -.14470485E+04  d E =-.144705E+04  mag=     0.0000
   8 F= -.14470369E+04 E0= -.14470369E+04  d E =-.144704E+04  mag=    -0.0000
   9 F= -.14470514E+04 E0= -.14470514E+04  d E =-.144705E+04  mag=     0.0000
  10 F= -.14470399E+04 E0= -.14470399E+04  d E =-.144704E+04  mag=     0.0000
  11 F= -.14470532E+04 E0= -.14470532E+04  d E =-.144705E+04  mag=    -0.0000
  12 F= -.14470509E+04 E0= -.14470509E+04  d E =-.144705E+04  mag=    -0.0000
  13 F= -.14470536E+04 E0= -.14470536E+04  d E =-.144705E+04  mag=    -0.0000
   1 F= -.14470526E+04 E0= -.14470526E+04  d E =-.777079E-12  mag=    -0.0000

       N       E                     dE             d eps       ncg     rms          rms(c)
...
DAV:   2    -0.144708173871E+04    0.49128E-01   -0.26695E-01  1376   0.127E+00    0.986E-01
DAV:   3    -0.144705487182E+04    0.26867E-01   -0.53663E-02  1392   0.713E-01    0.450E-01
DAV:   4    -0.144705299506E+04    0.18768E-02   -0.46197E-02  1552   0.518E-01    0.257E-01
DAV:   5    -0.144705271724E+04    0.27782E-03   -0.71006E-03  1488   0.208E-01    0.177E-01
DAV:   6    -0.144705265745E+04    0.59793E-04   -0.37783E-03  1360   0.137E-01    0.784E-02
DAV:   7    -0.144705258580E+04    0.71648E-04   -0.41167E-04   752   0.556E-02
   1 F= -.14470526E+04 E0= -.14470526E+04  d E =-.777079E-12  mag=    -0.0000

  free  energy   TOTEN  =     -1447.05258580 eV
  energy  without entropy=    -1447.05258580  energy(sigma->0) =    -1447.05258580
```

It has 4 holes more than the nominal charges would give. It started from PET-MAD's structure, with the bonds round one or two ions bent to hold the extra charge, slightly shaken. In 15 steps F fell by 2.72 eV, E0 ended at −1447.0526 eV, and the largest force ended at 0.067 eV/Å. The cell's moment is 0.00 μB. The relaxation and the second sampling of k took 24 min of wall time on 16 CPU cores.

Its atoms are O 1 to 54, As 55 to 71, Ag 72 to 77, Au 78 to 84 and Tl 85 to 90. These are the relaxed atoms nearest to the defect, and any others that moved far or hold much spin, with the moments that VASP found in their spheres.

| Atom | From the defect (Å) | Offset x, y, z (Å) | Moved (Å) | Moment (μB) |
|---|---|---|---|---|
| Au82 (the defect's) | 0.00 | 0.00 0.00 0.00 | 0.03 | 0.00 |
| O44 | 1.98 | −1.02 −1.34 1.04 | 0.17 | 0.00 |
| O47 | 1.98 | 1.02 −1.35 −1.03 | 0.17 | 0.00 |
| O39 | 1.98 | 1.62 −0.22 1.12 | 0.15 | 0.00 |
| O37 | 2.00 | −0.73 1.56 1.01 | 0.19 | 0.00 |
| O40 | 2.00 | 0.75 1.56 −1.00 | 0.20 | 0.00 |
| O48 | 2.02 | −1.71 −0.13 −1.05 | 0.18 | 0.00 |
| As69 | 2.86 | 2.47 −1.43 0.06 | 0.08 | 0.00 |
| As67 | 2.92 | 0.02 2.92 0.02 | 0.08 | 0.00 |
| As71 | 2.92 | −2.52 −1.47 0.04 | 0.07 | 0.00 |
| Ag72 | 3.53 | 0.71 1.48 −3.12 | 0.07 | 0.00 |
| Ag76 | 3.53 | −0.72 1.48 3.12 | 0.06 | 0.00 |
| Au79 | 3.55 | −1.76 −0.17 −3.08 | 0.03 | 0.00 |
| O42 | 3.55 | 3.42 −0.25 −0.94 | 0.05 | 0.00 |

These pairs are much closer than any of their kind in the perfect crystal: Au–As at 2.86 Å, Au–As at 2.92 Å and Au–As at 2.92 Å.

VASP's levels round the last filled one were these, in eV. The second spin's were the same.

```
 spin component 1
 k-point     1 :       0.2300   -0.2300    0.2500
  band No.  band energies     occupation
    310       3.5882      1.00000
    311       3.6127      1.00000
    312       3.6389      1.00000
    313       3.7821      1.00000
    314       4.0651      1.00000
    315       4.2151      1.00000
    316       5.4865      0.00000
    317       5.6545      0.00000
    318       6.2570      0.00000
    319       6.8959      0.00000
    320       7.0999      0.00000
    321       7.1563      0.00000
```

The mean potential at the atoms differs from the perfect cell's so that −0.039 eV is added to each, and the perfect cell's highest filled level, 4.176 eV, is taken away. The shares are from VASP's projections on the atoms.

| Band | Level (eV) | Filling | Atoms spanned | Largest shares |
|---|---|---|---|---|
| 315 | 0.00 | 1.00 | 32.7 | Ag77 6%, Ag74 6%, Ag76 6% |
| 316 | 1.27 | 0.00 | 4.7 | Au82 40%, O39 17%, O48 13% |
| 317 | 1.44 | 0.00 | 4.6 | Au82 40%, O44 12%, O40 12% |

E_defect − E_perfect = −1447.0526 − (−1416.6984) = −30.354 eV.

With the second sampling of k the same atoms gave this.

```
   1 F= -.14471278E+04 E0= -.14471278E+04  d E =-.167324E-16  mag=     0.0001
```

There the difference is −1447.1278 − (−1416.7814) = −30.346 eV. The error bar is √(0.008² + 0.002²), which is rounded to 0.01 eV.

Against the pure elements, with E_F = 0, E_f = −30.354 + (−14.596) − (−50.383) = 5.43 ± 0.01 eV. It becomes 5.43 + (−3.84) − (0.04) = 1.56 eV when O-rich and 5.43 + (−1.46) − (0.03) = 3.94 eV when O-poor.

##### Charge −1

VASP printed this energy after each step of the relaxation, in eV, and then these last iterations.

```
   1 F= -.14355559E+04 E0= -.14355554E+04  d E =-.102352E-02  mag=     0.9725
   1 F= -.14401554E+04 E0= -.14401516E+04  d E =-.144016E+04  mag=     1.1788
   2 F= -.14411931E+04 E0= -.14411931E+04  d E =-.144119E+04  mag=    -0.9997
   3 F= -.14416941E+04 E0= -.14416941E+04  d E =-.144169E+04  mag=    -1.0019
   4 F= -.14415357E+04 E0= -.14415357E+04  d E =-.144154E+04  mag=    -1.0010
   5 F= -.14419008E+04 E0= -.14419008E+04  d E =-.144190E+04  mag=    -1.0004
   6 F= -.14418765E+04 E0= -.14418765E+04  d E =-.144188E+04  mag=    -0.9996
   7 F= -.14419462E+04 E0= -.14419462E+04  d E =-.144195E+04  mag=    -1.0003
   8 F= -.14419426E+04 E0= -.14419426E+04  d E =-.144194E+04  mag=    -1.0005
   9 F= -.14419689E+04 E0= -.14419689E+04  d E =-.144197E+04  mag=    -1.0002
  10 F= -.14419640E+04 E0= -.14419640E+04  d E =-.144196E+04  mag=    -0.9999
  11 F= -.14419738E+04 E0= -.14419738E+04  d E =-.144197E+04  mag=    -0.9997
  12 F= -.14419716E+04 E0= -.14419716E+04  d E =-.144197E+04  mag=    -0.9991
  13 F= -.14419745E+04 E0= -.14419745E+04  d E =-.144197E+04  mag=    -1.0000
   1 F= -.14419739E+04 E0= -.14419739E+04  d E =-.337118E-18  mag=    -1.0000

       N       E                     dE             d eps       ncg     rms          rms(c)
...
DAV:   2    -0.144199305644E+04    0.46952E-01   -0.25433E-01  1360   0.147E+00    0.825E-01
DAV:   3    -0.144197687568E+04    0.16181E-01   -0.53177E-02  1440   0.670E-01    0.451E-01
DAV:   4    -0.144197447483E+04    0.24009E-02   -0.31295E-02  1624   0.514E-01    0.244E-01
DAV:   5    -0.144197417074E+04    0.30409E-03   -0.64764E-03  1496   0.196E-01    0.151E-01
DAV:   6    -0.144197393204E+04    0.23870E-03   -0.27091E-03  1392   0.143E-01    0.674E-02
DAV:   7    -0.144197388101E+04    0.51028E-04   -0.32383E-04   776   0.520E-02
   1 F= -.14419739E+04 E0= -.14419739E+04  d E =-.337118E-18  mag=    -1.0000

  free  energy   TOTEN  =     -1441.97388101 eV
  energy  without entropy=    -1441.97388101  energy(sigma->0) =    -1441.97388101
```

It has 3 holes more than the nominal charges would give. It started from the perfect crystal's positions, with the bonds round one or two ions bent to hold the extra charge, slightly shaken. In 15 steps F fell by 6.42 eV, E0 ended at −1441.9739 eV, and the largest force ended at 0.053 eV/Å. The cell's moment is −1.00 μB. The relaxation and the second sampling of k took 29 min of wall time on 16 CPU cores.

Its atoms are O 1 to 54, As 55 to 71, Ag 72 to 77, Au 78 to 84 and Tl 85 to 90. These are the relaxed atoms nearest to the defect, and any others that moved far or hold much spin, with the moments that VASP found in their spheres.

| Atom | From the defect (Å) | Offset x, y, z (Å) | Moved (Å) | Moment (μB) |
|---|---|---|---|---|
| Au82 (the defect's) | 0.00 | 0.00 0.00 0.00 | 0.09 | −0.36 |
| O37 | 1.99 | −0.77 1.56 0.98 | 0.25 | −0.01 |
| O47 | 1.99 | 1.02 −1.38 −1.01 | 0.16 | −0.04 |
| O44 | 2.00 | −1.08 −1.37 0.98 | 0.16 | −0.04 |
| O40 | 2.00 | 0.76 1.55 −1.02 | 0.26 | −0.01 |
| O39 | 2.21 | 1.73 −0.44 1.30 | 0.41 | −0.24 |
| O48 | 2.22 | −1.86 −0.22 −1.18 | 0.31 | −0.17 |
| As69 | 2.87 | 2.44 −1.51 0.08 | 0.10 | 0.01 |
| As67 | 2.89 | 0.00 2.89 −0.02 | 0.11 | 0.00 |
| As71 | 2.95 | −2.53 −1.51 −0.06 | 0.06 | 0.00 |
| Ag76 | 3.47 | −0.73 1.42 3.08 | 0.08 | 0.00 |
| Ag72 | 3.48 | 0.67 1.34 −3.14 | 0.05 | 0.00 |
| O42 | 3.52 | 3.38 −0.31 −0.94 | 0.05 | 0.00 |
| O41 | 3.55 | −1.54 2.99 −1.13 | 0.06 | 0.00 |

These pairs are much closer than any of their kind in the perfect crystal: Au–As at 2.87 Å and Au–As at 2.89 Å.

VASP's levels round the last filled one were these, in eV.

```
 spin component 1
 k-point     1 :       0.2300   -0.2300    0.2500
  band No.  band energies     occupation
    310       3.5759      1.00000
    311       3.6081      1.00000
    312       3.7083      1.00000
    313       3.8041      1.00000
    314       4.0734      1.00000
    315       4.2393      1.00000
    316       5.6242      0.00000
    317       6.1974      0.00000
    318       6.3520      0.00000
    319       6.9080      0.00000
    320       7.0747      0.00000
    321       7.1773      0.00000
 spin component 2
 k-point     1 :       0.2300   -0.2300    0.2500
  band No.  band energies     occupation
    311       3.5964      1.00000
    312       3.6634      1.00000
    313       3.7862      1.00000
    314       4.0552      1.00000
    315       4.2171      1.00000
    316       4.6530      1.00000
    317       6.0750      0.00000
    318       6.2731      0.00000
    319       6.9003      0.00000
    320       7.0601      0.00000
    321       7.1698      0.00000
    322       7.2425      0.00000
```

The mean potential at the atoms differs from the perfect cell's so that −0.066 eV is added to each, and the perfect cell's highest filled level, 4.176 eV, is taken away. The shares are from VASP's projections on the atoms.

| Spin | Band | Level (eV) | Filling | Atoms spanned | Largest shares |
|---|---|---|---|---|---|
| up | 315 | 0.00 | 1.00 | 30.9 | Ag76 8%, Tl90 7%, Ag77 5% |
| up | 316 | 1.38 | 0.00 | 4.3 | Au82 41%, O39 20%, O48 14% |
| down | 316 | 0.41 | 1.00 | 4.9 | Au82 36%, O39 19%, O48 17% |
| down | 317 | 1.83 | 0.00 | 5.7 | Au82 38%, O37 9%, O47 9% |

VASP's potentials at the atoms were these, in eV.

```
       1 -74.9178       2 -75.1836       3 -74.5102       4 -74.9363       5 -75.1568
       6 -74.5434       7 -74.9498       8 -74.5076       9 -75.2426      10 -74.9311
      11 -74.5005      12 -75.2046      13 -74.3236      14 -74.4054      15 -74.4962
      16 -74.4707      17 -74.5661      18 -74.4249      19 -74.9432      20 -75.1875
      21 -74.4968      22 -74.9873      23 -75.1957      24 -74.5456      25 -74.8969
      26 -74.5842      27 -75.0518      28 -74.9018      29 -74.4735      30 -75.1997
      31 -74.4345      32 -74.4417      33 -74.5795      34 -74.4620      35 -74.2859
      36 -74.3800      37 -74.7651      38 -74.9582      39 -73.7197      40 -74.6992
      41 -75.1125      42 -74.3632      43 -74.7323      44 -74.1657      45 -75.1365
      46 -74.7573      47 -74.1733      48 -74.4799      49 -74.4963      50 -74.4390
      51 -74.4341      52 -74.4232      53 -74.4523      54 -74.4893      55 -56.5650
      56 -56.5094      57 -56.5419      58 -56.5534      59 -56.4454      60 -56.4795
      61 -56.5731      62 -56.5672      63 -56.4458      64 -56.5514      65 -56.4962
      66 -56.5733      67 -56.3350      68 -56.4325      69 -56.0898      70 -56.4927
      71 -56.1839      72 -78.2421      73 -78.2967      74 -78.3212      75 -78.1579
      76 -78.2947      77 -78.2605      78 -73.6405      79 -73.6703      80 -73.7376
      81 -73.7338      82 -75.5479      83 -73.7127      84 -73.6765      85 -89.4053
      86 -89.3933      87 -89.3660      88 -89.4090      89 -89.3533      90 -89.2444
```

The point-charge model gives +0.170 eV for the images. Beyond 4.79 Å the 53 far atoms' potentials differ from the model's by −0.067 V, with a scatter of 0.041 V. So E_corr = 0.170 − (−1)(−0.067) = +0.103 eV.

E_defect − E_perfect = −1441.9739 − (−1416.6984) = −25.276 eV.

With the second sampling of k the same atoms gave this.

```
   1 F= -.14420486E+04 E0= -.14420486E+04  d E =-.829230E-22  mag=    -1.0000
```

There the difference is −1442.0486 − (−1416.7814) = −25.267 eV. The error bar is √(0.008² + 0.041² + 0.002²), which is rounded to 0.04 eV.

Against the pure elements, with E_F = 0, E_f = −25.276 + (0.103) + (−14.596) − (−50.383) + (−1)(3.884) = 6.73 ± 0.04 eV. It becomes 6.73 + (−3.84) − (0.04) = 2.86 eV when O-rich and 6.73 + (−1.46) − (0.03) = 5.24 eV when O-poor.

##### Charge −2

VASP printed this energy after each step of the relaxation, in eV, and then these last iterations.

```
   1 F= -.14302394E+04 E0= -.14302394E+04  d E =-.278724E-12  mag=     0.0004
   1 F= -.14341875E+04 E0= -.14341818E+04  d E =-.143419E+04  mag=    -0.0014
   1 F= -.14353126E+04 E0= -.14353126E+04  d E =-.113211E-05  mag=     2.0000
   1 F= -.14356131E+04 E0= -.14356131E+04  d E =-.178357E-22  mag=     2.0016
   1 F= -.14359961E+04 E0= -.14359961E+04  d E =-.136466E-25  mag=     2.0000
   1 F= -.14360838E+04 E0= -.14360838E+04  d E =-.105394E-33  mag=     2.0000
   1 F= -.14361449E+04 E0= -.14361449E+04  d E =-.533484E-31  mag=     2.0000
   1 F= -.14361782E+04 E0= -.14361782E+04  d E =-.137687E-15  mag=     2.0003
   1 F= -.14362078E+04 E0= -.14362078E+04  d E =-.354891E-27  mag=     2.0000
   1 F= -.14362099E+04 E0= -.14362099E+04  d E =-.571669E-26  mag=     2.0000
   1 F= -.14362218E+04 E0= -.14362218E+04  d E =-.202584E-18  mag=     2.0000
   1 F= -.14362201E+04 E0= -.14362201E+04  d E =-.267196E-21  mag=     2.0000
   1 F= -.14362251E+04 E0= -.14362251E+04  d E =-.450184E-20  mag=     2.0000
   1 F= -.14362224E+04 E0= -.14362224E+04  d E =-.327246E-16  mag=     2.0000
   1 F= -.14362267E+04 E0= -.14362267E+04  d E =-.535622E-17  mag=     2.0000
   1 F= -.14362181E+04 E0= -.14362181E+04  d E =-.388151E-26  mag=     2.0000
   1 F= -.14362271E+04 E0= -.14362271E+04  d E =-.172998E-23  mag=     2.0000

       N       E                     dE             d eps       ncg     rms          rms(c)
...
DAV:   4    -0.143623198901E+04    0.25346E-01   -0.23628E-01  1808   0.164E+00    0.670E-01
DAV:   5    -0.143623121817E+04    0.77084E-03   -0.60130E-02  1416   0.575E-01    0.459E-01
DAV:   6    -0.143622793997E+04    0.32782E-02   -0.19226E-02  1424   0.367E-01    0.188E-01
DAV:   7    -0.143622729945E+04    0.64053E-03   -0.27335E-03  1408   0.157E-01    0.123E-01
DAV:   8    -0.143622711479E+04    0.18466E-03   -0.15426E-03  1360   0.144E-01    0.710E-02
DAV:   9    -0.143622711404E+04    0.74338E-06   -0.48411E-04   808   0.606E-02
   1 F= -.14362271E+04 E0= -.14362271E+04  d E =-.172998E-23  mag=     2.0000

  free  energy   TOTEN  =     -1436.22711404 eV
  energy  without entropy=    -1436.22711404  energy(sigma->0) =    -1436.22711404
```

It has 2 holes more than the nominal charges would give. It started from the perfect crystal's positions, with the bonds round one or two ions bent to hold the extra charge, slightly shaken. In 17 steps F fell by 5.99 eV, E0 ended at −1436.2271 eV, and the largest force ended at 0.036 eV/Å. The cell's moment is 2.00 μB. The relaxation and the second sampling of k took 85 min of wall time on 16 CPU cores.

Its atoms are O 1 to 54, As 55 to 71, Ag 72 to 77, Au 78 to 84 and Tl 85 to 90. These are the relaxed atoms nearest to the defect, and any others that moved far or hold much spin, with the moments that VASP found in their spheres.

| Atom | From the defect (Å) | Offset x, y, z (Å) | Moved (Å) | Moment (μB) |
|---|---|---|---|---|
| Au82 (the defect's) | 0.00 | 0.00 0.00 0.00 | 0.01 | 0.88 |
| O44 | 2.11 | −1.18 −1.36 1.09 | 0.30 | 0.15 |
| O37 | 2.13 | −0.75 1.69 1.05 | 0.30 | 0.14 |
| O47 | 2.13 | 1.15 −1.38 −1.14 | 0.32 | 0.15 |
| O40 | 2.13 | 0.74 1.70 −1.05 | 0.31 | 0.13 |
| O39 | 2.15 | 1.73 −0.36 1.22 | 0.35 | 0.17 |
| O48 | 2.16 | −1.85 −0.18 −1.11 | 0.28 | 0.13 |
| As69 | 2.85 | 2.46 −1.44 0.03 | 0.10 | −0.01 |
| As71 | 2.93 | −2.55 −1.45 0.01 | 0.07 | 0.00 |
| As67 | 2.93 | 0.00 2.93 0.01 | 0.08 | 0.00 |
| Ag72 | 3.52 | 0.66 1.47 −3.13 | 0.07 | 0.01 |
| Ag76 | 3.55 | −0.72 1.55 3.11 | 0.13 | 0.01 |
| O42 | 3.57 | 3.44 −0.24 −0.95 | 0.08 | 0.00 |
| O43 | 3.58 | 1.84 −2.89 1.04 | 0.10 | 0.00 |

These pairs are much closer than any of their kind in the perfect crystal: Au–As at 2.85 Å and Au–As at 2.93 Å.

VASP's levels round the last filled one were these, in eV.

```
 spin component 1
 k-point     1 :       0.2300   -0.2300    0.2500
  band No.  band energies     occupation
    312       3.7339      1.00000
    313       3.8380      1.00000
    314       4.0629      1.00000
    315       4.2428      1.00000
    316       5.1607      1.00000
    317       5.4194      1.00000
    318       6.2186      0.00000
    319       6.8775      0.00000
    320       7.0431      0.00000
    321       7.1730      0.00000
    322       7.2118      0.00000
    323       7.2905      0.00000
 spin component 2
 k-point     1 :       0.2300   -0.2300    0.2500
  band No.  band energies     occupation
    310       3.6229      1.00000
    311       3.7620      1.00000
    312       3.8738      1.00000
    313       3.9477      1.00000
    314       4.1086      1.00000
    315       4.2988      1.00000
    316       6.2015      0.00000
    317       6.3458      0.00000
    318       6.6068      0.00000
    319       6.8927      0.00000
    320       7.0762      0.00000
    321       7.1892      0.00000
```

The mean potential at the atoms differs from the perfect cell's so that −0.089 eV is added to each, and the perfect cell's highest filled level, 4.176 eV, is taken away. The shares are from VASP's projections on the atoms.

| Spin | Band | Level (eV) | Filling | Atoms spanned | Largest shares |
|---|---|---|---|---|---|
| up | 316 | 0.90 | 1.00 | 4.4 | Au82 42%, O39 17%, O48 13% |
| up | 317 | 1.15 | 1.00 | 4.4 | Au82 42%, O40 12%, O44 11% |
| up | 318 | 1.95 | 0.00 | 48.4 | Au81 5%, Au80 5%, Au83 5% |
| down | 315 | 0.03 | 1.00 | 27.4 | Ag76 10%, Tl90 9%, Tl89 5% |
| down | 316 | 1.94 | 0.00 | 49.5 | Au80 5%, Au81 5%, Au83 5% |

VASP's potentials at the atoms were these, in eV.

```
       1 -75.0033       2 -75.2463       3 -74.5755       4 -75.0064       5 -75.1955
       6 -74.5946       7 -74.9595       8 -74.5710       9 -75.2584      10 -74.9716
      11 -74.5800      12 -75.2629      13 -74.2103      14 -74.4488      15 -74.5511
      16 -74.4489      17 -74.5992      18 -74.2240      19 -75.0142      20 -75.1755
      21 -74.5499      22 -75.0398      23 -75.2314      24 -74.5231      25 -74.9300
      26 -74.6330      27 -75.0449      28 -74.9237      29 -74.5098      30 -75.2665
      31 -74.4165      32 -74.4882      33 -74.6455      34 -74.4850      35 -74.2743
      36 -74.4322      37 -73.9613      38 -74.8783      39 -73.5852      40 -73.9274
      41 -75.0041      42 -74.3678      43 -74.6907      44 -73.5520      45 -75.1450
      46 -74.6487      47 -73.4859      48 -74.3832      49 -74.5639      50 -74.3518
      51 -74.1947      52 -74.4220      53 -74.4651      54 -74.5285      55 -56.6518
      56 -56.5717      57 -56.5156      58 -56.6237      59 -56.4719      60 -56.5246
      61 -56.6451      62 -56.6516      63 -56.4820      64 -56.5990      65 -56.5279
      66 -56.6329      67 -56.0571      68 -56.4531      69 -55.9521      70 -56.4452
      71 -56.0707      72 -78.2083      73 -78.3796      74 -78.4316      75 -78.2203
      76 -78.2575      77 -78.2789      78 -73.6704      79 -73.6609      80 -73.7982
      81 -73.7888      82 -73.9480      83 -73.7473      84 -73.6883      85 -89.4920
      86 -89.4291      87 -89.3630      88 -89.5219      89 -89.3022      90 -89.2748
```

The point-charge model gives +0.680 eV for the images. Beyond 4.79 Å the 53 far atoms' potentials differ from the model's by −0.082 V, with a scatter of 0.053 V. So E_corr = 0.680 − (−2)(−0.082) = +0.516 eV.

E_defect − E_perfect = −1436.2271 − (−1416.6984) = −19.529 eV.

With the second sampling of k the same atoms gave this.

```
   1 F= -.14362991E+04 E0= -.14362991E+04  d E =-.639502E-14  mag=     2.0000
```

There the difference is −1436.2991 − (−1416.7814) = −19.518 eV. The error bar is √(0.011² + 0.106² + 0.001²), which is rounded to 0.11 eV.

Against the pure elements, with E_F = 0, E_f = −19.529 + (0.516) + (−14.596) − (−50.383) + (−2)(3.884) = 9.01 ± 0.11 eV. It becomes 9.01 + (−3.84) − (0.04) = 5.13 eV when O-rich and 9.01 + (−1.46) − (0.03) = 7.51 eV when O-poor.

##### Charge −3

VASP printed this energy after each step of the relaxation, in eV, and then these last iterations.

```
   1 F= -.14241010E+04 E0= -.14241010E+04  d E =-.178940E-06  mag=     1.0000
   1 F= -.14287228E+04 E0= -.14287228E+04  d E =-.142872E+04  mag=     0.9517
   2 F= -.14291354E+04 E0= -.14291354E+04  d E =-.142914E+04  mag=     1.0029
   3 F= -.14296162E+04 E0= -.14296161E+04  d E =-.142962E+04  mag=     1.0000
   4 F= -.14296266E+04 E0= -.14296266E+04  d E =-.142963E+04  mag=     0.9993
   5 F= -.14299545E+04 E0= -.14299545E+04  d E =-.142995E+04  mag=     0.9926
   6 F= -.14297855E+04 E0= -.14297855E+04  d E =-.142979E+04  mag=     0.2938
   7 F= -.14300621E+04 E0= -.14300621E+04  d E =-.143006E+04  mag=    -1.0133
   8 F= -.14302310E+04 E0= -.14302310E+04  d E =-.143023E+04  mag=    -1.0059
   9 F= -.14303475E+04 E0= -.14303475E+04  d E =-.143035E+04  mag=    -1.0059
  10 F= -.14303971E+04 E0= -.14303971E+04  d E =-.143040E+04  mag=    -0.9982
  11 F= -.14304372E+04 E0= -.14304371E+04  d E =-.143044E+04  mag=    -0.9990
  12 F= -.14304770E+04 E0= -.14304770E+04  d E =-.143048E+04  mag=    -0.9972
  13 F= -.14305405E+04 E0= -.14305403E+04  d E =-.143054E+04  mag=    -0.9908
  14 F= -.14304815E+04 E0= -.14304815E+04  d E =-.143048E+04  mag=    -0.9967
  15 F= -.14306169E+04 E0= -.14306167E+04  d E =-.143062E+04  mag=    -0.9885
  16 F= -.14306046E+04 E0= -.14306045E+04  d E =-.143060E+04  mag=    -0.9956
  17 F= -.14306411E+04 E0= -.14306409E+04  d E =-.143064E+04  mag=    -0.9923
  18 F= -.14306352E+04 E0= -.14306351E+04  d E =-.143064E+04  mag=    -0.9913
  19 F= -.14306468E+04 E0= -.14306466E+04  d E =-.143065E+04  mag=    -0.9917
  20 F= -.14306451E+04 E0= -.14306449E+04  d E =-.143065E+04  mag=    -0.9922
  21 F= -.14306481E+04 E0= -.14306479E+04  d E =-.143065E+04  mag=    -0.9932
   1 F= -.14306472E+04 E0= -.14306471E+04  d E =-.305393E-03  mag=    -0.9929

       N       E                     dE             d eps       ncg     rms          rms(c)
...
DAV:   2    -0.143068280572E+04    0.83551E-01   -0.54156E-01  1400   0.241E+00    0.122E+00
DAV:   3    -0.143065422699E+04    0.28579E-01   -0.83467E-02  1592   0.871E-01    0.707E-01
DAV:   4    -0.143064811378E+04    0.61132E-02   -0.68807E-02  1768   0.798E-01    0.373E-01
DAV:   5    -0.143064793258E+04    0.18120E-03   -0.15594E-02  1456   0.298E-01    0.238E-01
DAV:   6    -0.143064735483E+04    0.57775E-03   -0.77779E-03  1408   0.217E-01    0.949E-02
DAV:   7    -0.143064722479E+04    0.13004E-03   -0.72079E-04  1040   0.851E-02
   1 F= -.14306472E+04 E0= -.14306471E+04  d E =-.305393E-03  mag=    -0.9929

  free  energy   TOTEN  =     -1430.64722479 eV
  energy  without entropy=    -1430.64691940  energy(sigma->0) =    -1430.64707209
```

It started from the perfect crystal's positions, with the bonds round one or two ions bent to hold the extra charge, slightly shaken. In 23 steps F fell by 6.55 eV, E0 ended at −1430.6471 eV, and the largest force ended at 0.059 eV/Å. The cell's moment is −0.99 μB. The relaxation and the second sampling of k took 48 min of wall time on 16 CPU cores.

Its atoms are O 1 to 54, As 55 to 71, Ag 72 to 77, Au 78 to 84 and Tl 85 to 90. These are the relaxed atoms nearest to the defect, and any others that moved far or hold much spin, with the moments that VASP found in their spheres.

| Atom | From the defect (Å) | Offset x, y, z (Å) | Moved (Å) | Moment (μB) |
|---|---|---|---|---|
| Au82 (the defect's) | 0.00 | 0.00 0.00 0.00 | 0.19 | −0.01 |
| O37 | 1.98 | −0.80 1.54 0.94 | 0.32 | −0.01 |
| O40 | 1.99 | 0.79 1.52 −1.01 | 0.34 | −0.01 |
| O47 | 1.99 | 1.01 −1.44 −0.94 | 0.22 | 0.00 |
| O44 | 2.01 | −1.12 −1.40 0.91 | 0.14 | 0.00 |
| O48 | 2.41 | −2.00 −0.32 −1.30 | 0.45 | 0.00 |
| O39 | 2.55 | 1.83 −0.80 1.58 | 0.83 | 0.00 |
| As67 | 2.85 | −0.01 2.85 −0.04 | 0.17 | −0.01 |
| As69 | 2.91 | 2.41 −1.63 0.16 | 0.21 | 0.00 |
| As71 | 2.99 | −2.54 −1.56 −0.15 | 0.10 | 0.00 |
| Ag76 | 3.39 | −0.75 1.34 3.02 | 0.08 | −0.01 |
| Ag72 | 3.41 | 0.66 1.19 −3.12 | 0.12 | −0.02 |
| O42 | 3.44 | 3.31 −0.38 −0.86 | 0.16 | −0.01 |
| O41 | 3.51 | −1.54 2.93 −1.16 | 0.09 | 0.00 |
| Ag75 | 4.38 | 1.64 −2.60 3.12 | 0.37 | −0.01 |
| O38 | 4.57 | 4.17 −1.57 1.03 | 0.30 | 0.00 |

These pairs are much closer than any of their kind in the perfect crystal: Au–As at 2.85 Å and Au–As at 2.91 Å.

VASP's levels round the last filled one were these, in eV.

```
 spin component 1
 k-point     1 :       0.2300   -0.2300    0.2500
  band No.  band energies     occupation
    311       3.7091      1.00000
    312       3.8040      1.00000
    313       3.8974      1.00000
    314       4.1093      1.00000
    315       4.2675      1.00000
    316       4.7915      1.00000
    317       6.2342      0.00361
    318       6.7182      0.00000
    319       6.9013      0.00000
    320       7.0492      0.00000
    321       7.1535      0.00000
    322       7.2265      0.00000
 spin component 2
 k-point     1 :       0.2300   -0.2300    0.2500
  band No.  band energies     occupation
    312       3.7876      1.00000
    313       3.8832      1.00000
    314       4.0884      1.00000
    315       4.2458      1.00000
    316       4.7827      1.00000
    317       6.1582      0.99639
    318       6.6897      0.00000
    319       6.8330      0.00000
    320       7.0124      0.00000
    321       7.1051      0.00000
    322       7.1735      0.00000
    323       7.2405      0.00000
```

The mean potential at the atoms differs from the perfect cell's so that −0.114 eV is added to each, and the perfect cell's highest filled level, 4.176 eV, is taken away. The shares are from VASP's projections on the atoms.

| Spin | Band | Level (eV) | Filling | Atoms spanned | Largest shares |
|---|---|---|---|---|---|
| up | 316 | 0.50 | 1.00 | 5 | Au82 34%, O48 20%, O39 18% |
| up | 317 | 1.94 | 0.00 | 45.7 | Au80 6%, Au81 6%, Au83 5% |
| down | 316 | 0.49 | 1.00 | 5 | Au82 35%, O48 20%, O39 18% |
| down | 317 | 1.87 | 1.00 | 43.4 | Au80 7%, Au81 6%, Au83 5% |
| down | 318 | 2.40 | 0.00 | 5.7 | Au82 39%, O40 8%, O44 8% |

The defect, or an ion beside it, has given up one or more of the electrons that its nominal charge would keep. The orbital that holds the electron, or part of it, spans 43.4 atoms and lies near the conduction band's edge, so the electron has gone to the band. From this start the defect doesn't localise that carrier, so this isn't counted as a charge state of its own. The carrier is taken as free, which leaves out any weaker binding.

##### Charge −4

VASP printed this energy after each step of the relaxation, in eV, and then these last iterations.

```
   1 F= -.14185569E+04 E0= -.14185498E+04  d E =-.142108E-01
   1 F= -.14225489E+04 E0= -.14225471E+04  d E =-.142255E+04
   2 F= -.14234246E+04 E0= -.14234246E+04  d E =-.142342E+04
   3 F= -.14238363E+04 E0= -.14238363E+04  d E =-.142384E+04
   4 F= -.14240265E+04 E0= -.14240265E+04  d E =-.142403E+04
   5 F= -.14242338E+04 E0= -.14242338E+04  d E =-.142423E+04
   6 F= -.14243376E+04 E0= -.14243376E+04  d E =-.142434E+04
   7 F= -.14243659E+04 E0= -.14243659E+04  d E =-.142437E+04
   8 F= -.14244113E+04 E0= -.14244113E+04  d E =-.142441E+04
   9 F= -.14244071E+04 E0= -.14244071E+04  d E =-.142441E+04
  10 F= -.14244384E+04 E0= -.14244384E+04  d E =-.142444E+04
  11 F= -.14244148E+04 E0= -.14244148E+04  d E =-.142441E+04
  12 F= -.14244509E+04 E0= -.14244509E+04  d E =-.142445E+04
  13 F= -.14244148E+04 E0= -.14244148E+04  d E =-.142441E+04
  14 F= -.14244530E+04 E0= -.14244530E+04  d E =-.142445E+04
  15 F= -.14244464E+04 E0= -.14244464E+04  d E =-.142445E+04
  16 F= -.14244516E+04 E0= -.14244516E+04  d E =-.142445E+04
  17 F= -.14244434E+04 E0= -.14244434E+04  d E =-.142444E+04
  18 F= -.14244489E+04 E0= -.14244489E+04  d E =-.142445E+04
  19 F= -.14244351E+04 E0= -.14244351E+04  d E =-.142444E+04
   1 F= -.14244359E+04 E0= -.14244359E+04  d E =-.185014E-19
   1 F= -.14244536E+04 E0= -.14244536E+04  d E =-.459702E-19

       N       E                     dE             d eps       ncg     rms          rms(c)
DAV:   1    -0.142445360205E+04   -0.14245E+04   -0.72584E-04   392   0.537E-02    0.658E-02
DAV:   2    -0.142445361330E+04   -0.11248E-04   -0.14350E-04   352   0.219E-02    0.504E-02
DAV:   3    -0.142445361694E+04   -0.36383E-05   -0.50279E-05   344   0.102E-02
   1 F= -.14244536E+04 E0= -.14244536E+04  d E =-.459702E-19

  free  energy   TOTEN  =     -1424.45361694 eV
  energy  without entropy=    -1424.45361694  energy(sigma->0) =    -1424.45361694
```

It started from the perfect crystal's positions, slightly shaken. In 22 steps F fell by 5.90 eV, E0 ended at −1424.4536 eV, and the largest force ended at 0.049 eV/Å. Its electrons are even in number, and this run had no unpaired spins. The relaxation and the second sampling of k took 30 min of wall time on 16 CPU cores.

Its atoms are O 1 to 54, As 55 to 71, Ag 72 to 77, Au 78 to 84 and Tl 85 to 90. These are the relaxed atoms nearest to the defect, and any others that moved far.

| Atom | From the defect (Å) | Offset x, y, z (Å) | Moved (Å) |
|---|---|---|---|
| Au82 (the defect's) | 0.00 | 0.00 0.00 0.00 | 0.19 |
| O37 | 1.98 | −0.80 1.55 0.94 | 0.33 |
| O40 | 1.99 | 0.80 1.52 −1.00 | 0.34 |
| O47 | 1.99 | 1.02 −1.43 −0.95 | 0.21 |
| O44 | 2.01 | −1.12 −1.40 0.91 | 0.15 |
| O48 | 2.40 | −1.99 −0.32 −1.31 | 0.45 |
| O39 | 2.54 | 1.85 −0.77 1.56 | 0.81 |
| As67 | 2.85 | 0.00 2.85 −0.04 | 0.16 |
| As69 | 2.92 | 2.42 −1.62 0.14 | 0.20 |
| As71 | 2.99 | −2.54 −1.56 −0.16 | 0.11 |
| Ag76 | 3.39 | −0.74 1.34 3.02 | 0.07 |
| Ag72 | 3.40 | 0.70 1.20 −3.11 | 0.13 |
| O42 | 3.46 | 3.33 −0.37 −0.88 | 0.15 |
| O41 | 3.51 | −1.53 2.94 −1.17 | 0.09 |
| Ag75 | 4.35 | 1.63 −2.60 3.09 | 0.37 |
| O38 | 4.58 | 4.18 −1.56 1.02 | 0.30 |

These pairs are much closer than any of their kind in the perfect crystal: Au–As at 2.85 Å and Au–As at 2.92 Å.

VASP's levels round the last filled one were these, in eV.

```
 k-point     1 :       0.2300   -0.2300    0.2500
  band No.  band energies     occupation
    312       3.8001      2.00000
    313       3.8855      2.00000
    314       4.1109      2.00000
    315       4.2517      2.00000
    316       4.7850      2.00000
    317       6.1491      2.00000
    318       6.6799      0.00000
    319       6.8084      0.00000
    320       7.0286      0.00000
    321       7.0881      0.00000
    322       7.1470      0.00000
    323       7.2308      0.00000
```

The mean potential at the atoms differs from the perfect cell's so that −0.138 eV is added to each, and the perfect cell's highest filled level, 4.176 eV, is taken away. The shares are from VASP's projections on the atoms.

| Band | Level (eV) | Filling | Atoms spanned | Largest shares |
|---|---|---|---|---|
| 316 | 0.47 | 1.00 | 5 | Au82 35%, O48 20%, O39 19% |
| 317 | 1.83 | 1.00 | 39.7 | Au80 8%, Au81 7%, Au83 5% |
| 318 | 2.37 | 0.00 | 5.7 | Au82 39%, O40 8%, O44 8% |

The defect, or an ion beside it, has given up one or more of the electrons that its nominal charge would keep. The orbital that holds the electron, or part of it, spans 39.7 atoms and lies near the conduction band's edge, so the electron has gone to the band. From this start the defect doesn't localise that carrier, so this isn't counted as a charge state of its own. The carrier is taken as free, which leaves out any weaker binding.

##### Its transition levels

Its lowest states cross where E_F = (6.73 − (5.43))/1 = 1.30 eV, from 0 to −1 and E_F = (9.01 − (6.73))/1 = 2.28 eV, from −1 to −2.

#### The O vacancy, on site O5

##### Charge +2

VASP printed this energy after each step of the relaxation, in eV, and then these last iterations.

```
   1 F= -.14156020E+04 E0= -.14156012E+04  d E =-.170697E-02
   1 F= -.14158405E+04 E0= -.14158405E+04  d E =-.141584E+04
   2 F= -.14164875E+04 E0= -.14164875E+04  d E =-.141649E+04
   3 F= -.14163538E+04 E0= -.14163538E+04  d E =-.141635E+04
   4 F= -.14168718E+04 E0= -.14168718E+04  d E =-.141687E+04
   5 F= -.14168027E+04 E0= -.14168027E+04  d E =-.141680E+04
   6 F= -.14169672E+04 E0= -.14169672E+04  d E =-.141697E+04
   7 F= -.14169405E+04 E0= -.14169405E+04  d E =-.141694E+04
   8 F= -.14169891E+04 E0= -.14169891E+04  d E =-.141699E+04
   9 F= -.14169837E+04 E0= -.14169837E+04  d E =-.141698E+04
  10 F= -.14169926E+04 E0= -.14169926E+04  d E =-.141699E+04
  11 F= -.14169896E+04 E0= -.14169896E+04  d E =-.141699E+04
  12 F= -.14169936E+04 E0= -.14169936E+04  d E =-.141699E+04
   1 F= -.14169926E+04 E0= -.14169926E+04  d E =-.765198E-28

       N       E                     dE             d eps       ncg     rms          rms(c)
...
DAV:   2    -0.141701580287E+04    0.48811E-01   -0.27494E-01   664   0.143E+00    0.884E-01
DAV:   3    -0.141699546324E+04    0.20340E-01   -0.58589E-02   736   0.752E-01    0.452E-01
DAV:   4    -0.141699313951E+04    0.23237E-02   -0.39128E-02   784   0.557E-01    0.251E-01
DAV:   5    -0.141699283538E+04    0.30413E-03   -0.77520E-03   784   0.226E-01    0.151E-01
DAV:   6    -0.141699266134E+04    0.17404E-03   -0.30163E-03   664   0.148E-01    0.618E-02
DAV:   7    -0.141699262755E+04    0.33787E-04   -0.27514E-04   368   0.465E-02
   1 F= -.14169926E+04 E0= -.14169926E+04  d E =-.765198E-28

  free  energy   TOTEN  =     -1416.99262755 eV
  energy  without entropy=    -1416.99262755  energy(sigma->0) =    -1416.99262755
```

At this charge every ion could keep its nominal one. It started from the perfect crystal's positions, slightly shaken. In 14 steps F fell by 1.39 eV, E0 ended at −1416.9926 eV, and the largest force ended at 0.070 eV/Å. Its electrons are even in number, and this run had no unpaired spins. The relaxation and the second sampling of k took 18 min of wall time on 16 CPU cores.

Its atoms are O 1 to 53, As 54 to 71, Ag 72 to 77, Au 78 to 83 and Tl 84 to 89. These are the relaxed atoms nearest to the defect, and any others that moved far.

| Atom | From the defect (Å) | Offset x, y, z (Å) | Moved (Å) |
|---|---|---|---|
| O38 | 2.07 | 0.50 −0.86 1.81 | 0.30 |
| As69 | 2.07 | −1.15 −1.32 1.11 | 0.26 |
| As58 | 2.08 | 1.74 0.34 1.09 | 0.28 |
| O46 | 2.49 | −2.32 −0.89 −0.15 | 0.15 |
| O5 | 2.57 | 2.39 −0.94 −0.06 | 0.10 |
| O45 | 2.60 | −0.39 −2.57 0.04 | 0.07 |
| O34 | 2.62 | 2.05 1.62 −0.09 | 0.04 |
| O48 | 2.75 | 0.93 1.64 2.01 | 0.01 |
| O39 | 2.79 | −1.92 0.00 2.02 | 0.03 |
| Tl85 | 2.87 | 0.33 1.60 −2.36 | 0.06 |
| O40 | 3.20 | −2.74 1.66 −0.09 | 0.04 |
| Au80 | 3.21 | 2.20 −0.99 −2.11 | 0.07 |
| O17 | 3.27 | −0.02 3.27 0.01 | 0.03 |
| Ag77 | 3.36 | −0.25 −2.61 −2.11 | 0.03 |

VASP's levels round the last filled one were these, in eV.

```
 k-point     1 :       0.2300   -0.2300    0.2500
  band No.  band energies     occupation
    303       3.4823      2.00000
    304       3.5378      2.00000
    305       3.5775      2.00000
    306       3.7033      2.00000
    307       3.9970      2.00000
    308       4.1609      2.00000
    309       5.5158      0.00000
    310       6.3521      0.00000
    311       6.6815      0.00000
    312       6.7976      0.00000
    313       7.0053      0.00000
    314       7.0408      0.00000
```

The mean potential at the atoms differs from the perfect cell's so that +0.097 eV is added to each, and the perfect cell's highest filled level, 4.176 eV, is taken away. The shares are from VASP's projections on the atoms.

| Band | Level (eV) | Filling | Atoms spanned | Largest shares |
|---|---|---|---|---|
| 308 | 0.08 | 1.00 | 27.9 | Ag73 8%, Ag76 7%, Ag74 7% |
| 309 | 1.44 | 0.00 | 22.1 | Au78 13%, As58 9%, As69 7% |

VASP's potentials at the atoms were these, in eV.

```
       1 -75.1434       2 -75.1414       3 -74.5123       4 -75.1357       5 -75.5600
       6 -74.4911       7 -74.9028       8 -74.6248       9 -75.2965      10 -74.9049
      11 -74.5260      12 -75.2579      13 -74.5020      14 -74.7002      15 -75.3538
      16 -74.5270      17 -74.6086      18 -74.5266      19 -74.8928      20 -75.1145
      21 -74.4396      22 -74.8710      23 -75.1295      24 -74.4928      25 -74.8803
      26 -74.5675      27 -75.2260      28 -74.9775      29 -74.4134      30 -75.2514
      31 -74.4685      32 -74.5356      33 -74.5057      34 -75.1902      35 -74.5464
      36 -74.6171      37 -75.0384      38 -76.2449      39 -75.0078      40 -75.1028
      41 -75.1345      42 -75.7300      43 -74.6708      44 -75.3537      45 -75.3022
      46 -75.2419      47 -75.2972      48 -75.0085      49 -74.4643      50 -74.5966
      51 -74.4490      52 -74.7719      53 -74.5596      54 -56.5825      55 -56.8172
      56 -56.5037      57 -56.4736      58 -57.2117      59 -56.5473      60 -56.4650
      61 -56.4778      62 -56.5432      63 -56.4473      64 -56.4491      65 -56.6744
      66 -56.7692      67 -56.5381      68 -56.7596      69 -57.2393      70 -56.4610
      71 -56.5138      72 -78.2878      73 -78.0942      74 -78.1525      75 -78.3555
      76 -78.1558      77 -78.2342      78 -73.6866      79 -73.7036      80 -73.7354
      81 -73.6559      82 -73.5708      83 -73.6215      84 -89.2518      85 -89.4865
      86 -89.3105      87 -89.1731      88 -89.3306      89 -89.3520
```

The point-charge model gives +0.680 eV for the images. Beyond 4.79 Å the 55 far atoms' potentials differ from the model's by +0.107 V, with a scatter of 0.068 V. So E_corr = 0.680 − (+2)(0.107) = +0.466 eV.

E_defect − E_perfect = −1416.9926 − (−1416.6984) = −0.294 eV.

With the second sampling of k the same atoms gave this.

```
   1 F= -.14170754E+04 E0= -.14170754E+04  d E =-.495486E-15
```

There the difference is −1417.0754 − (−1416.7814) = −0.294 eV. The error bar is √(0.000² + 0.137² + 0.002²), which is rounded to 0.14 eV.

Against the pure elements, with E_F = 0, E_f = −0.294 + (0.466) + (−5.676) + (+2)(3.884) = 2.26 ± 0.14 eV. It becomes 2.26 + (−0.32) = 1.94 eV when O-rich and 2.26 + (−1.19) = 1.07 eV when O-poor.

##### Charge +1

VASP printed this energy after each step of the relaxation, in eV, and then these last iterations.

```
   1 F= -.14115918E+04 E0= -.14115918E+04  d E =-.450069E-17  mag=     0.9997
   1 F= -.14114085E+04 E0= -.14114085E+04  d E =-.141141E+04  mag=     1.0000
   2 F= -.14119258E+04 E0= -.14119258E+04  d E =-.141193E+04  mag=     1.0000
   3 F= -.14118160E+04 E0= -.14118160E+04  d E =-.141182E+04  mag=     1.0000
   4 F= -.14119810E+04 E0= -.14119810E+04  d E =-.141198E+04  mag=     1.0000
   5 F= -.14120118E+04 E0= -.14120118E+04  d E =-.141201E+04  mag=     1.0000
   6 F= -.14120447E+04 E0= -.14120447E+04  d E =-.141204E+04  mag=     1.0000
   7 F= -.14120592E+04 E0= -.14120592E+04  d E =-.141206E+04  mag=     1.0000
   8 F= -.14120846E+04 E0= -.14120846E+04  d E =-.141208E+04  mag=     1.0000
   9 F= -.14120928E+04 E0= -.14120928E+04  d E =-.141209E+04  mag=     1.0000
  10 F= -.14120984E+04 E0= -.14120984E+04  d E =-.141210E+04  mag=     1.0000
  11 F= -.14121011E+04 E0= -.14121011E+04  d E =-.141210E+04  mag=     1.0000
  12 F= -.14121022E+04 E0= -.14121022E+04  d E =-.141210E+04  mag=     1.0000
  13 F= -.14121037E+04 E0= -.14121037E+04  d E =-.141210E+04  mag=     1.0000
  14 F= -.14121039E+04 E0= -.14121039E+04  d E =-.141210E+04  mag=     1.0000
  15 F= -.14121044E+04 E0= -.14121044E+04  d E =-.141210E+04  mag=     1.0000
  16 F= -.14121043E+04 E0= -.14121043E+04  d E =-.141210E+04  mag=     1.0000
   1 F= -.14121044E+04 E0= -.14121044E+04  d E =-.905301E-18  mag=     1.0000

       N       E                     dE             d eps       ncg     rms          rms(c)
...
DAV:   2    -0.141211398968E+04    0.17810E-01   -0.11791E-01  1368   0.908E-01    0.583E-01
DAV:   3    -0.141210587196E+04    0.81177E-02   -0.18680E-02  1392   0.472E-01    0.320E-01
DAV:   4    -0.141210465000E+04    0.12220E-02   -0.19242E-02  1688   0.431E-01    0.170E-01
DAV:   5    -0.141210461885E+04    0.31148E-04   -0.43098E-03  1424   0.157E-01    0.123E-01
DAV:   6    -0.141210447383E+04    0.14502E-03   -0.21051E-03  1344   0.109E-01    0.450E-02
DAV:   7    -0.141210443618E+04    0.37649E-04   -0.16082E-04   720   0.364E-02
   1 F= -.14121044E+04 E0= -.14121044E+04  d E =-.905301E-18  mag=     1.0000

  free  energy   TOTEN  =     -1412.10443618 eV
  energy  without entropy=    -1412.10443618  energy(sigma->0) =    -1412.10443618
```

It has 1 electron more than the nominal charges would give. It started from the perfect crystal's positions, slightly shaken. In 18 steps F fell by 0.51 eV, E0 ended at −1412.1044 eV, and the largest force ended at 0.032 eV/Å. The cell's moment is 1.00 μB. The relaxation and the second sampling of k took 27 min of wall time on 16 CPU cores.

Its atoms are O 1 to 53, As 54 to 71, Ag 72 to 77, Au 78 to 83 and Tl 84 to 89. These are the relaxed atoms nearest to the defect, and any others that moved far or hold much spin, with the moments that VASP found in their spheres.

| Atom | From the defect (Å) | Offset x, y, z (Å) | Moved (Å) | Moment (μB) |
|---|---|---|---|---|
| As58 | 1.82 | 1.55 0.31 0.91 | 0.10 | 0.21 |
| As69 | 2.13 | −1.14 −1.33 1.21 | 0.32 | 0.00 |
| O38 | 2.31 | 0.44 −1.02 2.03 | 0.16 | 0.12 |
| O46 | 2.48 | −2.31 −0.90 −0.08 | 0.14 | 0.01 |
| O45 | 2.60 | −0.38 −2.57 0.08 | 0.10 | 0.00 |
| O5 | 2.68 | 2.47 −1.03 −0.19 | 0.09 | 0.11 |
| O34 | 2.74 | 2.13 1.71 −0.12 | 0.10 | 0.10 |
| O48 | 2.74 | 0.92 1.67 1.98 | 0.05 | 0.09 |
| O39 | 2.86 | −1.96 0.00 2.08 | 0.10 | 0.00 |
| Tl85 | 2.88 | 0.32 1.62 −2.36 | 0.06 | 0.00 |
| O40 | 3.20 | −2.74 1.66 −0.07 | 0.03 | 0.00 |
| O17 | 3.29 | 0.00 3.29 −0.01 | 0.03 | 0.00 |
| Ag77 | 3.32 | −0.21 −2.57 −2.08 | 0.05 | 0.00 |
| Au80 | 3.33 | 2.27 −1.05 −2.20 | 0.06 | 0.01 |

VASP's levels round the last filled one were these, in eV.

```
 spin component 1
 k-point     1 :       0.2300   -0.2300    0.2500
  band No.  band energies     occupation
    304       3.5100      1.00000
    305       3.5352      1.00000
    306       3.6591      1.00000
    307       3.9462      1.00000
    308       4.0578      1.00000
    309       4.1921      1.00000
    310       6.0711      0.00000
    311       6.5458      0.00000
    312       6.8203      0.00000
    313       6.9665      0.00000
    314       7.0680      0.00000
    315       7.1775      0.00000
 spin component 2
 k-point     1 :       0.2300   -0.2300    0.2500
  band No.  band energies     occupation
    303       3.4602      1.00000
    304       3.5192      1.00000
    305       3.5538      1.00000
    306       3.6729      1.00000
    307       3.9828      1.00000
    308       4.1160      1.00000
    309       5.0788      0.00000
    310       6.1827      0.00000
    311       6.6100      0.00000
    312       6.8380      0.00000
    313       6.9767      0.00000
    314       7.0820      0.00000
```

The mean potential at the atoms differs from the perfect cell's so that +0.060 eV is added to each, and the perfect cell's highest filled level, 4.176 eV, is taken away. The shares are from VASP's projections on the atoms.

| Spin | Band | Level (eV) | Filling | Atoms spanned | Largest shares |
|---|---|---|---|---|---|
| up | 309 | 0.08 | 1.00 | 25.2 | As58 10%, Ag73 6%, O38 6% |
| up | 310 | 1.95 | 0.00 | 41.8 | As69 7%, Au78 6%, Au79 4% |
| down | 308 | 0.00 | 1.00 | 29.2 | Ag74 8%, Ag76 6%, Ag73 6% |
| down | 309 | 0.96 | 0.00 | 10.8 | As58 22%, O38 11%, O5 9% |

VASP's potentials at the atoms were these, in eV.

```
       1 -74.9849       2 -75.2230       3 -74.5198       4 -74.9772       5 -75.1917
       6 -74.5068       7 -74.8669       8 -74.6126       9 -75.2174      10 -74.9439
      11 -74.4795      12 -75.2361      13 -74.5452      14 -74.5849      15 -74.7874
      16 -74.5297      17 -74.5296      18 -74.5101      19 -74.9152      20 -75.1907
      21 -74.4693      22 -74.9074      23 -75.2189      24 -74.5232      25 -74.9238
      26 -74.5195      27 -75.2377      28 -74.9848      29 -74.4573      30 -75.1844
      31 -74.5209      32 -74.5529      33 -74.5206      34 -74.6531      35 -74.5976
      36 -74.5263      37 -75.0653      38 -75.5763      39 -74.9219      40 -75.0814
      41 -75.2038      42 -75.5803      43 -74.6839      44 -75.3290      45 -75.2123
      46 -75.1339      47 -75.3362      48 -74.5727      49 -74.4990      50 -74.5934
      51 -74.5199      52 -74.7770      53 -74.5803      54 -56.5503      55 -56.6040
      56 -56.5145      57 -56.5042      58 -56.0992      59 -56.5858      60 -56.4901
      61 -56.5297      62 -56.5490      63 -56.5095      64 -56.5104      65 -56.5045
      66 -56.7731      67 -56.5749      68 -56.7599      69 -57.0376      70 -56.5113
      71 -56.5770      72 -78.2968      73 -78.2010      74 -78.2138      75 -78.3535
      76 -78.2081      77 -78.2761      78 -73.7212      79 -73.7637      80 -73.7631
      81 -73.6928      82 -73.6548      83 -73.6632      84 -89.3268      85 -89.5400
      86 -89.3134      87 -89.2825      88 -89.4459      89 -89.3532
```

The point-charge model gives +0.170 eV for the images. Beyond 4.79 Å the 58 far atoms' potentials differ from the model's by +0.072 V, with a scatter of 0.051 V. So E_corr = 0.170 − (+1)(0.072) = +0.098 eV.

E_defect − E_perfect = −1412.1044 − (−1416.6984) = 4.594 eV.

With the second sampling of k the same atoms gave this.

```
   1 F= -.14121856E+04 E0= -.14121856E+04  d E =-.560618E-20  mag=     1.0000
```

There the difference is −1412.1856 − (−1416.7814) = 4.596 eV. The error bar is √(0.002² + 0.051² + 0.000²), which is rounded to 0.05 eV.

Against the pure elements, with E_F = 0, E_f = 4.594 + (0.098) + (−5.676) + (+1)(3.884) = 2.90 ± 0.05 eV. It becomes 2.90 + (−0.32) = 2.58 eV when O-rich and 2.90 + (−1.19) = 1.71 eV when O-poor.

##### Charge 0

VASP printed this energy after each step of the relaxation, in eV, and then these last iterations.

```
   1 F= -.14074699E+04 E0= -.14074699E+04  d E =-.747559E-16
   1 F= -.14073015E+04 E0= -.14073015E+04  d E =-.140730E+04
   2 F= -.14075967E+04 E0= -.14075967E+04  d E =-.140760E+04
   3 F= -.14075836E+04 E0= -.14075836E+04  d E =-.140758E+04
   4 F= -.14076477E+04 E0= -.14076477E+04  d E =-.140765E+04
   5 F= -.14076386E+04 E0= -.14076386E+04  d E =-.140764E+04
   6 F= -.14076602E+04 E0= -.14076602E+04  d E =-.140766E+04
   7 F= -.14076527E+04 E0= -.14076527E+04  d E =-.140765E+04
   8 F= -.14076649E+04 E0= -.14076649E+04  d E =-.140766E+04
   9 F= -.14076631E+04 E0= -.14076631E+04  d E =-.140766E+04
  10 F= -.14076653E+04 E0= -.14076653E+04  d E =-.140767E+04
   1 F= -.14076644E+04 E0= -.14076644E+04  d E =-.526783E-34
   1 F= -.14076655E+04 E0= -.14076655E+04  d E =-.304032E-34

       N       E                     dE             d eps       ncg     rms          rms(c)
DAV:   1    -0.140768347428E+04   -0.14077E+04   -0.12675E+00   696   0.241E+00    0.841E-01
DAV:   2    -0.140767035069E+04    0.13124E-01   -0.92440E-02   680   0.884E-01    0.522E-01
DAV:   3    -0.140766620921E+04    0.41415E-02   -0.13900E-02   712   0.346E-01    0.295E-01
DAV:   4    -0.140766562757E+04    0.58164E-03   -0.10768E-02   824   0.310E-01    0.150E-01
DAV:   5    -0.140766557984E+04    0.47730E-04   -0.24450E-03   672   0.125E-01    0.967E-02
DAV:   6    -0.140766553137E+04    0.48468E-04   -0.13191E-03   656   0.902E-02
   1 F= -.14076655E+04 E0= -.14076655E+04  d E =-.304032E-34

  free  energy   TOTEN  =     -1407.66553137 eV
  energy  without entropy=    -1407.66553137  energy(sigma->0) =    -1407.66553137
```

It has 2 electrons more than the nominal charges would give. It started from PET-MAD's structure, slightly shaken. In 13 steps F fell by 0.20 eV, E0 ended at −1407.6655 eV, and the largest force ended at 0.020 eV/Å. Its electrons are even in number, and this run had no unpaired spins. The relaxation and the second sampling of k took 12 min of wall time on 16 CPU cores.

Its atoms are O 1 to 53, As 54 to 71, Ag 72 to 77, Au 78 to 83 and Tl 84 to 89. These are the relaxed atoms nearest to the defect, and any others that moved far.

| Atom | From the defect (Å) | Offset x, y, z (Å) | Moved (Å) |
|---|---|---|---|
| As58 | 1.60 | 1.38 0.28 0.77 | 0.24 |
| As69 | 2.11 | −1.08 −1.31 1.25 | 0.32 |
| O46 | 2.47 | −2.30 −0.91 −0.05 | 0.17 |
| O38 | 2.50 | 0.41 −1.12 2.20 | 0.25 |
| O45 | 2.59 | −0.36 −2.57 0.09 | 0.11 |
| O34 | 2.73 | 2.10 1.73 −0.16 | 0.13 |
| O48 | 2.73 | 0.90 1.68 1.96 | 0.07 |
| O5 | 2.76 | 2.52 −1.09 −0.30 | 0.21 |
| O39 | 2.88 | −1.96 0.00 2.11 | 0.12 |
| Tl85 | 2.91 | 0.29 1.64 −2.38 | 0.08 |
| O40 | 3.21 | −2.75 1.66 −0.06 | 0.04 |
| Ag77 | 3.28 | −0.18 −2.54 −2.07 | 0.10 |
| O17 | 3.30 | −0.01 3.30 −0.02 | 0.04 |
| O15 | 3.38 | 2.86 −0.03 1.79 | 0.21 |

VASP's levels round the last filled one were these, in eV.

```
 k-point     1 :       0.2300   -0.2300    0.2500
  band No.  band energies     occupation
    304       3.4958      2.00000
    305       3.5372      2.00000
    306       3.6468      2.00000
    307       3.8978      2.00000
    308       4.0315      2.00000
    309       4.1293      2.00000
    310       6.0716      0.00000
    311       6.4998      0.00000
    312       6.8218      0.00000
    313       6.9316      0.00000
    314       7.0906      0.00000
    315       7.1456      0.00000
```

The mean potential at the atoms differs from the perfect cell's so that +0.024 eV is added to each, and the perfect cell's highest filled level, 4.176 eV, is taken away. The shares are from VASP's projections on the atoms.

| Band | Level (eV) | Filling | Atoms spanned | Largest shares |
|---|---|---|---|---|
| 309 | −0.02 | 1.00 | 31.2 | Ag73 7%, Ag75 6%, Au78 6% |
| 310 | 1.92 | 0.00 | 37.3 | As69 9%, Au78 6%, O38 4% |

E_defect − E_perfect = −1407.6655 − (−1416.6984) = 9.033 eV.

With the second sampling of k the same atoms gave this.

```
   1 F= -.14077483E+04 E0= -.14077483E+04  d E =-.144406E-11
```

There the difference is −1407.7483 − (−1416.7814) = 9.033 eV. The error bar is √(0.000² + 0.001²), which is rounded to 0.01 eV.

Against the pure elements, with E_F = 0, E_f = 9.033 + (−5.676) = 3.36 ± 0.01 eV. It becomes 3.36 + (−0.32) = 3.04 eV when O-rich and 3.36 + (−1.19) = 2.16 eV when O-poor.

##### Its transition levels

Its lowest states cross where E_F = (3.36 − (2.26))/2 = 0.55 eV, from +2 to 0.

#### The O interstitial, from void 6

##### Charge 0, started with one Tl oxidised by two

VASP printed this energy after each step of the relaxation, in eV, and then these last iterations.

```
   1 F= -.14057940E+04 E0= -.14057849E+04  d E =-.181355E-01
   1 F= -.14125241E+04 E0= -.14125240E+04  d E =-.141252E+04
   2 F= -.14161750E+04 E0= -.14161750E+04  d E =-.141617E+04
   3 F= -.14184047E+04 E0= -.14184047E+04  d E =-.141840E+04
   4 F= -.14193799E+04 E0= -.14193799E+04  d E =-.141938E+04
   5 F= -.14188092E+04 E0= -.14188092E+04  d E =-.141881E+04
   6 F= -.14199533E+04 E0= -.14199533E+04  d E =-.141995E+04
   7 F= -.14195429E+04 E0= -.14195429E+04  d E =-.141954E+04
   8 F= -.14201783E+04 E0= -.14201783E+04  d E =-.142018E+04
   9 F= -.14198517E+04 E0= -.14198517E+04  d E =-.141985E+04
  10 F= -.14202765E+04 E0= -.14202765E+04  d E =-.142028E+04
  11 F= -.14201892E+04 E0= -.14201892E+04  d E =-.142019E+04
  12 F= -.14203317E+04 E0= -.14203317E+04  d E =-.142033E+04
  13 F= -.14202313E+04 E0= -.14202313E+04  d E =-.142023E+04
  14 F= -.14203538E+04 E0= -.14203538E+04  d E =-.142035E+04
  15 F= -.14203444E+04 E0= -.14203444E+04  d E =-.142034E+04
  16 F= -.14203595E+04 E0= -.14203595E+04  d E =-.142036E+04
  17 F= -.14203550E+04 E0= -.14203550E+04  d E =-.142036E+04
  18 F= -.14203803E+04 E0= -.14203803E+04  d E =-.142038E+04
  19 F= -.14203741E+04 E0= -.14203741E+04  d E =-.142037E+04
  20 F= -.14203879E+04 E0= -.14203879E+04  d E =-.142039E+04
  21 F= -.14203726E+04 E0= -.14203726E+04  d E =-.142037E+04
  22 F= -.14203914E+04 E0= -.14203914E+04  d E =-.142039E+04
  23 F= -.14203821E+04 E0= -.14203821E+04  d E =-.142038E+04
  24 F= -.14203932E+04 E0= -.14203932E+04  d E =-.142039E+04
  25 F= -.14203854E+04 E0= -.14203854E+04  d E =-.142039E+04
  26 F= -.14203942E+04 E0= -.14203942E+04  d E =-.142039E+04
   1 F= -.14203919E+04 E0= -.14203919E+04  d E =-.703812E-21

       N       E                     dE             d eps       ncg     rms          rms(c)
...
DAV:   2    -0.142043410362E+04    0.82203E-01   -0.56853E-01   672   0.216E+00    0.145E+00
DAV:   3    -0.142040484296E+04    0.29261E-01   -0.69938E-02   688   0.851E-01    0.735E-01
DAV:   4    -0.142039130050E+04    0.13542E-01   -0.87658E-02   816   0.938E-01    0.340E-01
DAV:   5    -0.142039257878E+04   -0.12783E-02   -0.27078E-02   688   0.365E-01    0.264E-01
DAV:   6    -0.142039200540E+04    0.57338E-03   -0.67442E-03   688   0.181E-01    0.105E-01
DAV:   7    -0.142039194844E+04    0.56953E-04   -0.65869E-04   456   0.634E-02
   1 F= -.14203919E+04 E0= -.14203919E+04  d E =-.703812E-21

  free  energy   TOTEN  =     -1420.39194844 eV
  energy  without entropy=    -1420.39194844  energy(sigma->0) =    -1420.39194844
```

It has 2 holes more than the nominal charges would give. It started from the atoms of charge −1, with that cation's neighbours drawn in. In 28 steps F fell by 14.60 eV, E0 ended at −1420.3919 eV, and the largest force ended at 0.099 eV/Å. Its electrons are even in number, and this run had no unpaired spins. The relaxation and the second sampling of k took 20 min of wall time on 16 CPU cores.

Its atoms are O 1 to 55, As 56 to 73, Ag 74 to 79, Au 80 to 85 and Tl 86 to 91. These are the relaxed atoms nearest to the defect, and any others that moved far.

| Atom | From the defect (Å) | Offset x, y, z (Å) | Moved (Å) |
|---|---|---|---|
| O55 (the defect's) | 0.00 | 0.00 0.00 0.00 |  |
| Au81 | 1.92 | −0.38 1.88 0.03 | 0.32 |
| Tl90 | 2.17 | 1.78 −1.24 0.08 | 0.27 |
| O31 | 2.47 | −0.26 −1.14 −2.17 | 0.13 |
| Tl89 | 2.48 | −2.20 −1.14 −0.09 | 0.07 |
| O52 | 2.50 | −0.47 −1.13 2.18 | 0.10 |
| O45 | 2.66 | −0.55 1.63 −2.02 | 0.09 |
| O48 | 2.67 | −0.20 1.66 2.08 | 0.13 |
| O8 | 2.88 | 1.87 0.52 −2.13 | 0.03 |
| As61 | 3.14 | 0.37 0.27 −3.11 | 0.02 |
| O47 | 3.15 | 2.30 0.54 2.07 | 0.05 |
| As73 | 3.34 | −1.08 0.28 3.15 | 0.02 |
| O35 | 3.41 | −2.57 0.52 2.17 | 0.02 |
| O32 | 3.67 | −3.01 0.52 −2.05 | 0.03 |

VASP's levels round the last filled one were these, in eV.

```
 k-point     1 :       0.2300   -0.2300    0.2500
  band No.  band energies     occupation
    310       3.6029      2.00000
    311       3.6876      2.00000
    312       4.0082      2.00000
    313       4.1121      2.00000
    314       4.2267      2.00000
    315       4.6137      2.00000
    316       5.2296      0.00000
    317       6.1416      0.00000
    318       6.6937      0.00000
    319       7.0142      0.00000
    320       7.1049      0.00000
    321       7.1811      0.00000
```

The mean potential at the atoms differs from the perfect cell's so that −0.026 eV is added to each, and the perfect cell's highest filled level, 4.176 eV, is taken away. The shares are from VASP's projections on the atoms.

| Band | Level (eV) | Filling | Atoms spanned | Largest shares |
|---|---|---|---|---|
| 315 | 0.41 | 1.00 | 10.1 | O55 23%, Tl89 14%, Tl90 11% |
| 316 | 1.03 | 0.00 | 6.6 | Au81 31%, O55 21%, Au80 7% |

E_defect − E_perfect = −1420.3919 − (−1416.6984) = −3.694 eV.

With the second sampling of k the same atoms gave this.

```
   1 F= -.14203824E+04 E0= -.14203824E+04  d E =-.750641E-26
```

There the difference is −1420.3824 − (−1416.7814) = −3.601 eV. The error bar is √(0.093² + 0.005²), which is rounded to 0.09 eV.

Against the pure elements, with E_F = 0, E_f = −3.694 − (−5.676) = 1.98 ± 0.09 eV. It becomes 1.98 − (−0.32) = 2.30 eV when O-rich and 1.98 − (−1.19) = 3.18 eV when O-poor.

Another start ended at nearly the same energy, in 18 min of wall time on 16 CPU cores.

```
1 F= -.14203774E+04 E0= -.14203774E+04  d E =-.337062E-32  mag=     0.0000
```

##### Charge −1

VASP printed this energy after each step of the relaxation, in eV, and then these last iterations.

```
   1 F= -.14149844E+04 E0= -.14149844E+04  d E =-.392960E-15  mag=     0.9999
   1 F= -.14147850E+04 E0= -.14147850E+04  d E =-.141479E+04  mag=     0.9999
   2 F= -.14152459E+04 E0= -.14152459E+04  d E =-.141525E+04  mag=     1.0001
   3 F= -.14151446E+04 E0= -.14151446E+04  d E =-.141514E+04  mag=     0.9999
   4 F= -.14153091E+04 E0= -.14153091E+04  d E =-.141531E+04  mag=     1.0001
   5 F= -.14153012E+04 E0= -.14153012E+04  d E =-.141530E+04  mag=     0.9999
   6 F= -.14153272E+04 E0= -.14153272E+04  d E =-.141533E+04  mag=     1.0000
   7 F= -.14153213E+04 E0= -.14153213E+04  d E =-.141532E+04  mag=     1.0000
   8 F= -.14153320E+04 E0= -.14153320E+04  d E =-.141533E+04  mag=     1.0000
   9 F= -.14153298E+04 E0= -.14153298E+04  d E =-.141533E+04  mag=     1.0000
  10 F= -.14153332E+04 E0= -.14153332E+04  d E =-.141533E+04  mag=     1.0000
  11 F= -.14153325E+04 E0= -.14153325E+04  d E =-.141533E+04  mag=     1.0000
  12 F= -.14153334E+04 E0= -.14153334E+04  d E =-.141533E+04  mag=     1.0000
   1 F= -.14153328E+04 E0= -.14153328E+04  d E =-.476382E-27  mag=     1.0000

       N       E                     dE             d eps       ncg     rms          rms(c)
...
DAV:   2    -0.141535724652E+04    0.44836E-01   -0.27010E-01  1352   0.134E+00    0.900E-01
DAV:   3    -0.141533583393E+04    0.21413E-01   -0.52994E-02  1576   0.758E-01    0.477E-01
DAV:   4    -0.141533325407E+04    0.25799E-02   -0.46947E-02  1632   0.634E-01    0.262E-01
DAV:   5    -0.141533305491E+04    0.19916E-03   -0.99435E-03  1472   0.240E-01    0.184E-01
DAV:   6    -0.141533281061E+04    0.24430E-03   -0.41777E-03  1360   0.153E-01    0.723E-02
DAV:   7    -0.141533275289E+04    0.57722E-04   -0.36056E-04   752   0.499E-02
   1 F= -.14153328E+04 E0= -.14153328E+04  d E =-.476382E-27  mag=     1.0000

  free  energy   TOTEN  =     -1415.33275289 eV
  energy  without entropy=    -1415.33275289  energy(sigma->0) =    -1415.33275289
```

It has 1 hole more than the nominal charges would give. It started from PET-MAD's structure, with the bonds round one or two ions bent to hold the extra charge, slightly shaken. In 14 steps F fell by 0.35 eV, E0 ended at −1415.3328 eV, and the largest force ended at 0.056 eV/Å. The cell's moment is 1.00 μB. The relaxation and the second sampling of k took 18 min of wall time on 16 CPU cores.

Its atoms are O 1 to 55, As 56 to 73, Ag 74 to 79, Au 80 to 85 and Tl 86 to 91. These are the relaxed atoms nearest to the defect, and any others that moved far or hold much spin, with the moments that VASP found in their spheres.

| Atom | From the defect (Å) | Offset x, y, z (Å) | Moved (Å) | Moment (μB) |
|---|---|---|---|---|
| O55 (the defect's) | 0.00 | 0.00 0.00 0.00 |  | 0.27 |
| Au81 | 2.00 | 0.00 2.00 0.00 | 0.37 | 0.36 |
| Tl90 | 2.25 | 1.98 −1.05 0.06 | 0.12 | 0.01 |
| Tl89 | 2.25 | −2.00 −1.05 −0.06 | 0.15 | 0.01 |
| O52 | 2.47 | −0.08 −1.07 2.22 | 0.16 | 0.00 |
| O31 | 2.48 | 0.10 −1.08 −2.23 | 0.16 | 0.00 |
| O45 | 2.73 | −0.18 1.68 −2.15 | 0.13 | 0.07 |
| O48 | 2.74 | 0.18 1.69 2.15 | 0.16 | 0.07 |
| O8 | 3.15 | 2.20 0.57 −2.18 | 0.06 | 0.00 |
| O35 | 3.16 | −2.21 0.56 2.19 | 0.06 | 0.00 |
| As73 | 3.26 | −0.70 0.34 3.17 | 0.05 | 0.00 |
| As61 | 3.26 | 0.69 0.35 −3.17 | 0.06 | 0.00 |
| O32 | 3.41 | −2.64 0.57 −2.09 | 0.03 | 0.00 |
| O47 | 3.42 | 2.63 0.60 2.09 | 0.06 | 0.00 |

VASP's levels round the last filled one were these, in eV.

```
 spin component 1
 k-point     1 :       0.2300   -0.2300    0.2500
  band No.  band energies     occupation
    311       3.7015      1.00000
    312       4.0110      1.00000
    313       4.2684      1.00000
    314       4.4722      1.00000
    315       4.8566      1.00000
    316       4.9385      1.00000
    317       6.0584      0.00000
    318       6.6017      0.00000
    319       6.9743      0.00000
    320       7.1127      0.00000
    321       7.1585      0.00000
    322       7.2610      0.00000
 spin component 2
 k-point     1 :       0.2300   -0.2300    0.2500
  band No.  band energies     occupation
    310       3.6156      1.00000
    311       3.7119      1.00000
    312       4.0432      1.00000
    313       4.3261      1.00000
    314       4.6723      1.00000
    315       5.0213      1.00000
    316       5.7038      0.00000
    317       6.1799      0.00000
    318       6.6783      0.00000
    319       6.9993      0.00000
    320       7.1218      0.00000
    321       7.1779      0.00000
```

The mean potential at the atoms differs from the perfect cell's so that −0.042 eV is added to each, and the perfect cell's highest filled level, 4.176 eV, is taken away. The shares are from VASP's projections on the atoms.

| Spin | Band | Level (eV) | Filling | Atoms spanned | Largest shares |
|---|---|---|---|---|---|
| up | 314 | 0.25 | 1.00 | 2.1 | O55 67%, Au81 11%, O52 5% |
| up | 315 | 0.64 | 1.00 | 7 | Au81 29%, O55 21%, O48 5% |
| up | 316 | 0.72 | 1.00 | 10.1 | O55 22%, Tl89 12%, Au81 11% |
| up | 317 | 1.84 | 0.00 | 26.1 | Au81 12%, Au80 11%, Ag74 4% |
| down | 313 | 0.11 | 1.00 | 20.5 | Ag79 11%, Ag76 10%, Tl90 8% |
| down | 314 | 0.45 | 1.00 | 2 | O55 70%, Au81 10%, O52 5% |
| down | 315 | 0.80 | 1.00 | 8.1 | O55 26%, Tl89 14%, Tl90 14% |
| down | 316 | 1.49 | 0.00 | 5.5 | Au81 37%, O55 19%, O45 6% |

VASP's potentials at the atoms were these, in eV.

```
       1 -74.9564       2 -75.1908       3 -74.5003       4 -74.9162       5 -75.2408
       6 -74.5193       7 -74.9540       8 -74.5533       9 -75.2312      10 -74.9482
      11 -74.5087      12 -75.1379      13 -74.3518      14 -74.5277      15 -74.5889
      16 -74.3459      17 -74.6052      18 -74.5252      19 -74.8146      20 -75.0365
      21 -74.3998      22 -74.8682      23 -74.9715      24 -74.5337      25 -74.9358
      26 -74.5497      27 -75.1688      28 -74.9555      29 -74.4300      30 -75.2266
      31 -74.2470      32 -74.2877      33 -74.4748      34 -74.5735      35 -74.5250
      36 -74.5037      37 -74.9371      38 -75.2598      39 -74.4644      40 -74.9413
      41 -75.2824      42 -74.5645      43 -74.8325      44 -74.4521      45 -74.8189
      46 -74.7924      47 -74.4061      48 -74.8464      49 -74.5551      50 -74.5355
      51 -74.5456      52 -74.2262      53 -74.4209      54 -74.3282      55 -72.5425
      56 -56.5734      57 -56.5863      58 -56.5943      59 -56.5596      60 -56.5941
      61 -56.4535      62 -56.5060      63 -56.4326      64 -56.5756      65 -56.5188
      66 -56.4070      67 -56.5953      68 -56.4578      69 -56.5807      70 -56.3676
      71 -56.5156      72 -56.4347      73 -56.4595      74 -78.3840      75 -78.2790
      76 -77.9676      77 -78.3533      78 -78.2740      79 -77.9947      80 -74.0963
      81 -73.7977      82 -73.7195      83 -73.7345      84 -73.5762      85 -73.6799
      86 -89.4221      87 -89.3971      88 -89.3688      89 -88.7636      90 -88.7864
      91 -89.3927
```

The point-charge model gives +0.170 eV for the images. Beyond 4.79 Å the 55 far atoms' potentials differ from the model's by −0.055 V, with a scatter of 0.064 V. So E_corr = 0.170 − (−1)(−0.055) = +0.115 eV.

E_defect − E_perfect = −1415.3328 − (−1416.6984) = 1.366 eV.

With the second sampling of k the same atoms gave this.

```
   1 F= -.14154017E+04 E0= -.14154017E+04  d E =-.179237E-32  mag=     1.0000
```

There the difference is −1415.4017 − (−1416.7814) = 1.380 eV. The error bar is √(0.014² + 0.064² + 0.001²), which is rounded to 0.07 eV.

Against the pure elements, with E_F = 0, E_f = 1.366 + (0.115) − (−5.676) + (−1)(3.884) = 3.27 ± 0.07 eV. It becomes 3.27 − (−0.32) = 3.59 eV when O-rich and 3.27 − (−1.19) = 4.47 eV when O-poor.

##### Charge −2

VASP printed this energy after each step of the relaxation, in eV, and then these last iterations.

```
   1 F= -.14086941E+04 E0= -.14086941E+04  d E =-.344382E-15
   1 F= -.14091398E+04 E0= -.14091398E+04  d E =-.140914E+04
   2 F= -.14090916E+04 E0= -.14090916E+04  d E =-.140909E+04
   3 F= -.14095969E+04 E0= -.14095969E+04  d E =-.140960E+04
   4 F= -.14094718E+04 E0= -.14094718E+04  d E =-.140947E+04
   5 F= -.14097137E+04 E0= -.14097137E+04  d E =-.140971E+04
   6 F= -.14097508E+04 E0= -.14097508E+04  d E =-.140975E+04
   7 F= -.14098016E+04 E0= -.14098016E+04  d E =-.140980E+04
   8 F= -.14098195E+04 E0= -.14098195E+04  d E =-.140982E+04
   9 F= -.14098549E+04 E0= -.14098549E+04  d E =-.140985E+04
  10 F= -.14098398E+04 E0= -.14098398E+04  d E =-.140984E+04
  11 F= -.14098663E+04 E0= -.14098663E+04  d E =-.140987E+04
  12 F= -.14098606E+04 E0= -.14098606E+04  d E =-.140986E+04
  13 F= -.14098732E+04 E0= -.14098732E+04  d E =-.140987E+04
  14 F= -.14098685E+04 E0= -.14098685E+04  d E =-.140987E+04
  15 F= -.14098755E+04 E0= -.14098755E+04  d E =-.140988E+04
  16 F= -.14098733E+04 E0= -.14098733E+04  d E =-.140987E+04
  17 F= -.14098760E+04 E0= -.14098760E+04  d E =-.140988E+04
  18 F= -.14098753E+04 E0= -.14098753E+04  d E =-.140988E+04
   1 F= -.14098762E+04 E0= -.14098762E+04  d E =-.251252E-23

       N       E                     dE             d eps       ncg     rms          rms(c)
DAV:   1    -0.140989731311E+04   -0.14099E+04   -0.11946E+00   672   0.251E+00    0.816E-01
DAV:   2    -0.140988319289E+04    0.14120E-01   -0.89704E-02   672   0.845E-01    0.517E-01
DAV:   3    -0.140987711676E+04    0.60761E-02   -0.15768E-02   680   0.383E-01    0.275E-01
DAV:   4    -0.140987630563E+04    0.81113E-03   -0.13514E-02   824   0.325E-01    0.147E-01
DAV:   5    -0.140987625792E+04    0.47713E-04   -0.28925E-03   696   0.126E-01    0.100E-01
DAV:   6    -0.140987618346E+04    0.74456E-04   -0.11865E-03   656   0.811E-02
   1 F= -.14098762E+04 E0= -.14098762E+04  d E =-.251252E-23

  free  energy   TOTEN  =     -1409.87618346 eV
  energy  without entropy=    -1409.87618346  energy(sigma->0) =    -1409.87618346
```

At this charge every ion could keep its nominal one. It started from PET-MAD's structure, slightly shaken. In 20 steps F fell by 1.18 eV, E0 ended at −1409.8762 eV, and the largest force ended at 0.018 eV/Å. Its electrons are even in number, and this run had no unpaired spins. The relaxation and the second sampling of k took 13 min of wall time on 16 CPU cores.

Its atoms are O 1 to 55, As 56 to 73, Ag 74 to 79, Au 80 to 85 and Tl 86 to 91. These are the relaxed atoms nearest to the defect, and any others that moved far.

| Atom | From the defect (Å) | Offset x, y, z (Å) | Moved (Å) |
|---|---|---|---|
| O55 (the defect's) | 0.00 | 0.00 0.00 0.00 |  |
| Au81 | 2.01 | 0.01 2.01 −0.01 | 0.65 |
| Tl89 | 2.21 | −1.90 −1.13 −0.06 | 0.21 |
| Tl90 | 2.22 | 1.90 −1.15 0.05 | 0.18 |
| O52 | 2.60 | −0.07 −1.31 2.25 | 0.19 |
| O31 | 2.61 | 0.11 −1.32 −2.25 | 0.17 |
| O45 | 2.73 | −0.16 1.39 −2.35 | 0.30 |
| O48 | 2.74 | 0.17 1.40 2.34 | 0.33 |
| O35 | 3.16 | −2.19 0.28 2.26 | 0.13 |
| O8 | 3.17 | 2.21 0.30 −2.26 | 0.12 |
| As73 | 3.32 | −0.66 0.09 3.25 | 0.14 |
| As61 | 3.33 | 0.68 0.09 −3.26 | 0.15 |
| O47 | 3.39 | 2.62 0.34 2.13 | 0.10 |
| O32 | 3.40 | −2.60 0.30 −2.16 | 0.08 |

These pairs are much closer than any of their kind in the perfect crystal: Au–Au at 2.60 Å.

VASP's levels round the last filled one were these, in eV.

```
 k-point     1 :       0.2300   -0.2300    0.2500
  band No.  band energies     occupation
    311       3.7460      2.00000
    312       4.1208      2.00000
    313       4.3519      2.00000
    314       4.8635      2.00000
    315       5.1101      2.00000
    316       5.2839      2.00000
    317       6.1732      0.00000
    318       6.6211      0.00000
    319       6.9602      0.00000
    320       7.1050      0.00000
    321       7.1327      0.00000
    322       7.2699      0.00000
```

The mean potential at the atoms differs from the perfect cell's so that −0.058 eV is added to each, and the perfect cell's highest filled level, 4.176 eV, is taken away. The shares are from VASP's projections on the atoms.

| Band | Level (eV) | Filling | Atoms spanned | Largest shares |
|---|---|---|---|---|
| 313 | 0.12 | 1.00 | 21.9 | Ag79 10%, Ag76 10%, Tl90 8% |
| 314 | 0.63 | 1.00 | 2.1 | O55 65%, Au81 22% |
| 315 | 0.88 | 1.00 | 7.8 | O55 27%, Tl89 13%, Tl90 13% |
| 316 | 1.05 | 1.00 | 3.8 | Au81 49%, O55 12%, O45 7% |
| 317 | 1.94 | 0.00 | 25.5 | Au80 12%, Au81 10%, O55 6% |

VASP's potentials at the atoms were these, in eV.

```
       1 -74.9329       2 -75.2404       3 -74.5567       4 -74.9527       5 -75.2847
       6 -74.5792       7 -75.0477       8 -74.4453       9 -75.3437      10 -75.0532
      11 -74.5721      12 -75.1194      13 -74.4312      14 -74.5484      15 -74.6504
      16 -74.4142      17 -74.6900      18 -74.6055      19 -74.8334      20 -75.1063
      21 -74.4362      22 -74.9448      23 -75.0553      24 -74.5552      25 -74.9957
      26 -74.6269      27 -75.1578      28 -74.9145      29 -74.4776      30 -75.3405
      31 -74.2616      32 -74.2737      33 -74.5423      34 -74.6722      35 -74.4140
      36 -74.5344      37 -74.9357      38 -75.2965      39 -74.4498      40 -74.8113
      41 -75.3156      42 -74.6101      43 -74.6855      44 -74.1710      45 -74.1965
      46 -74.7604      47 -74.3636      48 -74.2361      49 -74.6412      50 -74.5933
      51 -74.5781      52 -74.2461      53 -74.1482      54 -74.2994      55 -72.2124
      56 -56.5975      57 -56.6342      58 -56.6896      59 -56.6427      60 -56.6787
      61 -56.3061      62 -56.5802      63 -56.4748      64 -56.5915      65 -56.5763
      66 -56.4899      67 -56.6952      68 -56.3362      69 -56.6335      70 -56.2428
      71 -56.5224      72 -56.4987      73 -56.3195      74 -78.2755      75 -78.3732
      76 -77.9440      77 -78.2251      78 -78.3117      79 -77.9878      80 -74.2450
      81 -72.2246      82 -73.7341      83 -73.7629      84 -73.5845      85 -73.7109
      86 -89.5468      87 -89.5075      88 -89.4032      89 -88.7138      90 -88.7095
      91 -89.3673
```

The point-charge model gives +0.680 eV for the images. Beyond 4.79 Å the 53 far atoms' potentials differ from the model's by −0.065 V, with a scatter of 0.080 V. So E_corr = 0.680 − (−2)(−0.065) = +0.551 eV.

E_defect − E_perfect = −1409.8762 − (−1416.6984) = 6.822 eV.

With the second sampling of k the same atoms gave this.

```
   1 F= -.14099334E+04 E0= -.14099334E+04  d E =-.144804E-31
```

There the difference is −1409.9334 − (−1416.7814) = 6.848 eV. The error bar is √(0.026² + 0.159² + 0.001²), which is rounded to 0.16 eV.

Against the pure elements, with E_F = 0, E_f = 6.822 + (0.551) − (−5.676) + (−2)(3.884) = 5.28 ± 0.16 eV. It becomes 5.28 − (−0.32) = 5.60 eV when O-rich and 5.28 − (−1.19) = 6.47 eV when O-poor.

##### Its transition levels

Its lowest states cross where E_F = (3.27 − (1.98))/1 = 1.29 eV, from 0 to −1 and E_F = (5.28 − (3.27))/1 = 2.01 eV, from −1 to −2.

### Self-trapping

A carrier can trap itself in the perfect crystal, if the ions' relaxation pays for its confinement. To test that, it's added to the perfect supercell and started on one ion of the kind that makes up its band's edge, which needn't be the best site.

#### An added hole

VASP printed this energy after each step of the relaxation, in eV, and then these last iterations.

```
   1 F= -.14200019E+04 E0= -.14200018E+04  d E =-.548719E-04  mag=     0.9990
   1 F= -.14196431E+04 E0= -.14196430E+04  d E =-.141964E+04  mag=     0.9975
   2 F= -.14206957E+04 E0= -.14206956E+04  d E =-.142070E+04  mag=     0.9979
   3 F= -.14206108E+04 E0= -.14206107E+04  d E =-.142061E+04  mag=     0.9975
   4 F= -.14208453E+04 E0= -.14208452E+04  d E =-.142085E+04  mag=     0.9982
   5 F= -.14208129E+04 E0= -.14208128E+04  d E =-.142081E+04  mag=     0.9977
   6 F= -.14208648E+04 E0= -.14208648E+04  d E =-.142086E+04  mag=     0.9979
   7 F= -.14208610E+04 E0= -.14208610E+04  d E =-.142086E+04  mag=     0.9978
   8 F= -.14208688E+04 E0= -.14208687E+04  d E =-.142087E+04  mag=     0.9979
   9 F= -.14208666E+04 E0= -.14208665E+04  d E =-.142087E+04  mag=     0.9979
  10 F= -.14208696E+04 E0= -.14208696E+04  d E =-.142087E+04  mag=     0.9979
   1 F= -.14208690E+04 E0= -.14208690E+04  d E =-.100293E-03  mag=     0.9979

       N       E                     dE             d eps       ncg     rms          rms(c)
...
DAV:   2    -0.142087903871E+04    0.31298E-01   -0.19505E-01  1336   0.148E+00    0.763E-01
DAV:   3    -0.142087111316E+04    0.79255E-02   -0.30771E-02  1368   0.513E-01    0.408E-01
DAV:   4    -0.142086908624E+04    0.20269E-02   -0.21857E-02  1744   0.430E-01    0.205E-01
DAV:   5    -0.142086916831E+04   -0.82078E-04   -0.54296E-03  1488   0.187E-01    0.136E-01
DAV:   6    -0.142086906057E+04    0.10774E-03   -0.20863E-03  1296   0.102E-01    0.569E-02
DAV:   7    -0.142086903638E+04    0.24193E-04   -0.16653E-04   720   0.432E-02
   1 F= -.14208690E+04 E0= -.14208690E+04  d E =-.100293E-03  mag=     0.9979

  free  energy   TOTEN  =     -1420.86903638 eV
  energy  without entropy=    -1420.86893609  energy(sigma->0) =    -1420.86898623
```

It started from the perfect crystal's positions, with the bonds round one or two ions bent to hold the extra charge, slightly shaken. In 12 steps F fell by 0.87 eV, E0 ended at −1420.8690 eV, and the largest force ended at 0.051 eV/Å. The cell's moment is 1.00 μB. The relaxation and the second sampling of k took 14 min of wall time on 16 CPU cores.

Its atoms are O 1 to 54, As 55 to 72, Ag 73 to 78, Au 79 to 84 and Tl 85 to 90. None ended more than 0.03 Å from its place in the perfect crystal.

VASP's levels round the last filled one were these, in eV.

```
 spin component 1
 k-point     1 :       0.2300   -0.2300    0.2500
  band No.  band energies     occupation
    307       3.4683      1.00000
    308       3.4908      1.00000
    309       3.4953      1.00000
    310       3.5998      1.00000
    311       3.9581      1.00000
    312       4.0840      0.99894
    313       6.1401      0.00000
    314       6.7918      0.00000
    315       6.9810      0.00000
    316       7.0178      0.00000
    317       7.1949      0.00000
    318       7.2120      0.00000
 spin component 2
 k-point     1 :       0.2300   -0.2300    0.2500
  band No.  band energies     occupation
    306       3.4681      1.00000
    307       3.5262      1.00000
    308       3.5481      1.00000
    309       3.5526      1.00000
    310       3.6823      1.00000
    311       4.0140      1.00000
    312       4.1709      0.00106
    313       6.1635      0.00000
    314       6.8157      0.00000
    315       7.0015      0.00000
    316       7.0339      0.00000
    317       7.2096      0.00000
```

The mean potential at the atoms differs from the perfect cell's so that +0.019 eV is added to each, and the perfect cell's highest filled level, 4.176 eV, is taken away. The shares are from VASP's projections on the atoms.

| Spin | Band | Level (eV) | Filling | Atoms spanned | Largest shares |
|---|---|---|---|---|---|
| up | 312 | −0.07 | 1.00 | 34.1 | Ag73 5%, Ag74 5%, Ag75 5% |
| up | 313 | 1.98 | 0.00 | 53.9 | Au80 4%, Au79 4%, Au82 4% |
| down | 311 | −0.14 | 1.00 | 34.7 | Au80 5%, Au79 5%, Au82 5% |
| down | 312 | 0.01 | 0.00 | 33.4 | Ag73 5%, Ag75 5%, Ag76 5% |

The orbital that holds the hole, or part of it, spans 33.4 atoms and lies near the valence band's edge, so the hole has gone to the band. It didn't trap itself from this one start, though another start might find a trapped state.

#### An added electron

VASP printed this energy after each step of the relaxation, in eV, and then these last iterations.

```
   1 F= -.14096555E+04 E0= -.14096549E+04  d E =-.120726E-02  mag=     0.9591
   1 F= -.14094138E+04 E0= -.14094134E+04  d E =-.140941E+04  mag=     0.9790
   2 F= -.14103941E+04 E0= -.14103937E+04  d E =-.141039E+04  mag=     0.9761
   3 F= -.14103112E+04 E0= -.14103108E+04  d E =-.141031E+04  mag=     0.9802
   4 F= -.14105448E+04 E0= -.14105444E+04  d E =-.141054E+04  mag=     0.9771
   5 F= -.14105063E+04 E0= -.14105059E+04  d E =-.141051E+04  mag=     0.9790
   6 F= -.14105651E+04 E0= -.14105647E+04  d E =-.141057E+04  mag=     0.9783
   7 F= -.14105630E+04 E0= -.14105626E+04  d E =-.141056E+04  mag=     0.9784
   8 F= -.14105714E+04 E0= -.14105710E+04  d E =-.141057E+04  mag=     0.9778
   9 F= -.14105687E+04 E0= -.14105683E+04  d E =-.141057E+04  mag=     0.9782
  10 F= -.14105727E+04 E0= -.14105723E+04  d E =-.141057E+04  mag=     0.9781
  11 F= -.14105720E+04 E0= -.14105716E+04  d E =-.141057E+04  mag=     0.9780
  12 F= -.14105728E+04 E0= -.14105724E+04  d E =-.141057E+04  mag=     0.9780
   1 F= -.14105723E+04 E0= -.14105719E+04  d E =-.812938E-03  mag=     0.9782

       N       E                     dE             d eps       ncg     rms          rms(c)
...
DAV:   2    -0.141058888948E+04    0.30443E-01   -0.21720E-01  1368   0.137E+00    0.763E-01
DAV:   3    -0.141057565906E+04    0.13230E-01   -0.30082E-02  1408   0.592E-01    0.437E-01
DAV:   4    -0.141057244915E+04    0.32099E-02   -0.34722E-02  1744   0.620E-01    0.223E-01
DAV:   5    -0.141057268053E+04   -0.23138E-03   -0.89756E-03  1360   0.216E-01    0.173E-01
DAV:   6    -0.141057235235E+04    0.32818E-03   -0.38134E-03  1344   0.141E-01    0.603E-02
DAV:   7    -0.141057230359E+04    0.48762E-04   -0.25826E-04   752   0.486E-02
   1 F= -.14105723E+04 E0= -.14105719E+04  d E =-.812938E-03  mag=     0.9782

  free  energy   TOTEN  =     -1410.57230359 eV
  energy  without entropy=    -1410.57149065  energy(sigma->0) =    -1410.57189712
```

It started from the perfect crystal's positions, with the bonds round one or two ions bent to hold the extra charge, slightly shaken. In 14 steps F fell by 0.92 eV, E0 ended at −1410.5719 eV, and the largest force ended at 0.034 eV/Å. The cell's moment is 0.98 μB. The relaxation and the second sampling of k took 16 min of wall time on 16 CPU cores.

Its atoms are O 1 to 54, As 55 to 72, Ag 73 to 78, Au 79 to 84 and Tl 85 to 90. None ended more than 0.03 Å from its place in the perfect crystal.

VASP's levels round the last filled one were these, in eV.

```
 spin component 1
 k-point     1 :       0.2300   -0.2300    0.2500
  band No.  band energies     occupation
    308       3.5831      1.00000
    309       3.5941      1.00000
    310       3.7112      1.00000
    311       4.0399      1.00000
    312       4.1664      1.00000
    313       6.0980      0.98910
    314       6.7429      0.00000
    315       6.9803      0.00000
    316       7.0125      0.00000
    317       7.1454      0.00000
    318       7.1612      0.00000
    319       7.2792      0.00000
 spin component 2
 k-point     1 :       0.2300   -0.2300    0.2500
  band No.  band energies     occupation
    307       3.5638      1.00000
    308       3.6009      1.00000
    309       3.6201      1.00000
    310       3.7280      1.00000
    311       4.0648      1.00000
    312       4.1901      1.00000
    313       6.1629      0.01090
    314       6.8054      0.00000
    315       7.0239      0.00000
    316       7.0413      0.00000
    317       7.1960      0.00000
    318       7.2041      0.00000
```

The mean potential at the atoms differs from the perfect cell's so that −0.024 eV is added to each, and the perfect cell's highest filled level, 4.176 eV, is taken away. The shares are from VASP's projections on the atoms.

| Spin | Band | Level (eV) | Filling | Atoms spanned | Largest shares |
|---|---|---|---|---|---|
| up | 313 | 1.90 | 0.99 | 51.6 | Au82 4%, Au81 4%, Au80 4% |
| up | 314 | 2.54 | 0.00 | 50.7 | Au80 5%, Au79 5%, Au82 5% |
| down | 312 | −0.01 | 1.00 | 31.4 | Ag73 6%, Ag74 6%, Ag75 6% |
| down | 313 | 1.96 | 0.01 | 52 | Au80 4%, Au79 4%, Au82 4% |

The orbital that holds the electron, or part of it, spans 51.6 atoms and lies near the conduction band's edge, so the electron has gone to the band. It didn't trap itself from this one start, though another start might find a trapped state.

### All the formation energies

| Defect | Charge | O-rich (eV) | O-poor (eV) | Error bar (eV) |
|---|---|---|---|---|
| Tl vacancy | −1 | 0.85 | 1.33 | 0.04 |
| Tl interstitial | +1 | 1.08 | 0.60 | 0.07 |
| Tl-on-Ag antisite | 0 | 1.25 | 1.01 | 0.02 |
| Tl-on-As antisite | −2 | 4.72 | 6.62 | 0.10 |
| Tl-on-Au antisite | 0 | 1.28 | 0.81 | 0.03 |
| Ag vacancy | −1 | 0.83 | 1.07 | 0.05 |
| Ag interstitial | +1 | 0.05 | −0.18 | 0.03 |
| Ag-on-Tl antisite | 0 | −0.30 | −0.07 | 0.01 |
| Ag-on-As antisite | 0 | 2.76 | 4.91 | 0.02 |
| Ag-on-As antisite | −1 | 3.39 | 5.53 | 0.04 |
| Ag-on-As antisite | −2 | 4.69 | 6.84 | 0.15 |
| Ag-on-As antisite | −3 | 7.06 | 9.20 | 0.26 |
| Ag-on-As antisite | −4 | 10.28 | 12.42 | 0.37 |
| Ag-on-Au antisite | 0 | 0.11 | −0.13 | 0.01 |
| As vacancy | −3 | 8.11 | 10.49 | 0.23 |
| As vacancy | −4 | 9.56 | 11.95 | 0.37 |
| As vacancy | −5 | 11.35 | 13.73 | 0.54 |
| As interstitial | +3 | 3.65 | 1.27 | 0.43 |
| As interstitial | 0 | 5.97 | 3.59 | 0.03 |
| As interstitial | −1 | 7.99 | 5.61 | 0.08 |
| As-on-Tl antisite | +2 | 1.93 | 0.02 | 0.20 |
| As-on-Tl antisite | +1 | 2.94 | 1.03 | 0.07 |
| As-on-Tl antisite | 0 | 4.44 | 2.54 | 0.01 |
| As-on-Ag antisite | +2 | 3.58 | 1.44 | 0.17 |
| As-on-Ag antisite | +1 | 3.65 | 1.50 | 0.05 |
| As-on-Ag antisite | 0 | 4.92 | 2.78 | 0.01 |
| As-on-Au antisite | +2 | 3.75 | 1.37 | 0.15 |
| As-on-Au antisite | +1 | 3.85 | 1.46 | 0.07 |
| As-on-Au antisite | 0 | 4.80 | 2.42 | 0.01 |
| Au vacancy | −1 | 1.12 | 1.12 | 0.04 |
| Au interstitial | +1 | 0.11 | 0.11 | 0.05 |
| Au-on-Tl antisite | 0 | 0.65 | 1.12 | 0.01 |
| Au-on-Tl antisite | −1 | 2.66 | 3.14 | 0.03 |
| Au-on-Tl antisite | −2 | 5.08 | 5.55 | 0.10 |
| Au-on-Ag antisite | 0 | 0.10 | 0.34 | 0.01 |
| Au-on-As antisite | 0 | 1.56 | 3.94 | 0.01 |
| Au-on-As antisite | −1 | 2.86 | 5.24 | 0.04 |
| Au-on-As antisite | −2 | 5.13 | 7.51 | 0.11 |
| O vacancy | +2 | 1.94 | 1.07 | 0.14 |
| O vacancy | +1 | 2.58 | 1.71 | 0.05 |
| O vacancy | 0 | 3.04 | 2.16 | 0.01 |
| O interstitial | 0 | 2.30 | 3.18 | 0.09 |
| O interstitial | −1 | 3.59 | 4.47 | 0.07 |
| O interstitial | −2 | 5.60 | 6.47 | 0.16 |

These are for a Fermi level at the valence band's top, and each grows by its charge times the Fermi level.

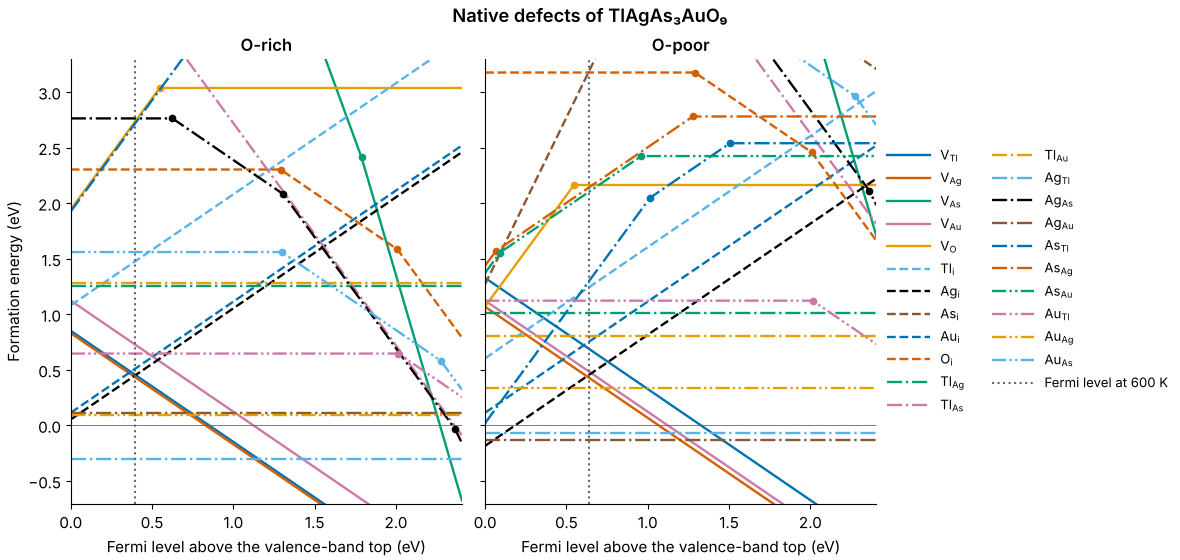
Each defect's formation energy against the Fermi level, in the lowest of the charge states that gave an energy, under O-rich and O-poor conditions. A line's slope is the charge, and a dot is a transition level. Vacancies (V) are solid, interstitials (i) dashed and antisites dash-dotted. The dotted line is the Fermi level at which the undoped crystal is neutral at 600 K. Lines above 3.3 eV or below −0.7 eV are cut off.

| Defect | Transition levels (eV above the valence band's top) |
|---|---|
| Tl vacancy | −1 throughout, of the charges tried |
| Tl interstitial | +1 throughout, of the charges tried |
| Tl-on-Ag antisite | 0 throughout, of the charges tried |
| Tl-on-As antisite | −2 throughout, of the charges tried |
| Tl-on-Au antisite | 0 throughout, of the charges tried |
| Ag vacancy | −1 throughout, of the charges tried |
| Ag interstitial | +1 throughout, of the charges tried |
| Ag-on-Tl antisite | 0 throughout, of the charges tried |
| Ag-on-As antisite | (0/−1) at 0.63 ± 0.04; (−1/−2) at 1.31 ± 0.16; (−2/−3) at 2.36 ± 0.30 |
| Ag-on-Au antisite | 0 throughout, of the charges tried |
| As vacancy | (−3/−4) at 1.46 ± 0.43; (−4/−5) at 1.79 ± 0.66 |
| As interstitial | (+3/0) at 0.77 ± 0.14; (0/−1) at 2.02 ± 0.07 |
| As-on-Tl antisite | (+2/+1) at 1.01 ± 0.21; (+1/0) at 1.51 ± 0.07 |
| As-on-Ag antisite | (+2/+1) at 0.07 ± 0.18; (+1/0) at 1.28 ± 0.05 |
| As-on-Au antisite | (+2/+1) at 0.09 ± 0.15; (+1/0) at 0.96 ± 0.06 |
| Au vacancy | −1 throughout, of the charges tried |
| Au interstitial | +1 throughout, of the charges tried |
| Au-on-Tl antisite | (0/−1) at 2.01 ± 0.03 |
| Au-on-Ag antisite | 0 throughout, of the charges tried |
| Au-on-As antisite | (0/−1) at 1.30 ± 0.04; (−1/−2) at 2.28 ± 0.11 |
| O vacancy | (+2/0) at 0.55 ± 0.07 |
| O interstitial | (0/−1) at 1.29 ± 0.10; (−1/−2) at 2.01 ± 0.17 |

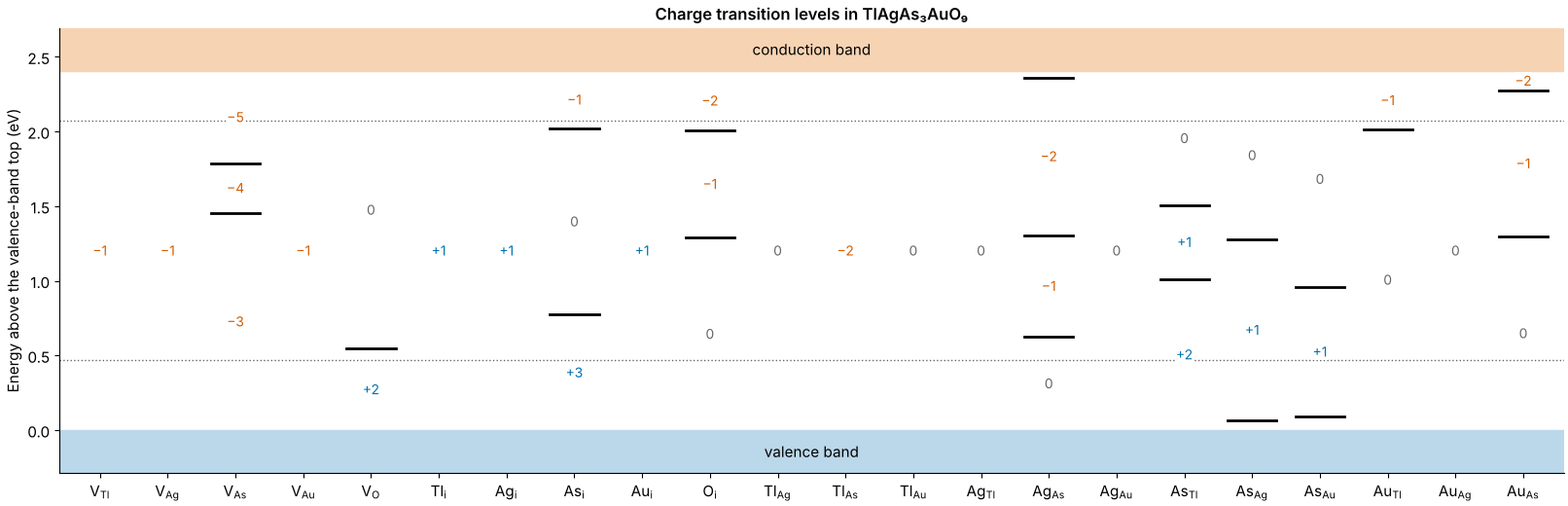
Each defect's transition levels in the gap, as black bars, with the charge that it takes for a Fermi level between them. Only some charges were tried, so a level can be missing, most of all for a dear defect. A defect without a bar keeps one of those charges across the gap, and a range too narrow for a label has none. The band edges are HSE06's, and the dotted lines are those of r²SCAN+rVV10.

### Disorder that keeps the composition

A set of defects that changes neither the composition nor the charge has an energy that depends on no chemical potential or band edge. Its members are far apart, and take the cheapest of their calculated charges that cancel, one for each kind. Where a charge gave no energy, that can force unlikely ones, and the sum is only an upper bound. In its error bar their changes with k add with their signs.

| Set | Defects | Their E_f against the pure elements (eV) | Sum (eV) | For each defect (eV) |
|---|---|---|---|---|
| Ag–Au exchange | Ag-on-Au antisite at 0, Au-on-Ag antisite at 0 | (−0.37) + (0.58) | 0.21 ± 0.01 | 0.10 |
| Ag Frenkel pair | Ag vacancy at −1, Ag interstitial at +1 | (1.28) + (−0.39) | 0.88 ± 0.06 | 0.44 |
| Tl–Ag exchange | Tl-on-Ag antisite at 0, Ag-on-Tl antisite at 0 | (−0.50) + (1.44) | 0.95 ± 0.02 | 0.47 |
| Au Frenkel pair | Au vacancy at −1, Au interstitial at +1 | (1.09) + (0.15) | 1.24 ± 0.07 | 0.62 |
| Tl–Au exchange | Tl-on-Au antisite at 0, Au-on-Tl antisite at 0 | (−0.95) + (2.88) | 1.93 ± 0.03 | 0.96 |
| Tl Frenkel pair | Tl vacancy at −1, Tl interstitial at +1 | (3.05) + (−1.12) | 1.93 ± 0.08 | 0.97 |
| O Frenkel pair | O vacancy at 0, O interstitial at 0 | (3.36) + (1.98) | 5.34 ± 0.10 | 2.67 |
| As–Au exchange | As-on-Au antisite at 0, Au-on-As antisite at 0 | (0.93) + (5.43) | 6.36 ± 0.02 | 3.18 |
| Tl–As exchange | Tl-on-As antisite at −2, As-on-Tl antisite at +2 | (6.36) + (0.28) | 6.65 ± 0.23 | 3.32 |
| Ag–As exchange | Ag-on-As antisite at −1, As-on-Ag antisite at +1 | (6.78) + (0.26) | 7.03 ± 0.07 | 3.52 |
| Schottky set | Ag vacancy at −1, 3 × As vacancy at −5, Au vacancy at −1, 9 × O vacancy at +2, Tl vacancy at −1 | (1.28) + 3 × (15.19) + (1.09) + 9 × (2.26) + (3.05), with 15 atoms returned to the crystal at −1.134 each | 54.35 ± 2.05 | 3.62 |
| As Frenkel pair | As vacancy at −3, As interstitial at +3 | (11.95) + (−0.19) | 11.76 ± 0.49 | 5.88 |

### A larger supercell

The error bars leave out the supercell's size, so the leading defects were relaxed again in 180 atoms, a cell with edges of 13.93, 14.66 and 14.66 Å. Only the directions in which it grew are tested. Each started from the smaller cell's displacements, with the k-point (0.230, −0.188, −0.125).

The perfect supercell's runs took 6 min of wall time on 16 CPU cores. VASP's last iterations for it, and its energy in eV, were these.

```
       N       E                     dE             d eps       ncg     rms          rms(c)
...
DAV:   2    -0.283335098562E+04    0.31679E+00   -0.33313E+00  1312   0.364E+00    0.438E+00
DAV:   3    -0.283332875521E+04    0.22230E-01   -0.60607E-01  1520   0.107E+00    0.250E+00
DAV:   4    -0.283333242776E+04   -0.36726E-02   -0.61212E-02  1688   0.532E-01    0.917E-01
DAV:   5    -0.283333490032E+04   -0.24726E-02   -0.22729E-02  1312   0.259E-01    0.311E-01
DAV:   6    -0.283333427022E+04    0.63009E-03   -0.41835E-03  1464   0.135E-01    0.165E-01
DAV:   7    -0.283333451880E+04   -0.24858E-03   -0.32244E-03  1248   0.946E-02
   1 F= -.28333345E+04 E0= -.28333345E+04  d E =-.189499E-22

  free  energy   TOTEN  =     -2833.33451880 eV
  energy  without entropy=    -2833.33451880  energy(sigma->0) =    -2833.33451880
```

It printed this electrostatic potential at each atom, as an electron's energy in eV. Its atoms are O 1 to 108, As 109 to 144, Ag 145 to 156, Au 157 to 168 and Tl 169 to 180.

```
       1 -74.9463       2 -75.1845       3 -74.4928       4 -74.9336       5 -75.1840
       6 -74.5492       7 -74.9346       8 -74.5490       9 -75.1836      10 -74.9465
      11 -74.4932      12 -75.1841      13 -74.4957      14 -74.4933      15 -74.5486
      16 -74.4951      17 -74.5484      18 -74.4930      19 -74.9468      20 -75.1840
      21 -74.4931      22 -74.9338      23 -75.1831      24 -74.5491      25 -74.9338
      26 -74.5487      27 -75.1834      28 -74.9469      29 -74.4931      30 -75.1841
      31 -74.4954      32 -74.4936      33 -74.5482      34 -74.4954      35 -74.5491
      36 -74.4937      37 -74.9467      38 -75.1845      39 -74.4927      40 -74.9345
      41 -75.1837      42 -74.5488      43 -74.9340      44 -74.5489      45 -75.1847
      46 -74.9462      47 -74.4928      48 -75.1842      49 -74.4955      50 -74.4936
      51 -74.5484      52 -74.4952      53 -74.5480      54 -74.4934      55 -74.9466
      56 -75.1837      57 -74.4930      58 -74.9336      59 -75.1840      60 -74.5490
      61 -74.9339      62 -74.5487      63 -75.1835      64 -74.9473      65 -74.4932
      66 -75.1836      67 -74.4944      68 -74.4933      69 -74.5487      70 -74.4957
      71 -74.5484      72 -74.4934      73 -74.9469      74 -75.1839      75 -74.4935
      76 -74.9338      77 -75.1838      78 -74.5492      79 -74.9343      80 -74.5493
      81 -75.1836      82 -74.9468      83 -74.4930      84 -75.1834      85 -74.4956
      86 -74.4933      87 -74.5489      88 -74.4949      89 -74.5484      90 -74.4931
      91 -74.9462      92 -75.1843      93 -74.4928      94 -74.9335      95 -75.1841
      96 -74.5491      97 -74.9342      98 -74.5486      99 -75.1837     100 -74.9472
     101 -74.4929     102 -75.1845     103 -74.4956     104 -74.4930     105 -74.5483
     106 -74.4957     107 -74.5482     108 -74.4933     109 -56.5436     110 -56.5434
     111 -56.5434     112 -56.5436     113 -56.5232     114 -56.5232     115 -56.5435
     116 -56.5433     117 -56.5433     118 -56.5435     119 -56.5231     120 -56.5232
     121 -56.5435     122 -56.5434     123 -56.5434     124 -56.5436     125 -56.5233
     126 -56.5232     127 -56.5435     128 -56.5434     129 -56.5434     130 -56.5435
     131 -56.5232     132 -56.5232     133 -56.5436     134 -56.5434     135 -56.5434
     136 -56.5436     137 -56.5231     138 -56.5232     139 -56.5435     140 -56.5434
     141 -56.5434     142 -56.5435     143 -56.5232     144 -56.5232     145 -78.2527
     146 -78.2524     147 -78.2525     148 -78.2521     149 -78.2526     150 -78.2525
     151 -78.2525     152 -78.2522     153 -78.2523     154 -78.2524     155 -78.2524
     156 -78.2526     157 -73.6756     158 -73.6756     159 -73.6756     160 -73.6757
     161 -73.6757     162 -73.6756     163 -73.6756     164 -73.6756     165 -73.6756
     166 -73.6757     167 -73.6756     168 -73.6756     169 -89.3464     170 -89.3466
     171 -89.3464     172 -89.3464     173 -89.3465     174 -89.3464     175 -89.3464
     176 -89.3464     177 -89.3464     178 -89.3465     179 -89.3465     180 -89.3464
```

#### The Ag-on-Tl antisite at 0

VASP's energies, step by step, were these.

```
   1 F= -.27999388E+04 E0= -.27999388E+04  d E =-.302238E-20
   1 F= -.27998359E+04 E0= -.27998359E+04  d E =-.279984E+04
   2 F= -.28000824E+04 E0= -.28000824E+04  d E =-.280008E+04
   3 F= -.28000335E+04 E0= -.28000335E+04  d E =-.280003E+04
   4 F= -.28001199E+04 E0= -.28001199E+04  d E =-.280012E+04
   5 F= -.28001170E+04 E0= -.28001170E+04  d E =-.280012E+04
   6 F= -.28001278E+04 E0= -.28001278E+04  d E =-.280013E+04
   7 F= -.28001257E+04 E0= -.28001257E+04  d E =-.280013E+04
   8 F= -.28001312E+04 E0= -.28001312E+04  d E =-.280013E+04
   9 F= -.28001296E+04 E0= -.28001296E+04  d E =-.280013E+04
  10 F= -.28001317E+04 E0= -.28001317E+04  d E =-.280013E+04
   1 F= -.28001311E+04 E0= -.28001311E+04  d E =-.464766E-28

  free  energy   TOTEN  =     -2800.13105307 eV
  energy  without entropy=    -2800.13105307  energy(sigma->0) =    -2800.13105307
```

The difference from the perfect cell is −2800.1310 − (−2833.3345) = 33.203 eV. So the formation energy changes by (33.203) − (33.224) = −0.02 eV. The relaxation took 60 min of wall time on 16 CPU cores.

#### The Ag-on-Au antisite at 0

VASP's energies, step by step, were these.

```
   1 F= -.28043457E+04 E0= -.28043457E+04  d E =-.239614E-24
   1 F= -.28043289E+04 E0= -.28043289E+04  d E =-.280433E+04
   2 F= -.28043569E+04 E0= -.28043569E+04  d E =-.280436E+04
   3 F= -.28043539E+04 E0= -.28043539E+04  d E =-.280435E+04
   4 F= -.28043645E+04 E0= -.28043645E+04  d E =-.280436E+04
   5 F= -.28043613E+04 E0= -.28043613E+04  d E =-.280436E+04
   6 F= -.28043657E+04 E0= -.28043657E+04  d E =-.280437E+04
   1 F= -.28043643E+04 E0= -.28043643E+04  d E =-.215571E-24
   1 F= -.28043664E+04 E0= -.28043664E+04  d E =-.274070E-24

  free  energy   TOTEN  =     -2804.36640857 eV
  energy  without entropy=    -2804.36640857  energy(sigma->0) =    -2804.36640857
```

The difference from the perfect cell is −2804.3664 − (−2833.3345) = 28.968 eV. So the formation energy changes by (28.968) − (28.975) = −0.01 eV. The relaxation took 35 min of wall time on 16 CPU cores.

#### The Au-on-Ag antisite at 0

VASP's energies, step by step, were these.

```
   1 F= -.28620681E+04 E0= -.28620681E+04  d E =-.247149E-25
   1 F= -.28620383E+04 E0= -.28620383E+04  d E =-.286204E+04
   2 F= -.28620934E+04 E0= -.28620934E+04  d E =-.286209E+04
   3 F= -.28620895E+04 E0= -.28620895E+04  d E =-.286209E+04
   4 F= -.28621003E+04 E0= -.28621003E+04  d E =-.286210E+04
   5 F= -.28620968E+04 E0= -.28620968E+04  d E =-.286210E+04
   6 F= -.28621017E+04 E0= -.28621017E+04  d E =-.286210E+04
   1 F= -.28621004E+04 E0= -.28621004E+04  d E =-.103931E-27
   1 F= -.28621018E+04 E0= -.28621018E+04  d E =-.253753E-27

  free  energy   TOTEN  =     -2862.10182554 eV
  energy  without entropy=    -2862.10182554  energy(sigma->0) =    -2862.10182554
```

The difference from the perfect cell is −2862.1018 − (−2833.3345) = −28.767 eV. So the formation energy changes by (−28.767) − (−28.768) = 0.00 eV. The relaxation took 24 min of wall time on 16 CPU cores.

The tables and diagrams keep the smaller cell's energies, so that all the defects are treated alike.

### Equilibrium

A charge state's concentration is its sites per cm³ times exp(−E_f/kT), held below the number of sites, which a defect's charges share, and the Fermi level is where all charges cancel. Different defects don't compete for a site. Only the chosen site and its equivalents are counted. The entropy of vibrations and of spins is left out, as are clusters of defects. Free carriers follow Boltzmann's statistics in one parabolic valley, whose mass comes from the curvatures along x, y and z at the band's very edge. Those are taken from the calculation that relaxed the crystal. In a band this undercounts the states, and so the carriers, if there are several valleys, other bands near the edge, or a heavy direction between the axes. For holes the inverse masses along x, y and z are 1.617, 0.735 and 0.861, so the mass is (1² × 0.62 × 1.36 × 1.16)^(1/3) = 0.99, where the first factor is the edge's degeneracy. For electrons the inverse masses along x, y and z are 1.617, 1.081 and 1.648, so the mass is (1² × 0.62 × 0.93 × 0.61)^(1/3) = 0.70, where the first factor is the edge's degeneracy. A band then offers 2(2πmkT/h²)^(3/2) states, which at 600 K is 7.0×10¹⁹ cm⁻³ for holes and 4.2×10¹⁹ cm⁻³ for electrons. The temperatures are chosen to show the trend, and aren't a recipe for growth. The crystal may not survive the higher ones.

#### O-rich

|  | 450 K | 600 K | 750 K | 900 K | E_f at 600 K (eV) |
|---|---|---|---|---|---|
| Fermi level (eV) | 0.39 | 0.40 | 0.40 | 0.40 |  |
| Ag-on-Tl antisite at 0 (cm⁻³) | 5.1×10²¹ | 5.1×10²¹ | 5.1×10²¹ | 5.1×10²¹ | −0.30 |
| Au-on-Ag antisite at 0 (cm⁻³) | 3.8×10²⁰ | 6.8×10²⁰ | 9.3×10²⁰ | 1.1×10²¹ | 0.10 |
| Ag-on-Au antisite at 0 (cm⁻³) | 2.8×10²⁰ | 5.5×10²⁰ | 7.9×10²⁰ | 1.0×10²¹ | 0.11 |
| Ag interstitial at +1 (cm⁻³) | 9.9×10¹⁶ | 1.7×10¹⁸ | 9.4×10¹⁸ | 2.9×10¹⁹ | 0.45 |
| Ag vacancy at −1 (cm⁻³) | 7.1×10¹⁶ | 1.2×10¹⁸ | 6.7×10¹⁸ | 2.1×10¹⁹ | 0.43 |
| Tl vacancy at −1 (cm⁻³) | 4.0×10¹⁶ | 7.9×10¹⁷ | 4.7×10¹⁸ | 1.6×10¹⁹ | 0.45 |
| Au interstitial at +1 (cm⁻³) | 1.0×10¹⁶ | 2.7×10¹⁷ | 1.8×10¹⁸ | 6.7×10¹⁸ | 0.51 |
| Au-on-Tl antisite at 0 (cm⁻³) | 3.0×10¹⁴ | 1.9×10¹⁶ | 2.3×10¹⁷ | 1.2×10¹⁸ | 0.65 |
| Au vacancy at −1 (cm⁻³) | 3.6×10¹³ | 4.1×10¹⁵ | 7.0×10¹⁶ | 4.7×10¹⁷ | 0.73 |
| Tl-on-Ag antisite at 0 (cm⁻³) | 4.8×10⁷ | 1.6×10¹¹ | 2.0×10¹³ | 5.0×10¹⁴ | 1.25 |
| Tl-on-Au antisite at 0 (cm⁻³) | 2.2×10⁷ | 8.7×10¹⁰ | 1.2×10¹³ | 3.4×10¹⁴ | 1.28 |
| Tl interstitial at +1 (cm⁻³) | 1.6×10⁵ | 2.0×10⁹ | 6.0×10¹¹ | 2.6×10¹³ | 1.48 |
| Au-on-As antisite at 0 (cm⁻³) | 3.5×10⁴ | 8.1×10⁸ | 3.4×10¹¹ | 1.9×10¹³ | 1.56 |
| Au-on-Tl antisite at −1 (cm⁻³) | under 1 | 5.0×10² | 3.3×10⁶ | 1.1×10⁹ | 2.26 |
| Free holes (cm⁻³) | 1.7×10¹⁵ | 3.3×10¹⁶ | 2.0×10¹⁷ | 7.3×10¹⁷ |  |
| Free electrons (cm⁻³) | under 1 | 5.6×10² | 1.9×10⁶ | 4.6×10⁸ |  |
| Fermi level after cooling to 300 K (eV) | 0.25 | 0.17 | 0.12 | 0.09 |  |
| Free holes after cooling (cm⁻³) | 1.7×10¹⁵ | 3.3×10¹⁶ | 2.0×10¹⁷ | 7.3×10¹⁷ |  |
| Free electrons after cooling (cm⁻³) | under 1 | under 1 | under 1 | under 1 |  |

The neutrality was solved again 300 times, with each formation energy drawn independently from its error bar. The middle 68% of those put the Fermi level at 600 K at 0.37 to 0.42 eV and the Ag-on-Tl antisite at 0 at 5.1×10²¹ cm⁻³, and after cooling gave 2.2×10¹⁶ to 5.1×10¹⁶ free holes and under 1 free electrons per cm³.

When O-rich, the Ag-on-Tl antisite at 0 fills 100% of the sites equivalent to its own at 600 K, which is beyond the dilute limit, so the figures only show that such disorder is easy.

#### O-poor

|  | 450 K | 600 K | 750 K | 900 K | E_f at 600 K (eV) |
|---|---|---|---|---|---|
| Fermi level (eV) | 0.63 | 0.64 | 0.64 | 0.64 |  |
| Ag-on-Au antisite at 0 (cm⁻³) | 5.0×10²¹ | 4.8×10²¹ | 4.5×10²¹ | 4.3×10²¹ | −0.13 |
| Ag-on-Tl antisite at 0 (cm⁻³) | 4.4×10²¹ | 4.0×10²¹ | 3.8×10²¹ | 3.6×10²¹ | −0.07 |
| Au-on-Ag antisite at 0 (cm⁻³) | 8.9×10¹⁷ | 7.8×10¹⁸ | 2.8×10¹⁹ | 6.7×10¹⁹ | 0.34 |
| Ag interstitial at +1 (cm⁻³) | 9.3×10¹⁶ | 1.7×10¹⁸ | 9.5×10¹⁸ | 3.0×10¹⁹ | 0.45 |
| Ag vacancy at −1 (cm⁻³) | 7.5×10¹⁶ | 1.2×10¹⁸ | 6.6×10¹⁸ | 2.0×10¹⁹ | 0.43 |
| Au vacancy at −1 (cm⁻³) | 1.8×10¹⁶ | 4.2×10¹⁷ | 2.8×10¹⁸ | 9.8×10¹⁸ | 0.49 |
| Tl vacancy at −1 (cm⁻³) | 9.2×10¹³ | 8.1×10¹⁵ | 1.2×10¹⁷ | 7.0×10¹⁷ | 0.69 |
| Au interstitial at +1 (cm⁻³) | 2.1×10¹³ | 2.6×10¹⁵ | 4.7×10¹⁶ | 3.2×10¹⁷ | 0.75 |
| Tl-on-Au antisite at 0 (cm⁻³) | 4.8×10¹² | 8.7×10¹⁴ | 2.0×10¹⁶ | 1.6×10¹⁷ | 0.81 |
| Tl-on-Ag antisite at 0 (cm⁻³) | 2.2×10¹⁰ | 1.5×10¹³ | 7.8×10¹⁴ | 1.1×10¹⁶ | 1.01 |
| Au-on-Tl antisite at 0 (cm⁻³) | 1.4×10⁹ | 1.9×10¹² | 1.5×10¹⁴ | 2.7×10¹⁵ | 1.12 |
| Tl interstitial at +1 (cm⁻³) | 6.9×10⁷ | 2.0×10¹¹ | 2.4×10¹³ | 5.8×10¹⁴ | 1.24 |
| As-on-Tl antisite at +2 (cm⁻³) | 1.8×10⁷ | 7.2×10¹⁰ | 1.0×10¹³ | 2.9×10¹⁴ | 1.29 |
| As-on-Tl antisite at +1 (cm⁻³) | 1.1×10³ | 4.8×10⁷ | 3.1×10¹⁰ | 2.3×10¹² | 1.67 |
| Free holes (cm⁻³) | 3.5×10¹² | 3.2×10¹⁴ | 5.2×10¹⁵ | 3.5×10¹⁶ |  |
| Free electrons (cm⁻³) | under 1 | 5.7×10⁴ | 7.6×10⁷ | 9.6×10⁹ |  |
| Fermi level after cooling to 300 K (eV) | 0.41 | 0.29 | 0.22 | 0.17 |  |
| Free holes after cooling (cm⁻³) | 3.5×10¹² | 3.2×10¹⁴ | 5.2×10¹⁵ | 3.5×10¹⁶ |  |
| Free electrons after cooling (cm⁻³) | under 1 | under 1 | under 1 | under 1 |  |

The neutrality was solved again 300 times, with each formation energy drawn independently from its error bar. The middle 68% of those put the Fermi level at 600 K at 0.61 to 0.66 eV and the Ag-on-Au antisite at 0 at 4.7×10²¹ to 4.8×10²¹ cm⁻³, and after cooling gave 2.1×10¹⁴ to 5.6×10¹⁴ free holes and under 1 free electrons per cm³.

When O-poor, the Ag-on-Au antisite at 0 fills 92% of the sites equivalent to its own at 600 K, which is beyond the dilute limit, so the figures only show that such disorder is easy.

In cooling, each kind of defect keeps the number that it had when hot, and only its charge changes.

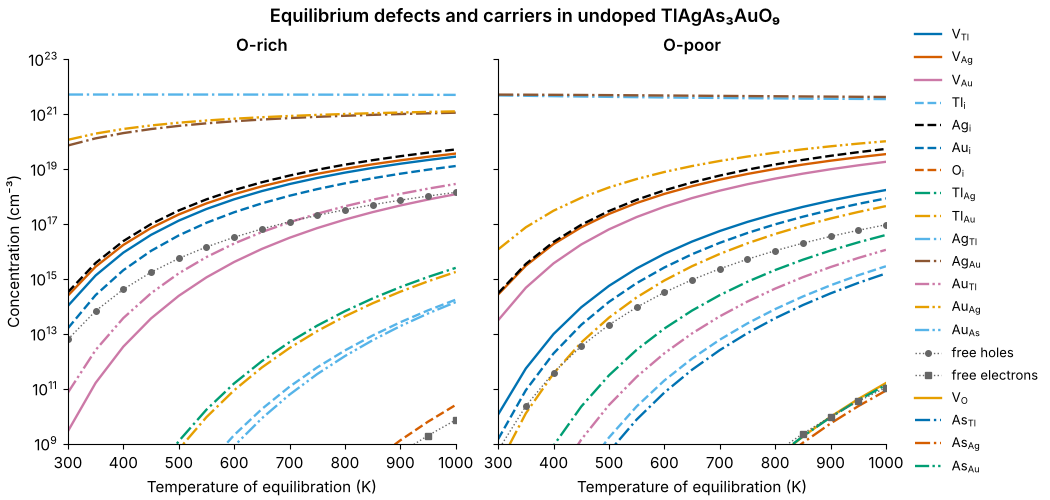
The concentrations of defects, summed over their charge states, and of carriers, if the crystal reaches equilibrium at each temperature. The formation energies and chemical potentials are those at 0 K. Two defects that compensate each other have nearly the same curve, so one can hide the other. What stays below the axis is left out.

#### With the masses of the whole bands

The calculation of the carriers' transport fitted the whole of its own r²SCAN bands, and gave density-of-states masses at 300 K of 2.17 for holes and 0.75 for electrons. Such masses change with the temperature, but held at those values they make 2(2πmkT/h²)^(3/2) at 600 K 2.3×10²⁰ and 4.6×10¹⁹ cm⁻³. Solving the neutrality again with them shows how much the masses matter.

| Condition | Fermi level at 600 K (eV) | Free holes (cm⁻³) | Free electrons (cm⁻³) | Holes after cooling (cm⁻³) | Electrons after cooling (cm⁻³) |
|---|---|---|---|---|---|
| O-rich | 0.40 | 1.0×10¹⁷ | 6.3×10² | 1.0×10¹⁷ | under 1 |
| O-poor | 0.64 | 1.0×10¹⁵ | 6.3×10⁴ | 1.0×10¹⁵ | under 1 |

Everything else here keeps the masses at the edges.

#### Every corner

The two conditions needn't be the extremes for the carriers, so here is the equilibrium at 600 K at each corner of the chemical potentials, in the order of their table.

| Δμ (eV) | Fermi level (eV) | Commonest defect (cm⁻³) | Holes after cooling (cm⁻³) | Electrons after cooling (cm⁻³) |
|---|---|---|---|---|
| −2.20 −0.45 −3.84 0.04 −0.32 | 0.40 | Ag-on-Tl antisite at 0, 5.1×10²¹ | 3.3×10¹⁶ | under 1 |
| −1.77 −0.23 −3.84 0.03 −0.39 | 0.62 | Ag-on-Au antisite at 0, 4.6×10²¹ | 4.7×10¹⁴ | under 1 |
| −1.70 −0.20 −1.44 0.03 −1.20 | 0.64 | Ag-on-Au antisite at 0, 4.8×10²¹ | 2.7×10¹⁴ | under 1 |
| −1.70 −0.20 −3.68 0.03 −0.46 | 0.64 | Ag-on-Au antisite at 0, 4.8×10²¹ | 2.7×10¹⁴ | under 1 |
| −2.20 −0.45 −2.61 0.04 −0.73 | 0.40 | Ag-on-Tl antisite at 0, 5.1×10²¹ | 3.3×10¹⁶ | under 1 |
| −1.74 −0.22 −1.47 0.04 −1.18 | 0.63 | Ag-on-Au antisite at 0, 4.7×10²¹ | 3.8×10¹⁴ | under 1 |

### Limits on doping

Doping moves the Fermi level towards a band, which makes the defects of opposite sign cheaper, and it stops where one of them costs nothing. Each limit is taken at the point of the chemical potentials' region that favours it most, which a linear programme finds, and which can lie between corners. For p-type doping that is Δμ = −2.20 eV for Tl, −0.45 eV for Ag, −2.61 eV for As, 0.04 eV for Au and −0.73 eV for O. For n-type doping that is Δμ = −1.70 eV for Tl, −0.20 eV for Ag, −1.44 eV for As, 0.03 eV for Au and −1.20 eV for O. No native donor forbids p-type doping under the best conditions: the first, the Ag interstitial at +1, would cost nothing only with the Fermi level 0.05 eV inside the band. Even under the best conditions for n-type doping, the Ag vacancy at −1 costs nothing once the Fermi level rises to 1.08 eV, which is 1.33 eV short of the conduction band. This says nothing of whether a suitable dopant exists.

### Limits

The supercell has 90 atoms. In 180 atoms the energy changed by −0.02 eV for the Ag-on-Tl antisite at 0, −0.01 eV for the Ag-on-Au antisite at 0 and 0.00 eV for the Au-on-Ag antisite at 0. Each kind was calculated on one site, from one start for each charge, except for the few that were started again, where the lowest corrected formation energy counts. Clusters and impurities are left out, so the commonest defect is only that among defects of single atoms. The crystal has covalent As–O bonds, so a defect of a whole bonded group, which wasn't tried, could be cheaper. In 2 of the states that count the energy had nearly stopped falling, but a force of over 0.1 eV/Å was left. The error bars cover the k-points, the charge correction and the unfinished relaxation, and leave out the cell's size, the functional and any lower minimum that no start found. The two functionals put the valence and conduction edges 0.47 and 0.34 eV apart. A level's distance from an edge depends on the functional by at least that much, and by more for any that gives a wider gap than HSE06. A level outside the semilocal gap is in the gap only by that shift, and may really be shallow. Charges beyond those listed weren't tried. Semilocal DFT tends to bind holes too weakly.

## Dopants and hydrogen in polymorph S32 of TlAgAs₃AuO₉

### The set-up

A dopant is useful if it takes a site as an ion of another charge, and leaves its spare electron or hole in a band. For each of the crystal's ions, the ion of one charge more or less that is nearest to it in tabulated radius, from a list of common dopants, was tried where one was near enough. Hydrogen, which gets into most crystals, was put between the sites.

The supercell of 90 atoms, the settings of VASP's r²SCAN+rVV10, the formation energy and the crystal's chemical potentials are those of the native point defects. There the perfect cell's energy was −1416.6984 eV, and HSE06's band edges gave E_v = 3.884 eV and a gap of 2.41 eV.

### The dopants' chemical potentials

Each dopant is as rich as it can be without forming its pure element, or one of a few of its binaries with the crystal's elements. Unlike the crystal's own competing phases, these keep their calculated energies. Its other compounds weren't calculated, and any that form first would raise its formation energy, so these values favour dissolving it. The transition levels don't depend on that. A substitute was tried ionised and neutral, and with one more carrier if the neutral one kept its first, since two carriers together can be cheaper than one.

VASP's last line for each pure dopant is this, with the cell that it's for.

```
Ba2     1 F= -.52395586E+02 E0= -.52390781E+02  d E =-.961062E-02
Sr1     1 F= -.14837438E+02 E0= -.14833116E+02  d E =-.864406E-02
Si2     1 F= -.17405182E+02 E0= -.17405182E+02  d E =-.170225E-09
N8      1 F= -.71353963E+02 E0= -.71353963E+02  d E =-.110970E-37
F4      1 F= -.11426469E+02 E0= -.11426469E+02  d E =-.148604E-58
Mo1     1 F= -.25888894E+02 E0= -.25887240E+02  d E =-.330815E-02
H2      1 F= -.68199768E+01 E0= -.68199768E+01  d E =-.303716E-40
```

So for each atom they have −26.1954 eV for Ba, −14.8331 eV for Sr, −8.7026 eV for Si, −8.9192 eV for N, −2.8566 eV for F, −25.8872 eV for Mo and −3.4100 eV for H.

For the binaries it printed these.

```
Ba1O1       1 F= -.37453934E+02 E0= -.37453934E+02  d E =-.368773E-23
Ba1O2       1 F= -.43996353E+02 E0= -.43996353E+02  d E =-.611384E-14
Sr1O1       1 F= -.26671684E+02 E0= -.26671684E+02  d E =-.159330E-17
Sr1O2       1 F= -.32811781E+02 E0= -.32811781E+02  d E =-.103857E-11
Si3O6       1 F= -.88068474E+02 E0= -.88068474E+02  d E =-.595657E-55
Tl2F2       1 F= -.11882166E+03 E0= -.11882166E+03  d E =-.454561E-11
F12Tl4      1 F= -.27775255E+03 E0= -.27775255E+03  d E =-.247766E-13
Ag1F1       1 F= -.26122686E+02 E0= -.26122084E+02  d E =-.120432E-02
Ag2F1       1 F= -.47460718E+02 E0= -.47460114E+02  d E =-.120843E-02
Ag4F8       1 F= -.12247185E+03 E0= -.12246064E+03  d E =-.224289E-01  mag=     2.9581
As2F10      1 F= -.83668472E+02 E0= -.83668472E+02  d E =-.116581E-27
As4F12      1 F= -.12843375E+03 E0= -.12843375E+03  d E =-.393781E-25
Au4F4       1 F= -.21871922E+03 E0= -.21871791E+03  d E =-.261828E-02
Mo2O6       1 F= -.10300440E+03 E0= -.10300440E+03  d E =-.410233E-11
Mo4O8       1 F= -.17544682E+03 E0= -.17544214E+03  d E =-.935848E-02
H8O4        1 F= -.62948290E+02 E0= -.62948290E+02  d E =-.252771E-42
```

A binary D_m X_n with a formation energy ΔH from the pure elements allows at most Δμ(D) = (ΔH − n Δμ(X))/m.

| Binary | ΔH (eV for its formula) | Most Δμ of the dopant, O-rich (eV) | Most Δμ of the dopant, O-poor (eV) |
|---|---|---|---|
| BaO | −5.58 | −5.26 | −4.39 |
| BaO₂ | −6.45 | −5.81 | −4.06 |
| SrO | −6.16 | −5.84 | −4.97 |
| SrO₂ | −6.63 | −5.99 | −4.24 |
| SiO₂ | −9.30 | −8.66 | −6.91 |
| TlF | −3.74 | −1.54 | −2.02 |
| TlF₃ | −8.05 | −1.95 | −2.11 |
| AgF | −2.23 | −1.78 | −2.02 |
| Ag₂F | −2.53 | −1.64 | −2.11 |
| AgF₂ | −3.87 | −1.71 | −1.83 |
| AsF₅ | −12.96 | −1.82 | −2.30 |
| AsF₃ | −8.94 | −1.70 | −2.50 |
| AuF | −1.44 | −1.47 | −1.47 |
| MoO₃ | −8.59 | −7.63 | −5.01 |
| MoO₂ | −6.62 | −5.98 | −4.23 |
| H₂O | −3.24 | −1.46 | −1.02 |

The lowest limit counts, and the pure element's is 0.

| Dopant | Δμ, O-rich (eV) | Δμ, O-poor (eV) |
|---|---|---|
| Ba | −5.81, by BaO₂ | −4.39, by BaO |
| Sr | −5.99, by SrO₂ | −4.97, by SrO |
| Si | −8.66, by SiO₂ | −6.91, by SiO₂ |
| N | 0.00, by N | 0.00, by N |
| F | −1.95, by TlF₃ | −2.50, by AsF₃ |
| Mo | −7.63, by MoO₃ | −5.01, by MoO₃ |
| H | −1.46, by H₂O | −1.02, by H₂O |

### Choosing each dopant's site

Each was first relaxed on every distinct site, neutral, in the potential PET-MAD, which returned these energies in eV. A star marks a relaxation that hadn't ended. An element's distinct sites are numbered, and so are the voids between the atoms, the widest first.

| Dopant | Sites |
|---|---|
| Ba-on-Au substitute | Au1 −549.148* |
| Sr-on-Ag substitute | Ag1 −549.154 |
| Si-on-As substitute | As1 −550.222; As2 −550.164 |
| N-on-O substitute | O1 −544.875; O2 −545.300; O3 −544.375; O4 −544.913; O5 −544.391; O6 −544.482 |
| F-on-O substitute | O1 −542.393; O2 −542.287; O3 −542.741; O4 −542.425; O5 −542.651; O6 −542.775 |
| Mo-on-As substitute | As1 −554.236; As2 −554.404 |
| H interstitial | void 1 −547.798; void 2 −548.002; void 3 −549.356; void 4 −549.303; void 5 −548.217; void 6 −548.020; void 7 −549.355; void 8 −548.214 |

Together these 26 relaxations took 3 min of wall time on 60 CPU cores.

### The dopants, one by one

Each cell's orbitals, correction and error bar are found as for the native defects.

#### The Ba-on-Au substitute, on site Au1

##### Charge +1

VASP printed this energy after each step of the relaxation, in eV, and then these last iterations.

```
   1 F= -.13981449E+04 E0= -.13981449E+04  d E =-.110127E-32
   1 F= -.14010029E+04 E0= -.14010029E+04  d E =-.140100E+04
   2 F= -.14011492E+04 E0= -.14011492E+04  d E =-.140115E+04
   3 F= -.14015515E+04 E0= -.14015515E+04  d E =-.140155E+04
   4 F= -.14015843E+04 E0= -.14015843E+04  d E =-.140158E+04
   5 F= -.14017887E+04 E0= -.14017887E+04  d E =-.140179E+04
   6 F= -.14018186E+04 E0= -.14018186E+04  d E =-.140182E+04
   7 F= -.14019698E+04 E0= -.14019698E+04  d E =-.140197E+04
   8 F= -.14021451E+04 E0= -.14021451E+04  d E =-.140215E+04
   9 F= -.14023192E+04 E0= -.14023192E+04  d E =-.140232E+04
  10 F= -.14024718E+04 E0= -.14024718E+04  d E =-.140247E+04
  11 F= -.14026278E+04 E0= -.14026278E+04  d E =-.140263E+04
  12 F= -.14027752E+04 E0= -.14027752E+04  d E =-.140278E+04
  13 F= -.14029331E+04 E0= -.14029331E+04  d E =-.140293E+04
  14 F= -.14029721E+04 E0= -.14029721E+04  d E =-.140297E+04
  15 F= -.14030357E+04 E0= -.14030357E+04  d E =-.140304E+04
  16 F= -.14030528E+04 E0= -.14030528E+04  d E =-.140305E+04
  17 F= -.14030889E+04 E0= -.14030889E+04  d E =-.140309E+04
  18 F= -.14030843E+04 E0= -.14030843E+04  d E =-.140308E+04
  19 F= -.14030977E+04 E0= -.14030977E+04  d E =-.140310E+04
  20 F= -.14030943E+04 E0= -.14030943E+04  d E =-.140309E+04
  21 F= -.14031003E+04 E0= -.14031003E+04  d E =-.140310E+04
  22 F= -.14030982E+04 E0= -.14030982E+04  d E =-.140310E+04
  23 F= -.14031013E+04 E0= -.14031013E+04  d E =-.140310E+04
   1 F= -.14031007E+04 E0= -.14031007E+04  d E =-.604522E-33

       N       E                     dE             d eps       ncg     rms          rms(c)
...
DAV:   2    -0.140311757635E+04    0.41771E-01   -0.23216E-01   664   0.122E+00    0.845E-01
DAV:   3    -0.140310171221E+04    0.15864E-01   -0.49699E-02   760   0.647E-01    0.427E-01
DAV:   4    -0.140310111968E+04    0.59253E-03   -0.31089E-02   784   0.450E-01    0.230E-01
DAV:   5    -0.140310081870E+04    0.30098E-03   -0.56029E-03   800   0.194E-01    0.141E-01
DAV:   6    -0.140310079160E+04    0.27096E-04   -0.24895E-03   664   0.123E-01    0.618E-02
DAV:   7    -0.140310074352E+04    0.48086E-04   -0.20917E-04   360   0.451E-02
   1 F= -.14031007E+04 E0= -.14031007E+04  d E =-.604522E-33

  free  energy   TOTEN  =     -1403.10074352 eV
  energy  without entropy=    -1403.10074352  energy(sigma->0) =    -1403.10074352
```

At this charge every ion could keep its nominal one. It started from the perfect crystal's positions, slightly shaken. In 25 steps F fell by 4.96 eV, E0 ended at −1403.1007 eV, and the largest force ended at 0.047 eV/Å. Its electrons are even in number, and this run had no unpaired spins. The relaxation and the second sampling of k took 25 min of wall time on 16 CPU cores.

Its atoms are O 1 to 54, As 55 to 72, Ag 73 to 78, Ba 79, Au 80 to 84 and Tl 85 to 90. These are the relaxed atoms nearest to the defect, and any others that moved far.

| Atom | From the defect (Å) | Offset x, y, z (Å) | Moved (Å) |
|---|---|---|---|
| Ba79 (the defect's) | 0.00 | 0.00 0.00 0.00 | 1.52 |
| O23 | 2.62 | −1.26 0.40 2.27 | 0.13 |
| O37 | 2.63 | 1.13 −1.13 −2.08 | 0.06 |
| O20 | 2.63 | −1.64 0.47 −2.00 | 0.09 |
| O22 | 2.68 | 0.86 −1.17 2.25 | 0.06 |
| O51 | 2.69 | 0.77 1.47 −2.12 | 0.08 |
| O54 | 2.88 | 1.17 1.42 2.21 | 0.05 |
| Au84 | 3.21 | −1.47 −2.85 0.12 | 0.12 |
| As62 | 3.34 | 0.26 0.25 3.32 | 0.12 |
| Tl89 | 3.47 | 0.48 3.42 0.25 | 0.37 |
| As68 | 3.57 | 1.75 0.29 −3.10 | 0.07 |
| As71 | 3.61 | −0.77 1.70 −3.09 | 0.08 |
| Ag77 | 3.64 | 1.93 −3.09 0.11 | 2.13 |
| O30 | 3.72 | −1.27 −2.77 2.14 | 0.01 |

These pairs are much closer than any of their kind in the perfect crystal: Ag–Ag at 2.86 Å.

VASP's levels round the last filled one were these, in eV.

```
 k-point     1 :       0.2300   -0.2300    0.2500
  band No.  band energies     occupation
    306       3.4980      2.00000
    307       3.5631      2.00000
    308       3.6299      2.00000
    309       3.7947      2.00000
    310       3.9837      2.00000
    311       4.1734      2.00000
    312       6.2324      0.00000
    313       6.7433      0.00000
    314       6.9301      0.00000
    315       7.0524      0.00000
    316       7.1622      0.00000
    317       7.2367      0.00000
```

The mean potential at the atoms differs from the perfect cell's so that −0.063 eV is added to each, and the perfect cell's highest filled level, 4.176 eV, is taken away. The shares are from VASP's projections on the atoms.

| Band | Level (eV) | Filling | Atoms spanned | Largest shares |
|---|---|---|---|---|
| 311 | −0.07 | 1.00 | 25 | Au82 8%, Ag73 7%, Tl87 7% |
| 312 | 1.99 | 0.00 | 49.1 | Au81 5%, Au82 4%, Ag77 4% |

VASP's potentials at the atoms were these, in eV.

```
       1 -74.9083       2 -75.0109       3 -74.3939       4 -74.9046       5 -75.1231
       6 -74.3285       7 -74.8402       8 -74.5624       9 -75.1212      10 -74.8635
      11 -74.3829      12 -75.1313      13 -74.3655      14 -74.4153      15 -74.5060
      16 -74.4273      17 -74.4511      18 -74.4483      19 -74.8475      20 -74.4491
      21 -74.3948      22 -74.3958      23 -74.2647      24 -74.4065      25 -74.8872
      26 -74.4693      27 -75.2093      28 -74.8637      29 -74.6897      30 -75.1336
      31 -74.3844      32 -74.4476      33 -74.2681      34 -74.4588      35 -74.4984
      36 -74.4942      37 -74.6647      38 -75.2353      39 -74.7411      40 -74.9924
      41 -75.2058      42 -74.5171      43 -74.9490      44 -74.6699      45 -75.1093
      46 -74.9294      47 -74.6869      48 -75.2080      49 -74.4793      50 -74.4771
      51 -74.5841      52 -74.3623      53 -74.5196      54 -74.3798      55 -56.4587
      56 -56.4726      57 -56.4573      58 -56.3999      59 -56.4706      60 -56.4491
      61 -56.4293      62 -56.2992      63 -56.4876      64 -56.4082      65 -56.2616
      66 -56.4345      67 -56.5869      68 -56.5285      69 -56.4883      70 -56.5851
      71 -56.4131      72 -56.4787      73 -78.2461      74 -78.1615      75 -78.1889
      76 -78.4102      77 -78.2878      78 -78.2900      79 -38.9961      80 -73.6179
      81 -73.8153      82 -73.6887      83 -73.6942      84 -73.8855      85 -89.1724
      86 -89.2414      87 -89.4116      88 -89.2423      89 -89.6589      90 -89.4149
```

The point-charge model gives +0.170 eV for the images. Beyond 4.79 Å the 51 far atoms' potentials differ from the model's by +0.018 V, with a scatter of 0.077 V. So E_corr = 0.170 − (+1)(0.018) = +0.152 eV.

E_defect − E_perfect = −1403.1007 − (−1416.6984) = 13.598 eV.

With the second sampling of k the same atoms gave this.

```
   1 F= -.14031847E+04 E0= -.14031847E+04  d E =-.116994E-40
```

There the difference is −1403.1847 − (−1416.7814) = 13.597 eV. The error bar is √(0.001² + 0.077² + 0.001²), which is rounded to 0.08 eV.

Against the pure elements, with E_F = 0, E_f = 13.598 + (0.152) + (−50.383) − (−26.195) + (+1)(3.884) = −6.55 ± 0.08 eV. It becomes −6.55 + (0.04) − (−5.81) = −0.71 eV when O-rich and −6.55 + (0.03) − (−4.39) = −2.13 eV when O-poor.

##### Charge 0

VASP printed this energy after each step of the relaxation, in eV, and then these last iterations.

```
   1 F= -.13959253E+04 E0= -.13959250E+04  d E =-.462791E-03  mag=     0.9848
   1 F= -.13954189E+04 E0= -.13954187E+04  d E =-.139542E+04  mag=     0.9872
   2 F= -.13965276E+04 E0= -.13965274E+04  d E =-.139653E+04  mag=     0.9905
   3 F= -.13967948E+04 E0= -.13967946E+04  d E =-.139679E+04  mag=     0.9918
   4 F= -.13967935E+04 E0= -.13967933E+04  d E =-.139679E+04  mag=     0.9910
   5 F= -.13968830E+04 E0= -.13968829E+04  d E =-.139688E+04  mag=     0.9913
   6 F= -.13968745E+04 E0= -.13968743E+04  d E =-.139687E+04  mag=     0.9917
   7 F= -.13969055E+04 E0= -.13969053E+04  d E =-.139691E+04  mag=     0.9915
   8 F= -.13968982E+04 E0= -.13968981E+04  d E =-.139690E+04  mag=     0.9908
   9 F= -.13969136E+04 E0= -.13969134E+04  d E =-.139691E+04  mag=     0.9914
  10 F= -.13969072E+04 E0= -.13969070E+04  d E =-.139691E+04  mag=     0.9910
  11 F= -.13969162E+04 E0= -.13969160E+04  d E =-.139692E+04  mag=     0.9913
  12 F= -.13969145E+04 E0= -.13969143E+04  d E =-.139691E+04  mag=     0.9910
  13 F= -.13969167E+04 E0= -.13969165E+04  d E =-.139692E+04  mag=     0.9911
   1 F= -.13969156E+04 E0= -.13969154E+04  d E =-.356676E-03  mag=     0.9914

       N       E                     dE             d eps       ncg     rms          rms(c)
...
DAV:   2    -0.139694136866E+04    0.55648E-01   -0.30302E-01  1320   0.157E+00    0.100E+00
DAV:   3    -0.139691796383E+04    0.23405E-01   -0.65202E-02  1504   0.756E-01    0.510E-01
DAV:   4    -0.139691609020E+04    0.18736E-02   -0.46256E-02  1552   0.548E-01    0.280E-01
DAV:   5    -0.139691566183E+04    0.42836E-03   -0.87118E-03  1632   0.243E-01    0.171E-01
DAV:   6    -0.139691560743E+04    0.54408E-04   -0.38401E-03  1344   0.155E-01    0.719E-02
DAV:   7    -0.139691556542E+04    0.42008E-04   -0.28271E-04   720   0.527E-02
   1 F= -.13969156E+04 E0= -.13969154E+04  d E =-.356676E-03  mag=     0.9914

  free  energy   TOTEN  =     -1396.91556542 eV
  energy  without entropy=    -1396.91520874  energy(sigma->0) =    -1396.91538708
```

It started from PET-MAD's structure, with the bonds round one or two ions bent to hold the extra charge, slightly shaken. In 15 steps F fell by 0.99 eV, E0 ended at −1396.9154 eV, and the largest force ended at 0.058 eV/Å. The cell's moment is 0.99 μB. The relaxation and the second sampling of k took 25 min of wall time on 16 CPU cores.

Its atoms are O 1 to 54, As 55 to 72, Ag 73 to 78, Ba 79, Au 80 to 84 and Tl 85 to 90. These are the relaxed atoms nearest to the defect, and any others that moved far or hold much spin, with the moments that VASP found in their spheres.

| Atom | From the defect (Å) | Offset x, y, z (Å) | Moved (Å) | Moment (μB) |
|---|---|---|---|---|
| Ba79 (the defect's) | 0.00 | 0.00 0.00 0.00 | 1.52 | 0.01 |
| O20 | 2.62 | 1.26 0.41 −2.25 | 0.14 | 0.00 |
| O10 | 2.64 | −1.13 −1.17 2.08 | 0.03 | 0.00 |
| O23 | 2.64 | 1.67 0.46 1.99 | 0.06 | 0.00 |
| O6 | 2.66 | −0.77 1.45 2.10 | 0.03 | 0.01 |
| O25 | 2.67 | −0.86 −1.15 −2.25 | 0.07 | 0.00 |
| O21 | 2.88 | −1.17 1.44 −2.21 | 0.06 | 0.00 |
| Au84 | 3.20 | 1.48 −2.84 −0.10 | 0.10 | 0.02 |
| As64 | 3.34 | −0.24 0.28 −3.31 | 0.13 | 0.00 |
| Tl88 | 3.47 | −0.47 3.43 −0.26 | 0.37 | 0.01 |
| As58 | 3.55 | −1.74 0.25 3.08 | 0.03 | 0.01 |
| As65 | 3.59 | 0.77 1.68 3.07 | 0.05 | 0.00 |
| Ag74 | 3.60 | −1.89 −3.06 −0.08 | 2.10 | 0.06 |
| O27 | 3.71 | 1.28 −2.76 −2.13 | 0.01 | 0.01 |

These pairs are much closer than any of their kind in the perfect crystal: Ag–Ag at 2.86 Å.

VASP's levels round the last filled one were these, in eV.

```
 spin component 1
 k-point     1 :       0.2300   -0.2300    0.2500
  band No.  band energies     occupation
    307       3.5974      1.00000
    308       3.6371      1.00000
    309       3.7615      1.00000
    310       4.0282      1.00000
    311       4.1534      1.00000
    312       6.1141      0.99571
    313       6.7521      0.00000
    314       6.8963      0.00000
    315       7.0245      0.00000
    316       7.1217      0.00000
    317       7.1846      0.00000
    318       7.2805      0.00000
 spin component 2
 k-point     1 :       0.2300   -0.2300    0.2500
  band No.  band energies     occupation
    306       3.5072      1.00000
    307       3.6158      1.00000
    308       3.6584      1.00000
    309       3.7791      1.00000
    310       4.0520      1.00000
    311       4.1793      1.00000
    312       6.1884      0.00429
    313       6.8192      0.00000
    314       6.9480      0.00000
    315       7.0696      0.00000
    316       7.1616      0.00000
    317       7.2298      0.00000
```

The mean potential at the atoms differs from the perfect cell's so that −0.082 eV is added to each, and the perfect cell's highest filled level, 4.176 eV, is taken away. The shares are from VASP's projections on the atoms.

| Spin | Band | Level (eV) | Filling | Atoms spanned | Largest shares |
|---|---|---|---|---|---|
| up | 312 | 1.86 | 1.00 | 41.8 | Ag74 7%, Au82 6%, Au83 5% |
| up | 313 | 2.49 | 0.00 | 27.3 | Ag74 14%, Au81 7%, Ag73 4% |
| down | 311 | −0.08 | 1.00 | 23.8 | Ag76 9%, Au82 8%, Ag73 7% |
| down | 312 | 1.93 | 0.00 | 44 | Ag74 7%, Au82 5%, Au83 5% |

The orbital that holds the electron, or part of it, spans 41.8 atoms and lies near the conduction band's edge, so the electron has gone to the band. From this start the defect doesn't localise that carrier, so this isn't counted as a charge state of its own. The carrier is taken as free, which leaves out any weaker binding.

##### Its transition levels

Only charge +1 counts as a state of its own, so no level is found.

#### The Sr-on-Ag substitute, on site Ag1

##### Charge +1

VASP printed this energy after each step of the relaxation, in eV, and then these last iterations.

```
   1 F= -.14189058E+04 E0= -.14189058E+04  d E =-.404440E-24
   1 F= -.14197096E+04 E0= -.14197096E+04  d E =-.141971E+04
   2 F= -.14199474E+04 E0= -.14199474E+04  d E =-.141995E+04
   3 F= -.14199951E+04 E0= -.14199951E+04  d E =-.142000E+04
   4 F= -.14201216E+04 E0= -.14201216E+04  d E =-.142012E+04
   5 F= -.14202534E+04 E0= -.14202534E+04  d E =-.142025E+04
   6 F= -.14203826E+04 E0= -.14203826E+04  d E =-.142038E+04
   7 F= -.14205043E+04 E0= -.14205043E+04  d E =-.142050E+04
   8 F= -.14205991E+04 E0= -.14205991E+04  d E =-.142060E+04
   9 F= -.14206261E+04 E0= -.14206261E+04  d E =-.142063E+04
  10 F= -.14206601E+04 E0= -.14206601E+04  d E =-.142066E+04
  11 F= -.14206708E+04 E0= -.14206708E+04  d E =-.142067E+04
  12 F= -.14206812E+04 E0= -.14206812E+04  d E =-.142068E+04
  13 F= -.14206842E+04 E0= -.14206842E+04  d E =-.142068E+04
  14 F= -.14206891E+04 E0= -.14206891E+04  d E =-.142069E+04
  15 F= -.14206888E+04 E0= -.14206888E+04  d E =-.142069E+04
  16 F= -.14206911E+04 E0= -.14206911E+04  d E =-.142069E+04
  17 F= -.14206907E+04 E0= -.14206907E+04  d E =-.142069E+04
  18 F= -.14206922E+04 E0= -.14206922E+04  d E =-.142069E+04
   1 F= -.14206912E+04 E0= -.14206912E+04  d E =-.501532E-14

       N       E                     dE             d eps       ncg     rms          rms(c)
...
DAV:   2    -0.142071762551E+04    0.52199E-01   -0.27594E-01   660   0.133E+00    0.964E-01
DAV:   3    -0.142069293131E+04    0.24694E-01   -0.60352E-02   728   0.794E-01    0.466E-01
DAV:   4    -0.142069161032E+04    0.13210E-02   -0.41641E-02   768   0.539E-01    0.256E-01
DAV:   5    -0.142069128831E+04    0.32201E-03   -0.80209E-03   832   0.228E-01    0.145E-01
DAV:   6    -0.142069121826E+04    0.70050E-04   -0.22384E-03   672   0.122E-01    0.710E-02
DAV:   7    -0.142069116606E+04    0.52204E-04   -0.18768E-04   360   0.482E-02
   1 F= -.14206912E+04 E0= -.14206912E+04  d E =-.501532E-14

  free  energy   TOTEN  =     -1420.69116606 eV
  energy  without entropy=    -1420.69116606  energy(sigma->0) =    -1420.69116606
```

At this charge every ion could keep its nominal one. It started from the perfect crystal's positions, slightly shaken. In 20 steps F fell by 1.79 eV, E0 ended at −1420.6912 eV, and the largest force ended at 0.061 eV/Å. Its electrons are even in number, and this run had no unpaired spins. The relaxation and the second sampling of k took 21 min of wall time on 16 CPU cores.

Its atoms are O 1 to 54, As 55 to 72, Sr 73, Ag 74 to 78, Au 79 to 84 and Tl 85 to 90. These are the relaxed atoms nearest to the defect, and any others that moved far.

| Atom | From the defect (Å) | Offset x, y, z (Å) | Moved (Å) |
|---|---|---|---|
| Sr73 (the defect's) | 0.00 | 0.00 0.00 0.00 | 1.34 |
| O22 | 2.46 | −0.79 1.15 2.03 | 0.05 |
| O29 | 2.53 | −0.45 −1.44 2.03 | 0.03 |
| O37 | 2.53 | −0.52 1.17 −2.18 | 0.02 |
| O39 | 2.62 | 1.54 −0.44 −2.07 | 0.05 |
| O44 | 2.71 | −0.87 −1.38 −2.16 | 0.06 |
| O24 | 2.90 | 1.97 −0.46 2.08 | 0.06 |
| Tl90 | 3.13 | 2.77 1.42 −0.30 | 0.51 |
| Au84 | 3.18 | −3.16 −0.38 −0.03 | 0.06 |
| As67 | 3.23 | 0.09 −0.22 −3.23 | 0.05 |
| As61 | 3.39 | −1.37 −0.23 3.09 | 0.04 |
| Tl87 | 3.54 | −1.28 −3.29 0.11 | 0.25 |
| O30 | 3.56 | −2.93 −0.41 1.99 | 0.02 |
| Ag77 | 3.64 | 1.78 −3.17 0.01 | 0.12 |

VASP's levels round the last filled one were these, in eV.

```
 k-point     1 :       0.2300   -0.2300    0.2500
  band No.  band energies     occupation
    306       3.5003      2.00000
    307       3.5768      2.00000
    308       3.6266      2.00000
    309       3.7133      2.00000
    310       3.9938      2.00000
    311       4.1222      2.00000
    312       6.2011      0.00000
    313       6.8094      0.00000
    314       6.9703      0.00000
    315       7.0482      0.00000
    316       7.1468      0.00000
    317       7.2035      0.00000
```

The mean potential at the atoms differs from the perfect cell's so that −0.014 eV is added to each, and the perfect cell's highest filled level, 4.176 eV, is taken away. The shares are from VASP's projections on the atoms.

| Band | Level (eV) | Filling | Atoms spanned | Largest shares |
|---|---|---|---|---|
| 311 | −0.07 | 1.00 | 26 | Ag78 8%, Ag76 7%, Ag74 7% |
| 312 | 2.01 | 0.00 | 51.3 | Au81 5%, Au82 5%, Au80 4% |

VASP's potentials at the atoms were these, in eV.

```
       1 -74.9139       2 -75.1374       3 -74.4172       4 -74.8968       5 -75.2065
       6 -74.4881       7 -74.8562       8 -74.4838       9 -75.1458      10 -74.8936
      11 -74.4082      12 -75.1296      13 -74.4734      14 -74.4657      15 -74.5429
      16 -74.4724      17 -74.5182      18 -74.4208      19 -74.9238      20 -75.2274
      21 -74.5612      22 -74.6370      23 -75.1228      24 -74.6321      25 -74.9804
      26 -74.5768      27 -75.2399      28 -74.9817      29 -74.6794      30 -75.2410
      31 -74.4369      32 -74.3951      33 -74.4967      34 -74.5007      35 -74.5508
      36 -74.5465      37 -74.5382      38 -75.1737      39 -74.5826      40 -74.9437
      41 -75.1443      42 -74.5442      43 -74.9303      44 -74.6782      45 -75.1356
      46 -74.8981      47 -74.5297      48 -75.2686      49 -74.6652      50 -74.4728
      51 -74.4321      52 -74.4670      53 -74.4721      54 -74.3853      55 -56.4541
      56 -56.5055      57 -56.4772      58 -56.4501      59 -56.5331      60 -56.4538
      61 -56.5657      62 -56.4623      63 -56.5399      64 -56.6105      65 -56.4627
      66 -56.5198      67 -56.5499      68 -56.4715      69 -56.4593      70 -56.5538
      71 -56.5045      72 -56.5612      73 -40.1389      74 -78.1926      75 -78.2548
      76 -78.2503      77 -78.4221      78 -78.1921      79 -73.6367      80 -73.6593
      81 -73.8178      82 -73.8356      83 -73.5019      84 -73.8272      85 -89.3376
      86 -89.2664      87 -89.5365      88 -89.2709      89 -89.2476      90 -89.5790
```

The point-charge model gives +0.170 eV for the images. Beyond 4.79 Å the 52 far atoms' potentials differ from the model's by +0.031 V, with a scatter of 0.058 V. So E_corr = 0.170 − (+1)(0.031) = +0.139 eV.

E_defect − E_perfect = −1420.6912 − (−1416.6984) = −3.993 eV.

With the second sampling of k the same atoms gave this.

```
   1 F= -.14207602E+04 E0= -.14207602E+04  d E =-.160239E-21
```

There the difference is −1420.7602 − (−1416.7814) = −3.979 eV. The error bar is √(0.014² + 0.058² + 0.002²), which is rounded to 0.06 eV.

Against the pure elements, with E_F = 0, E_f = −3.993 + (0.139) + (−21.035) − (−14.833) + (+1)(3.884) = −6.17 ± 0.06 eV. It becomes −6.17 + (−0.45) − (−5.99) = −0.63 eV when O-rich and −6.17 + (−0.21) − (−4.97) = −1.41 eV when O-poor.

##### Charge 0

VASP printed this energy after each step of the relaxation, in eV, and then these last iterations.

```
   1 F= -.14136160E+04 E0= -.14136156E+04  d E =-.871566E-03  mag=     0.9745
   1 F= -.14133823E+04 E0= -.14133820E+04  d E =-.141338E+04  mag=     0.9824
   2 F= -.14143769E+04 E0= -.14143766E+04  d E =-.141438E+04  mag=     0.9834
   3 F= -.14143045E+04 E0= -.14143042E+04  d E =-.141430E+04  mag=     0.9867
   4 F= -.14145049E+04 E0= -.14145046E+04  d E =-.141450E+04  mag=     0.9846
   5 F= -.14144733E+04 E0= -.14144730E+04  d E =-.141447E+04  mag=     0.9861
   6 F= -.14145217E+04 E0= -.14145214E+04  d E =-.141452E+04  mag=     0.9857
   7 F= -.14145189E+04 E0= -.14145187E+04  d E =-.141452E+04  mag=     0.9859
   8 F= -.14145261E+04 E0= -.14145258E+04  d E =-.141453E+04  mag=     0.9856
   9 F= -.14145247E+04 E0= -.14145244E+04  d E =-.141452E+04  mag=     0.9856
  10 F= -.14145269E+04 E0= -.14145266E+04  d E =-.141453E+04  mag=     0.9856
  11 F= -.14145262E+04 E0= -.14145260E+04  d E =-.141453E+04  mag=     0.9857
  12 F= -.14145269E+04 E0= -.14145267E+04  d E =-.141453E+04  mag=     0.9857
   1 F= -.14145261E+04 E0= -.14145258E+04  d E =-.573619E-03  mag=     0.9853

       N       E                     dE             d eps       ncg     rms          rms(c)
...
DAV:   2    -0.141456030027E+04    0.77707E-01   -0.43821E-01  1328   0.183E+00    0.108E+00
DAV:   3    -0.141453153232E+04    0.28768E-01   -0.87033E-02  1568   0.917E-01    0.595E-01
DAV:   4    -0.141452718642E+04    0.43459E-02   -0.59743E-02  1528   0.720E-01    0.336E-01
DAV:   5    -0.141452674027E+04    0.44616E-03   -0.12346E-02  1584   0.266E-01    0.212E-01
DAV:   6    -0.141452615323E+04    0.58704E-03   -0.54930E-03  1376   0.179E-01    0.970E-02
DAV:   7    -0.141452605444E+04    0.98789E-04   -0.46353E-04   816   0.689E-02
   1 F= -.14145261E+04 E0= -.14145258E+04  d E =-.573619E-03  mag=     0.9853

  free  energy   TOTEN  =     -1414.52605444 eV
  energy  without entropy=    -1414.52548082  energy(sigma->0) =    -1414.52576763
```

It started from PET-MAD's structure, with the bonds round one or two ions bent to hold the extra charge, slightly shaken. In 14 steps F fell by 0.91 eV, E0 ended at −1414.5258 eV, and the largest force ended at 0.053 eV/Å. The cell's moment is 0.98 μB. The relaxation and the second sampling of k took 26 min of wall time on 16 CPU cores.

Its atoms are O 1 to 54, As 55 to 72, Sr 73, Ag 74 to 78, Au 79 to 84 and Tl 85 to 90. These are the relaxed atoms nearest to the defect, and any others that moved far or hold much spin, with the moments that VASP found in their spheres.

| Atom | From the defect (Å) | Offset x, y, z (Å) | Moved (Å) | Moment (μB) |
|---|---|---|---|---|
| Sr73 (the defect's) | 0.00 | 0.00 0.00 0.00 | 1.36 | 0.00 |
| O22 | 2.46 | −0.81 1.16 2.02 | 0.06 | 0.01 |
| O29 | 2.51 | −0.47 −1.43 2.01 | 0.03 | 0.00 |
| O37 | 2.52 | −0.54 1.19 −2.16 | 0.05 | 0.00 |
| O39 | 2.61 | 1.53 −0.42 −2.07 | 0.05 | 0.00 |
| O44 | 2.70 | −0.88 −1.37 −2.15 | 0.07 | 0.01 |
| O24 | 2.87 | 1.95 −0.45 2.06 | 0.07 | 0.01 |
| Tl90 | 3.13 | 2.76 1.45 −0.29 | 0.52 | 0.00 |
| Au84 | 3.20 | −3.18 −0.36 −0.04 | 0.06 | 0.03 |
| As67 | 3.22 | 0.07 −0.21 −3.22 | 0.04 | 0.01 |
| As61 | 3.40 | −1.39 −0.22 3.09 | 0.05 | 0.01 |
| Tl87 | 3.54 | −1.32 −3.29 0.10 | 0.27 | 0.01 |
| O30 | 3.58 | −2.95 −0.39 1.99 | 0.02 | 0.01 |
| Ag77 | 3.62 | 1.75 −3.17 −0.01 | 0.13 | 0.02 |

VASP's levels round the last filled one were these, in eV.

```
 spin component 1
 k-point     1 :       0.2300   -0.2300    0.2500
  band No.  band energies     occupation
    307       3.5825      1.00000
    308       3.6314      1.00000
    309       3.7151      1.00000
    310       3.9991      1.00000
    311       4.1165      1.00000
    312       6.1311      0.99268
    313       6.7402      0.00000
    314       6.9114      0.00000
    315       7.0031      0.00000
    316       7.1042      0.00000
    317       7.1529      0.00000
    318       7.1942      0.00000
 spin component 2
 k-point     1 :       0.2300   -0.2300    0.2500
  band No.  band energies     occupation
    306       3.5250      1.00000
    307       3.6040      1.00000
    308       3.6498      1.00000
    309       3.7345      1.00000
    310       4.0236      1.00000
    311       4.1426      1.00000
    312       6.2002      0.00732
    313       6.8040      0.00000
    314       6.9572      0.00000
    315       7.0484      0.00000
    316       7.1434      0.00000
    317       7.1918      0.00000
```

The mean potential at the atoms differs from the perfect cell's so that −0.038 eV is added to each, and the perfect cell's highest filled level, 4.176 eV, is taken away. The shares are from VASP's projections on the atoms.

| Spin | Band | Level (eV) | Filling | Atoms spanned | Largest shares |
|---|---|---|---|---|---|
| up | 312 | 1.92 | 0.99 | 48.1 | Au81 6%, Au82 5%, Au80 4% |
| up | 313 | 2.53 | 0.00 | 47.9 | Au82 6%, Au81 6%, Au84 4% |
| down | 311 | −0.07 | 1.00 | 25.4 | Ag78 8%, Ag76 7%, Au80 7% |
| down | 312 | 1.99 | 0.01 | 49.1 | Au81 6%, Au82 5%, Au80 4% |

The orbital that holds the electron, or part of it, spans 48.1 atoms and lies near the conduction band's edge, so the electron has gone to the band. From this start the defect doesn't localise that carrier, so this isn't counted as a charge state of its own. The carrier is taken as free, which leaves out any weaker binding.

##### Its transition levels

Only charge +1 counts as a state of its own, so no level is found.

#### The Si-on-As substitute, on site As1

##### Charge 0

VASP printed this energy after each step of the relaxation, in eV, and then these last iterations.

```
   1 F= -.14133639E+04 E0= -.14133639E+04  d E =-.103793E-03  mag=     0.9991
   1 F= -.14133788E+04 E0= -.14133787E+04  d E =-.141338E+04  mag=     0.9985
   2 F= -.14141512E+04 E0= -.14141512E+04  d E =-.141415E+04  mag=     0.9987
   3 F= -.14140844E+04 E0= -.14140843E+04  d E =-.141408E+04  mag=     0.9982
   4 F= -.14143272E+04 E0= -.14143271E+04  d E =-.141433E+04  mag=     0.9985
   5 F= -.14143172E+04 E0= -.14143171E+04  d E =-.141432E+04  mag=     0.9983
   6 F= -.14143770E+04 E0= -.14143770E+04  d E =-.141438E+04  mag=     0.9985
   7 F= -.14143664E+04 E0= -.14143664E+04  d E =-.141437E+04  mag=     0.9983
   8 F= -.14143905E+04 E0= -.14143905E+04  d E =-.141439E+04  mag=     0.9984
   9 F= -.14143850E+04 E0= -.14143849E+04  d E =-.141438E+04  mag=     0.9984
  10 F= -.14143933E+04 E0= -.14143933E+04  d E =-.141439E+04  mag=     0.9984
  11 F= -.14143911E+04 E0= -.14143910E+04  d E =-.141439E+04  mag=     0.9984
  12 F= -.14143940E+04 E0= -.14143939E+04  d E =-.141439E+04  mag=     0.9984
   1 F= -.14143934E+04 E0= -.14143934E+04  d E =-.774713E-04  mag=     0.9984

       N       E                     dE             d eps       ncg     rms          rms(c)
DAV:   1    -0.141443046713E+04   -0.14144E+04   -0.25776E+00  1328   0.333E+00    0.109E+00
DAV:   2    -0.141440175665E+04    0.28710E-01   -0.14704E-01  1296   0.981E-01    0.710E-01
DAV:   3    -0.141439354950E+04    0.82072E-02   -0.33448E-02  1344   0.525E-01    0.364E-01
DAV:   4    -0.141439354314E+04    0.63586E-05   -0.17119E-02  1496   0.326E-01    0.203E-01
DAV:   5    -0.141439335842E+04    0.18472E-03   -0.30660E-03  1472   0.162E-01    0.126E-01
DAV:   6    -0.141439339128E+04   -0.32859E-04   -0.17189E-03  1296   0.996E-02
   1 F= -.14143934E+04 E0= -.14143934E+04  d E =-.774713E-04  mag=     0.9984

  free  energy   TOTEN  =     -1414.39339128 eV
  energy  without entropy=    -1414.39331381  energy(sigma->0) =    -1414.39335254
```

It started from PET-MAD's structure, with the bonds round one or two ions bent to hold the extra charge, slightly shaken. In 14 steps F fell by 1.03 eV, E0 ended at −1414.3934 eV, and the largest force ended at 0.064 eV/Å. The cell's moment is 1.00 μB. The relaxation and the second sampling of k took 29 min of wall time on 16 CPU cores.

Its atoms are O 1 to 54, Si 55, As 56 to 72, Ag 73 to 78, Au 79 to 84 and Tl 85 to 90. These are the relaxed atoms nearest to the defect, and any others that moved far or hold much spin, with the moments that VASP found in their spheres.

| Atom | From the defect (Å) | Offset x, y, z (Å) | Moved (Å) | Moment (μB) |
|---|---|---|---|---|
| Si55 (the defect's) | 0.00 | 0.00 0.00 0.00 | 0.01 | 0.00 |
| O44 | 1.76 | −0.94 −1.13 0.96 | 0.05 | 0.00 |
| O47 | 1.77 | 0.90 −1.15 −1.01 | 0.05 | 0.02 |
| O39 | 1.79 | 1.44 −0.18 1.05 | 0.05 | 0.02 |
| O37 | 1.80 | −0.61 1.39 0.97 | 0.05 | 0.02 |
| O40 | 1.80 | 0.58 1.39 −0.99 | 0.06 | 0.02 |
| O48 | 1.86 | −1.51 −0.16 −1.07 | 0.04 | 0.00 |
| As70 | 2.69 | 2.34 −1.34 0.04 | 0.07 | 0.00 |
| As72 | 2.78 | −2.41 −1.38 0.01 | 0.07 | 0.00 |
| As68 | 2.80 | 0.00 2.80 0.01 | 0.06 | 0.00 |
| Ag77 | 3.47 | −0.75 1.41 3.08 | 0.04 | 0.06 |
| Ag73 | 3.48 | 0.71 1.42 −3.10 | 0.04 | 0.05 |
| O43 | 3.49 | 1.79 −2.80 1.07 | 0.00 | 0.01 |
| O42 | 3.50 | 3.37 −0.20 −0.94 | 0.01 | 0.00 |

VASP's levels round the last filled one were these, in eV.

```
 spin component 1
 k-point     1 :       0.2300   -0.2300    0.2500
  band No.  band energies     occupation
    307       3.4589      1.00000
    308       3.4843      1.00000
    309       3.5133      1.00000
    310       3.5995      1.00000
    311       3.9684      1.00000
    312       4.0883      0.99920
    313       6.1488      0.00000
    314       6.7957      0.00000
    315       6.9455      0.00000
    316       7.0791      0.00000
    317       7.1623      0.00000
    318       7.2267      0.00000
 spin component 2
 k-point     1 :       0.2300   -0.2300    0.2500
  band No.  band energies     occupation
    306       3.4537      1.00000
    307       3.5118      1.00000
    308       3.5429      1.00000
    309       3.5759      1.00000
    310       3.6782      1.00000
    311       4.0282      1.00000
    312       4.1776      0.00080
    313       6.1710      0.00000
    314       6.8184      0.00000
    315       6.9644      0.00000
    316       7.0958      0.00000
    317       7.1764      0.00000
```

The mean potential at the atoms differs from the perfect cell's so that −0.008 eV is added to each, and the perfect cell's highest filled level, 4.176 eV, is taken away. The shares are from VASP's projections on the atoms.

| Spin | Band | Level (eV) | Filling | Atoms spanned | Largest shares |
|---|---|---|---|---|---|
| up | 312 | −0.10 | 1.00 | 34.9 | Ag77 6%, Ag73 5%, Tl90 5% |
| up | 313 | 1.96 | 0.00 | 51.8 | Au82 5%, Au81 5%, Au83 4% |
| down | 311 | −0.16 | 1.00 | 32.8 | Au80 6%, Tl89 5%, Tl87 5% |
| down | 312 | −0.01 | 0.00 | 32.8 | Ag77 7%, Tl90 6%, Ag73 6% |

The orbital that holds the hole, or part of it, spans 32.8 atoms and lies near the valence band's edge, so the hole has gone to the band. From this start the defect doesn't localise that carrier, so this isn't counted as a charge state of its own. The carrier is taken as free, which leaves out any weaker binding.

##### Charge −1

VASP printed this energy after each step of the relaxation, in eV, and then these last iterations.

```
   1 F= -.14097587E+04 E0= -.14097587E+04  d E =-.190820E-25
   1 F= -.14095270E+04 E0= -.14095270E+04  d E =-.140953E+04
   2 F= -.14101301E+04 E0= -.14101301E+04  d E =-.141013E+04
   3 F= -.14100104E+04 E0= -.14100104E+04  d E =-.141001E+04
   4 F= -.14102056E+04 E0= -.14102056E+04  d E =-.141021E+04
   5 F= -.14101866E+04 E0= -.14101866E+04  d E =-.141019E+04
   6 F= -.14102152E+04 E0= -.14102152E+04  d E =-.141022E+04
   7 F= -.14102085E+04 E0= -.14102085E+04  d E =-.141021E+04
   8 F= -.14102177E+04 E0= -.14102177E+04  d E =-.141022E+04
   9 F= -.14102157E+04 E0= -.14102157E+04  d E =-.141022E+04
  10 F= -.14102180E+04 E0= -.14102180E+04  d E =-.141022E+04
   1 F= -.14102173E+04 E0= -.14102173E+04  d E =-.288020E-23

       N       E                     dE             d eps       ncg     rms          rms(c)
...
DAV:   2    -0.141023901812E+04    0.32228E-01   -0.21354E-01   660   0.123E+00    0.789E-01
DAV:   3    -0.141022078128E+04    0.18237E-01   -0.34410E-02   720   0.628E-01    0.421E-01
DAV:   4    -0.141021755482E+04    0.32265E-02   -0.43023E-02   800   0.626E-01    0.219E-01
DAV:   5    -0.141021765795E+04   -0.10313E-03   -0.97960E-03   680   0.230E-01    0.185E-01
DAV:   6    -0.141021739706E+04    0.26088E-03   -0.47462E-03   656   0.160E-01    0.664E-02
DAV:   7    -0.141021733605E+04    0.61018E-04   -0.53002E-04   392   0.574E-02
   1 F= -.14102173E+04 E0= -.14102173E+04  d E =-.288020E-23

  free  energy   TOTEN  =     -1410.21733605 eV
  energy  without entropy=    -1410.21733605  energy(sigma->0) =    -1410.21733605
```

At this charge every ion could keep its nominal one. It started from the perfect crystal's positions, slightly shaken. In 12 steps F fell by 0.46 eV, E0 ended at −1410.2173 eV, and the largest force ended at 0.051 eV/Å. Its electrons are even in number, and this run had no unpaired spins. The relaxation and the second sampling of k took 16 min of wall time on 16 CPU cores.

Its atoms are O 1 to 54, Si 55, As 56 to 72, Ag 73 to 78, Au 79 to 84 and Tl 85 to 90. These are the relaxed atoms nearest to the defect, and any others that moved far.

| Atom | From the defect (Å) | Offset x, y, z (Å) | Moved (Å) |
|---|---|---|---|
| Si55 (the defect's) | 0.00 | 0.00 0.00 0.00 | 0.00 |
| O44 | 1.76 | −0.95 −1.13 0.96 | 0.05 |
| O47 | 1.77 | 0.89 −1.15 −1.01 | 0.05 |
| O39 | 1.79 | 1.43 −0.18 1.05 | 0.04 |
| O37 | 1.80 | −0.61 1.39 0.97 | 0.05 |
| O40 | 1.80 | 0.58 1.39 −0.99 | 0.05 |
| O48 | 1.86 | −1.52 −0.16 −1.07 | 0.04 |
| As70 | 2.69 | 2.33 −1.34 0.03 | 0.07 |
| As72 | 2.78 | −2.41 −1.38 0.00 | 0.07 |
| As68 | 2.79 | 0.00 2.79 0.00 | 0.07 |
| Ag77 | 3.46 | −0.74 1.41 3.08 | 0.04 |
| O43 | 3.49 | 1.78 −2.80 1.06 | 0.01 |
| Ag73 | 3.49 | 0.72 1.41 −3.11 | 0.04 |
| O42 | 3.50 | 3.36 −0.20 −0.95 | 0.02 |

VASP's levels round the last filled one were these, in eV.

```
 k-point     1 :       0.2300   -0.2300    0.2500
  band No.  band energies     occupation
    307       3.5261      2.00000
    308       3.5696      2.00000
    309       3.5939      2.00000
    310       3.7010      2.00000
    311       4.0410      2.00000
    312       4.1772      2.00000
    313       6.1634      0.00000
    314       6.8090      0.00000
    315       6.9736      0.00000
    316       7.0866      0.00000
    317       7.1654      0.00000
    318       7.2377      0.00000
```

The mean potential at the atoms differs from the perfect cell's so that −0.028 eV is added to each, and the perfect cell's highest filled level, 4.176 eV, is taken away. The shares are from VASP's projections on the atoms.

| Band | Level (eV) | Filling | Atoms spanned | Largest shares |
|---|---|---|---|---|
| 312 | −0.03 | 1.00 | 31.2 | Ag77 8%, Ag73 6%, Tl90 6% |
| 313 | 1.96 | 0.00 | 51.1 | Au82 5%, Au81 5%, Au83 4% |

VASP's potentials at the atoms were these, in eV.

```
       1 -74.9818       2 -75.2625       3 -74.5598       4 -75.0043       5 -75.2393
       6 -74.6255       7 -75.0012       8 -74.6007       9 -75.2256      10 -75.0168
      11 -74.5668      12 -75.2367      13 -74.4118      14 -74.5202      15 -74.5879
      16 -74.5106      17 -74.6138      18 -74.4055      19 -75.0213      20 -75.1941
      21 -74.5389      22 -74.9789      23 -75.2385      24 -74.5365      25 -74.9540
      26 -74.6097      27 -75.1246      28 -74.9755      29 -74.5357      30 -75.2559
      31 -74.4969      32 -74.5046      33 -74.6198      34 -74.4946      35 -74.4668
      36 -74.4796      37 -74.2929      38 -75.0680      39 -73.7766      40 -74.2676
      41 -75.0882      42 -74.4912      43 -74.8554      44 -73.8110      45 -75.1769
      46 -74.8766      47 -73.7631      48 -74.6581      49 -74.5488      50 -74.4392
      51 -74.4028      52 -74.4719      53 -74.5583      54 -74.5231      55 -87.6848
      56 -56.6294      57 -56.6098      58 -56.5830      59 -56.6420      60 -56.5462
      61 -56.5748      62 -56.6265      63 -56.6168      64 -56.5609      65 -56.5916
      66 -56.5766      67 -56.5951      68 -56.3251      69 -56.5551      70 -56.3024
      71 -56.5182      72 -56.3308      73 -78.2208      74 -78.3516      75 -78.3623
      76 -78.3101      77 -78.2174      78 -78.3188      79 -73.7071      80 -73.6645
      81 -73.7740      82 -73.7528      83 -73.7216      84 -73.7592      85 -89.4661
      86 -89.4379      87 -89.4353      88 -89.4595      89 -89.3281      90 -89.3152
```

The point-charge model gives +0.170 eV for the images. Beyond 4.79 Å the 53 far atoms' potentials differ from the model's by −0.008 V, with a scatter of 0.026 V. So E_corr = 0.170 − (−1)(−0.008) = +0.162 eV.

E_defect − E_perfect = −1410.2173 − (−1416.6984) = 6.481 eV.

With the second sampling of k the same atoms gave this.

```
   1 F= -.14103028E+04 E0= -.14103028E+04  d E =-.336959E-29
```

There the difference is −1410.3029 − (−1416.7814) = 6.479 eV. The error bar is √(0.003² + 0.026² + 0.002²), which is rounded to 0.03 eV.

Against the pure elements, with E_F = 0, E_f = 6.481 + (0.162) + (−14.596) − (−8.703) + (−1)(3.884) = −3.13 ± 0.03 eV. It becomes −3.13 + (−3.84) − (−8.66) = 1.69 eV when O-rich and −3.13 + (−1.46) − (−6.91) = 2.32 eV when O-poor.

##### Its transition levels

Only charge −1 counts as a state of its own, so no level is found.

#### The N-on-O substitute, on site O2

##### Charge +1, with two parallel spins

VASP printed this energy after each step of the relaxation, in eV, and then these last iterations.

```
   1 F= -.14205449E+04 E0= -.14205449E+04  d E =-.807791E-06  mag=     2.0000
   1 F= -.14205450E+04 E0= -.14205450E+04  d E =-.142055E+04  mag=     2.0000
   2 F= -.14205564E+04 E0= -.14205564E+04  d E =-.142056E+04  mag=     2.0000
   3 F= -.14205536E+04 E0= -.14205536E+04  d E =-.142055E+04  mag=     2.0000
   4 F= -.14205611E+04 E0= -.14205611E+04  d E =-.142056E+04  mag=     2.0000
   5 F= -.14205597E+04 E0= -.14205597E+04  d E =-.142056E+04  mag=     2.0000
   6 F= -.14205619E+04 E0= -.14205619E+04  d E =-.142056E+04  mag=     2.0000
   1 F= -.14205610E+04 E0= -.14205610E+04  d E =-.691889E-08  mag=     2.0000

       N       E                     dE             d eps       ncg     rms          rms(c)
...
DAV:   2    -0.142057322321E+04    0.30776E-01   -0.18717E-01  1320   0.122E+00    0.846E-01
DAV:   3    -0.142056185215E+04    0.11371E-01   -0.36459E-02  1408   0.591E-01    0.464E-01
DAV:   4    -0.142056127388E+04    0.57828E-03   -0.27781E-02  1512   0.429E-01    0.242E-01
DAV:   5    -0.142056109904E+04    0.17483E-03   -0.54441E-03  1496   0.204E-01    0.162E-01
DAV:   6    -0.142056108618E+04    0.12862E-04   -0.31430E-03  1312   0.131E-01    0.659E-02
DAV:   7    -0.142056102878E+04    0.57402E-04   -0.26821E-04   712   0.526E-02
   1 F= -.14205610E+04 E0= -.14205610E+04  d E =-.691889E-08  mag=     2.0000

  free  energy   TOTEN  =     -1420.56102878 eV
  energy  without entropy=    -1420.56102877  energy(sigma->0) =    -1420.56102877
```

It started from the neutral state's atoms. In 8 steps F fell by 0.02 eV, E0 ended at −1420.5610 eV, and the largest force ended at 0.052 eV/Å. The cell's moment was held at 2.00 μB. The relaxation and the second sampling of k took 10 min of wall time on 16 CPU cores.

Its atoms are N 1, O 2 to 54, As 55 to 72, Ag 73 to 78, Au 79 to 84 and Tl 85 to 90. These are the relaxed atoms nearest to the defect, and any others that moved far or hold much spin, with the moments that VASP found in their spheres.

| Atom | From the defect (Å) | Offset x, y, z (Å) | Moved (Å) | Moment (μB) |
|---|---|---|---|---|
| N1 (the defect's) | 0.00 | 0.00 0.00 0.00 | 0.10 | 0.57 |
| As70 | 1.94 | −1.55 −0.21 −1.15 | 0.02 | −0.01 |
| As59 | 1.95 | 0.96 1.22 −1.18 | 0.02 | −0.01 |
| Au79 | 1.95 | 0.21 −0.08 1.94 | 0.01 | 0.13 |
| O42 | 2.42 | −0.57 0.97 −2.14 | 0.02 | 0.02 |
| O49 | 2.63 | 0.37 2.61 −0.12 | 0.02 | 0.02 |
| O39 | 2.67 | −2.48 0.98 −0.13 | 0.02 | 0.02 |
| O16 | 2.70 | 2.49 1.00 −0.23 | 0.07 | 0.00 |
| O43 | 2.75 | −2.19 −1.66 −0.16 | 0.05 | 0.01 |
| O46 | 2.84 | −0.91 −1.64 −2.14 | 0.01 | 0.02 |
| O6 | 2.93 | 1.86 −0.04 −2.27 | 0.01 | 0.01 |
| O45 | 3.22 | 0.01 −3.22 −0.08 | 0.02 | 0.01 |
| O2 | 3.22 | 2.78 −1.62 −0.21 | 0.02 | 0.02 |
| Ag76 | 3.42 | −2.26 −1.66 1.96 | 0.03 | 0.05 |

VASP's levels round the last filled one were these, in eV.

```
 spin component 1
 k-point     1 :       0.2300   -0.2300    0.2500
  band No.  band energies     occupation
    307       3.4713      1.00000
    308       3.4979      1.00000
    309       3.5110      1.00000
    310       3.6059      1.00000
    311       3.9712      1.00000
    312       4.0911      1.00000
    313       6.1868      0.00000
    314       6.8388      0.00000
    315       6.9949      0.00000
    316       7.0663      0.00000
    317       7.2131      0.00000
    318       7.2750      0.00000
 spin component 2
 k-point     1 :       0.2300   -0.2300    0.2500
  band No.  band energies     occupation
    305       3.4766      1.00000
    306       3.5324      1.00000
    307       3.5572      1.00000
    308       3.5681      1.00000
    309       3.6907      1.00000
    310       4.0285      1.00000
    311       4.1798      0.00000
    312       4.9628      0.00000
    313       6.2353      0.00000
    314       6.8756      0.00000
    315       7.0220      0.00000
    316       7.0971      0.00000
```

The mean potential at the atoms differs from the perfect cell's so that 0.000 eV is added to each, and the perfect cell's highest filled level, 4.176 eV, is taken away. The shares are from VASP's projections on the atoms.

| Spin | Band | Level (eV) | Filling | Atoms spanned | Largest shares |
|---|---|---|---|---|---|
| up | 312 | −0.09 | 1.00 | 34.5 | Ag75 5%, Ag78 5%, Ag76 5% |
| up | 313 | 2.01 | 0.00 | 53 | Au82 5%, Au81 5%, Au83 4% |
| down | 310 | −0.15 | 1.00 | 34.3 | Au83 5%, Au80 5%, Au82 5% |
| down | 311 | 0.00 | 0.00 | 33.5 | Ag76 6%, Ag73 5%, Ag74 5% |
| down | 312 | 0.79 | 0.00 | 2.9 | N1 56%, Au79 19%, O42 3% |

The orbital that holds the hole, or part of it, spans 33.5 atoms and lies near the valence band's edge, so the hole has gone to the band. From this start the defect doesn't localise that carrier, so this isn't counted as a charge state of its own. The carrier is taken as free, which leaves out any weaker binding.

##### Charge +1, another start, started with one Tl oxidised by two

VASP printed this energy after each step of the relaxation, in eV, and then these last iterations.

```
   1 F= -.14118727E+04 E0= -.14118726E+04  d E =-.900770E-05
   1 F= -.14169630E+04 E0= -.14169630E+04  d E =-.141696E+04
   2 F= -.14193624E+04 E0= -.14193624E+04  d E =-.141936E+04
   3 F= -.14185911E+04 E0= -.14185906E+04  d E =-.141859E+04
   4 F= -.14198182E+04 E0= -.14198182E+04  d E =-.141982E+04
   5 F= -.14199214E+04 E0= -.14199214E+04  d E =-.141992E+04
   6 F= -.14198874E+04 E0= -.14198874E+04  d E =-.141989E+04
   7 F= -.14201694E+04 E0= -.14201694E+04  d E =-.142017E+04
   8 F= -.14199521E+04 E0= -.14199520E+04  d E =-.141995E+04
   9 F= -.14202409E+04 E0= -.14202409E+04  d E =-.142024E+04
  10 F= -.14202278E+04 E0= -.14202278E+04  d E =-.142023E+04
  11 F= -.14202597E+04 E0= -.14202597E+04  d E =-.142026E+04
  12 F= -.14202545E+04 E0= -.14202545E+04  d E =-.142025E+04
  13 F= -.14202675E+04 E0= -.14202675E+04  d E =-.142027E+04
  14 F= -.14202599E+04 E0= -.14202599E+04  d E =-.142026E+04
  15 F= -.14202696E+04 E0= -.14202696E+04  d E =-.142027E+04
  16 F= -.14202622E+04 E0= -.14202622E+04  d E =-.142026E+04
  17 F= -.14202713E+04 E0= -.14202713E+04  d E =-.142027E+04
  18 F= -.14202681E+04 E0= -.14202681E+04  d E =-.142027E+04
  19 F= -.14202715E+04 E0= -.14202715E+04  d E =-.142027E+04
   1 F= -.14202704E+04 E0= -.14202704E+04  d E =-.198119E-04

       N       E                     dE             d eps       ncg     rms          rms(c)
...
DAV:   3    -0.142028064630E+04    0.86100E-01   -0.29662E-01   824   0.115E+00    0.866E-01
DAV:   4    -0.142028001616E+04    0.63014E-03   -0.19337E-01   856   0.745E-01    0.136E+00
DAV:   5    -0.142027249896E+04    0.75172E-02   -0.19469E-01   768   0.493E-01    0.527E-01
DAV:   6    -0.142027043044E+04    0.20685E-02   -0.16252E-02   680   0.304E-01    0.221E-01
DAV:   7    -0.142027037110E+04    0.59340E-04   -0.35313E-03   704   0.147E-01    0.100E-01
DAV:   8    -0.142027036129E+04    0.98054E-05   -0.58308E-04   384   0.755E-02
   1 F= -.14202704E+04 E0= -.14202704E+04  d E =-.198119E-04

  free  energy   TOTEN  =     -1420.27036129 eV
  energy  without entropy=    -1420.27034148  energy(sigma->0) =    -1420.27035139
```

It started from the atoms of charge 0, with that cation's neighbours drawn in. In 21 steps F fell by 8.40 eV, E0 ended at −1420.2704 eV, and the largest force ended at 0.099 eV/Å. Its electrons are even in number, and this run had no unpaired spins. The relaxation and the second sampling of k took 28 min of wall time on 16 CPU cores.

Its atoms are N 1, O 2 to 54, As 55 to 72, Ag 73 to 78, Au 79 to 84 and Tl 85 to 90. These are the relaxed atoms nearest to the defect, and any others that moved far.

| Atom | From the defect (Å) | Offset x, y, z (Å) | Moved (Å) |
|---|---|---|---|
| N1 (the defect's) | 0.00 | 0.00 0.00 0.00 | 0.04 |
| As70 | 1.87 | −1.53 −0.13 −1.06 | 0.07 |
| As59 | 1.87 | 0.89 1.24 −1.08 | 0.05 |
| Au79 | 1.98 | 0.13 0.06 1.97 | 0.08 |
| O42 | 2.44 | −0.61 1.04 −2.12 | 0.03 |
| O16 | 2.69 | 2.47 1.07 −0.17 | 0.08 |
| O49 | 2.71 | 0.33 2.68 −0.04 | 0.05 |
| O43 | 2.74 | −2.22 −1.60 −0.10 | 0.05 |
| O39 | 2.75 | −2.53 1.06 −0.07 | 0.04 |
| O46 | 2.80 | −0.95 −1.58 −2.10 | 0.01 |
| O6 | 2.89 | 1.84 0.03 −2.22 | 0.03 |
| O2 | 3.17 | 2.75 −1.56 −0.16 | 0.02 |
| O45 | 3.18 | −0.03 −3.18 −0.04 | 0.02 |
| Ag76 | 3.43 | −2.27 −1.59 2.01 | 0.03 |

VASP's levels round the last filled one were these, in eV.

```
 k-point     1 :       0.2300   -0.2300    0.2500
  band No.  band energies     occupation
    306       3.4537      2.00000
    307       3.4915      2.00000
    308       3.5092      2.00000
    309       3.6028      2.00000
    310       3.9100      2.00000
    311       4.0332      1.99982
    312       4.1393      0.00018
    313       6.1959      0.00000
    314       6.8507      0.00000
    315       6.9730      0.00000
    316       7.0823      0.00000
    317       7.2134      0.00000
```

The mean potential at the atoms differs from the perfect cell's so that +0.008 eV is added to each, and the perfect cell's highest filled level, 4.176 eV, is taken away. The shares are from VASP's projections on the atoms.

| Band | Level (eV) | Filling | Atoms spanned | Largest shares |
|---|---|---|---|---|
| 311 | −0.14 | 1.00 | 18.5 | N1 16%, Au79 11%, Tl86 5% |
| 312 | −0.03 | 0.00 | 33.2 | N1 7%, Au79 6%, Tl90 5% |

The orbital that holds the hole, or part of it, spans 33.2 atoms and lies near the valence band's edge, so the hole has gone to the band. From this start the defect doesn't localise that carrier, so this isn't counted as a charge state of its own. The carrier is taken as free, which leaves out any weaker binding.

##### Charge 0

VASP printed this energy after each step of the relaxation, in eV, and then these last iterations.

```
   1 F= -.14153233E+04 E0= -.14153233E+04  d E =-.164538E-19  mag=     0.9996
   1 F= -.14156199E+04 E0= -.14156199E+04  d E =-.141562E+04  mag=     0.9985
   2 F= -.14159205E+04 E0= -.14159205E+04  d E =-.141592E+04  mag=     1.0013
   3 F= -.14160201E+04 E0= -.14160201E+04  d E =-.141602E+04  mag=     1.0000
   4 F= -.14162780E+04 E0= -.14162780E+04  d E =-.141628E+04  mag=     0.9998
   5 F= -.14162816E+04 E0= -.14162816E+04  d E =-.141628E+04  mag=     0.9998
   6 F= -.14163501E+04 E0= -.14163501E+04  d E =-.141635E+04  mag=     0.9999
   7 F= -.14163467E+04 E0= -.14163467E+04  d E =-.141635E+04  mag=     1.0000
   8 F= -.14163722E+04 E0= -.14163722E+04  d E =-.141637E+04  mag=     1.0001
   9 F= -.14163674E+04 E0= -.14163674E+04  d E =-.141637E+04  mag=     1.0001
  10 F= -.14163793E+04 E0= -.14163793E+04  d E =-.141638E+04  mag=     0.9999
  11 F= -.14163759E+04 E0= -.14163759E+04  d E =-.141638E+04  mag=     1.0000
  12 F= -.14163808E+04 E0= -.14163808E+04  d E =-.141638E+04  mag=     1.0000
   1 F= -.14163797E+04 E0= -.14163797E+04  d E =-.733426E-26  mag=     1.0000

       N       E                     dE             d eps       ncg     rms          rms(c)
DAV:   1    -0.141643708304E+04   -0.14164E+04   -0.36526E+00  1296   0.418E+00    0.128E+00
DAV:   2    -0.141639731762E+04    0.39765E-01   -0.22719E-01  1328   0.115E+00    0.825E-01
DAV:   3    -0.141638020432E+04    0.17113E-01   -0.55838E-02  1480   0.667E-01    0.388E-01
DAV:   4    -0.141638002206E+04    0.18226E-03   -0.29623E-02  1456   0.416E-01    0.225E-01
DAV:   5    -0.141637974049E+04    0.28157E-03   -0.45539E-03  1616   0.176E-01    0.130E-01
DAV:   6    -0.141637973241E+04    0.80803E-05   -0.16394E-03  1312   0.101E-01
   1 F= -.14163797E+04 E0= -.14163797E+04  d E =-.733426E-26  mag=     1.0000

  free  energy   TOTEN  =     -1416.37973241 eV
  energy  without entropy=    -1416.37973241  energy(sigma->0) =    -1416.37973241
```

It has 1 hole more than the nominal charges would give. It started from PET-MAD's structure, with the bonds round one or two ions bent to hold the extra charge, slightly shaken. In 14 steps F fell by 1.06 eV, E0 ended at −1416.3797 eV, and the largest force ended at 0.084 eV/Å. The cell's moment is 1.00 μB. The relaxation and the second sampling of k took 29 min of wall time on 16 CPU cores.

Its atoms are N 1, O 2 to 54, As 55 to 72, Ag 73 to 78, Au 79 to 84 and Tl 85 to 90. These are the relaxed atoms nearest to the defect, and any others that moved far or hold much spin, with the moments that VASP found in their spheres.

| Atom | From the defect (Å) | Offset x, y, z (Å) | Moved (Å) | Moment (μB) |
|---|---|---|---|---|
| N1 (the defect's) | 0.00 | 0.00 0.00 0.00 | 0.10 | 0.56 |
| As70 | 1.94 | −1.55 −0.20 −1.15 | 0.02 | −0.01 |
| As59 | 1.95 | 0.96 1.22 −1.18 | 0.02 | −0.01 |
| Au79 | 1.95 | 0.21 −0.08 1.94 | 0.03 | 0.11 |
| O42 | 2.42 | −0.57 0.98 −2.14 | 0.01 | 0.01 |
| O49 | 2.64 | 0.36 2.61 −0.13 | 0.01 | 0.01 |
| O39 | 2.67 | −2.48 0.99 −0.12 | 0.02 | 0.01 |
| O16 | 2.70 | 2.49 1.01 −0.23 | 0.07 | −0.01 |
| O43 | 2.75 | −2.20 −1.65 −0.17 | 0.06 | 0.00 |
| O46 | 2.83 | −0.90 −1.63 −2.14 | 0.01 | 0.01 |
| O6 | 2.93 | 1.86 −0.04 −2.27 | 0.01 | 0.01 |
| O45 | 3.21 | 0.01 −3.21 −0.08 | 0.02 | 0.00 |
| O2 | 3.22 | 2.78 −1.61 −0.21 | 0.02 | 0.00 |
| Ag76 | 3.43 | −2.27 −1.65 1.96 | 0.04 | 0.00 |

VASP's levels round the last filled one were these, in eV.

```
 spin component 1
 k-point     1 :       0.2300   -0.2300    0.2500
  band No.  band energies     occupation
    307       3.5491      1.00000
    308       3.5762      1.00000
    309       3.5901      1.00000
    310       3.7136      1.00000
    311       4.0452      1.00000
    312       4.1797      1.00000
    313       6.2072      0.00000
    314       6.8553      0.00000
    315       7.0351      0.00000
    316       7.0745      0.00000
    317       7.2248      0.00000
    318       7.2903      0.00000
 spin component 2
 k-point     1 :       0.2300   -0.2300    0.2500
  band No.  band energies     occupation
    306       3.5526      1.00000
    307       3.5766      1.00000
    308       3.5912      1.00000
    309       3.7174      1.00000
    310       4.0470      1.00000
    311       4.1819      1.00000
    312       4.9321      0.00000
    313       6.2322      0.00000
    314       6.8691      0.00000
    315       7.0405      0.00000
    316       7.0893      0.00000
    317       7.2296      0.00000
```

The mean potential at the atoms differs from the perfect cell's so that −0.020 eV is added to each, and the perfect cell's highest filled level, 4.176 eV, is taken away. The shares are from VASP's projections on the atoms.

| Spin | Band | Level (eV) | Filling | Atoms spanned | Largest shares |
|---|---|---|---|---|---|
| up | 312 | −0.02 | 1.00 | 32.1 | Ag76 6%, Ag74 6%, Ag77 6% |
| up | 313 | 2.01 | 0.00 | 53.3 | Au82 5%, Au81 5%, Au83 4% |
| down | 311 | −0.01 | 1.00 | 32 | Ag76 6%, Ag73 6%, Ag74 6% |
| down | 312 | 0.74 | 0.00 | 2.9 | N1 55%, Au79 19%, O42 3% |

E_defect − E_perfect = −1416.3797 − (−1416.6984) = 0.319 eV.

With the second sampling of k the same atoms gave this.

```
   1 F= -.14164597E+04 E0= -.14164597E+04  d E =-.195346E-22  mag=     0.9999
```

There the difference is −1416.4597 − (−1416.7814) = 0.322 eV. The error bar is √(0.003² + 0.002²), which is rounded to 0.01 eV.

Against the pure elements, with E_F = 0, E_f = 0.319 + (−5.676) − (−8.919) = 3.56 ± 0.01 eV. It becomes 3.56 + (−0.32) − (0.00) = 3.24 eV when O-rich and 3.56 + (−1.19) − (0.00) = 2.37 eV when O-poor.

##### Charge −1

VASP printed this energy after each step of the relaxation, in eV, and then these last iterations.

```
   1 F= -.14109210E+04 E0= -.14109210E+04  d E =-.196218E-18
   1 F= -.14103760E+04 E0= -.14103760E+04  d E =-.141038E+04
   2 F= -.14117073E+04 E0= -.14117073E+04  d E =-.141171E+04
   3 F= -.14114925E+04 E0= -.14114925E+04  d E =-.141149E+04
   4 F= -.14118835E+04 E0= -.14118835E+04  d E =-.141188E+04
   5 F= -.14118535E+04 E0= -.14118535E+04  d E =-.141185E+04
   6 F= -.14119040E+04 E0= -.14119040E+04  d E =-.141190E+04
   7 F= -.14118983E+04 E0= -.14118983E+04  d E =-.141190E+04
   8 F= -.14119075E+04 E0= -.14119075E+04  d E =-.141191E+04
   9 F= -.14119053E+04 E0= -.14119053E+04  d E =-.141191E+04
  10 F= -.14119084E+04 E0= -.14119084E+04  d E =-.141191E+04
  11 F= -.14119074E+04 E0= -.14119074E+04  d E =-.141191E+04
  12 F= -.14119086E+04 E0= -.14119086E+04  d E =-.141191E+04
   1 F= -.14119080E+04 E0= -.14119080E+04  d E =-.464253E-22

       N       E                     dE             d eps       ncg     rms          rms(c)
...
DAV:   2    -0.141192071077E+04    0.27140E-01   -0.16570E-01   668   0.109E+00    0.718E-01
DAV:   3    -0.141190933183E+04    0.11379E-01   -0.30535E-02   672   0.526E-01    0.365E-01
DAV:   4    -0.141190819927E+04    0.11326E-02   -0.22950E-02   808   0.421E-01    0.188E-01
DAV:   5    -0.141190811082E+04    0.88453E-04   -0.46239E-03   784   0.172E-01    0.124E-01
DAV:   6    -0.141190806123E+04    0.49589E-04   -0.18476E-03   648   0.110E-01    0.500E-02
DAV:   7    -0.141190803689E+04    0.24344E-04   -0.16346E-04   360   0.373E-02
   1 F= -.14119080E+04 E0= -.14119080E+04  d E =-.464253E-22

  free  energy   TOTEN  =     -1411.90803689 eV
  energy  without entropy=    -1411.90803689  energy(sigma->0) =    -1411.90803689
```

At this charge every ion could keep its nominal one. It started from the perfect crystal's positions, slightly shaken. In 14 steps F fell by 0.99 eV, E0 ended at −1411.9080 eV, and the largest force ended at 0.034 eV/Å. Its electrons are even in number, and this run had no unpaired spins. The relaxation and the second sampling of k took 22 min of wall time on 16 CPU cores.

Its atoms are N 1, O 2 to 54, As 55 to 72, Ag 73 to 78, Au 79 to 84 and Tl 85 to 90. These are the relaxed atoms nearest to the defect, and any others that moved far.

| Atom | From the defect (Å) | Offset x, y, z (Å) | Moved (Å) |
|---|---|---|---|
| N1 (the defect's) | 0.00 | 0.00 0.00 0.00 | 0.04 |
| As59 | 1.84 | 0.86 1.25 −1.04 | 0.08 |
| As70 | 1.85 | −1.52 −0.12 −1.03 | 0.08 |
| Au79 | 1.99 | 0.15 0.01 1.99 | 0.03 |
| O42 | 2.43 | −0.61 1.04 −2.11 | 0.03 |
| O16 | 2.69 | 2.46 1.08 −0.16 | 0.08 |
| O49 | 2.73 | 0.31 2.72 −0.04 | 0.05 |
| O43 | 2.75 | −2.24 −1.59 −0.10 | 0.06 |
| O39 | 2.75 | −2.54 1.06 −0.04 | 0.05 |
| O46 | 2.80 | −0.98 −1.58 −2.09 | 0.04 |
| O6 | 2.88 | 1.85 0.04 −2.21 | 0.04 |
| O45 | 3.16 | −0.04 −3.16 −0.02 | 0.02 |
| O2 | 3.16 | 2.75 −1.54 −0.15 | 0.02 |
| Ag76 | 3.44 | −2.30 −1.56 2.03 | 0.01 |

VASP's levels round the last filled one were these, in eV.

```
 k-point     1 :       0.2300   -0.2300    0.2500
  band No.  band energies     occupation
    307       3.5677      2.00000
    308       3.6099      2.00000
    309       3.7043      2.00000
    310       4.0370      2.00000
    311       4.1735      2.00000
    312       4.2778      2.00000
    313       6.2048      0.00000
    314       6.8514      0.00000
    315       7.0098      0.00000
    316       7.0789      0.00000
    317       7.2039      0.00000
    318       7.2836      0.00000
```

The mean potential at the atoms differs from the perfect cell's so that −0.029 eV is added to each, and the perfect cell's highest filled level, 4.176 eV, is taken away. The shares are from VASP's projections on the atoms.

| Band | Level (eV) | Filling | Atoms spanned | Largest shares |
|---|---|---|---|---|
| 312 | 0.07 | 1.00 | 6.1 | N1 36%, Au79 16%, Tl90 4% |
| 313 | 2.00 | 0.00 | 52 | Au83 5%, Au84 5%, Au82 5% |

VASP's potentials at the atoms were these, in eV.

```
       1 -65.9830       2 -74.8942       3 -75.2204       4 -74.4969       5 -74.8956
       6 -74.9601       7 -74.5986       8 -74.9711       9 -74.5472      10 -75.1533
      11 -74.9782      12 -74.5012      13 -75.1783      14 -74.5141      15 -74.4180
      16 -74.2673      17 -74.4988      18 -74.5602      19 -74.4899      20 -74.9987
      21 -75.2284      22 -74.5456      23 -74.9950      24 -75.2524      25 -74.5655
      26 -74.9808      27 -74.5652      28 -75.2230      29 -74.9727      30 -74.5567
      31 -75.2146      32 -74.5018      33 -74.4805      34 -74.5959      35 -74.2714
      36 -74.5865      37 -74.4806      38 -74.8968      39 -74.2864      40 -74.8726
      41 -75.0494      42 -74.0401      43 -74.6830      44 -74.5320      45 -75.1456
      46 -74.7106      47 -74.2341      48 -75.1697      49 -74.3445      50 -74.4894
      51 -74.5106      52 -74.5532      53 -74.4903      54 -74.4890      55 -56.5589
      56 -56.4622      57 -56.5753      58 -56.5976      59 -55.9988      60 -56.5347
      61 -56.6084      62 -56.5900      63 -56.5683      64 -56.6093      65 -56.5935
      66 -56.4595      67 -56.4377      68 -56.5301      69 -56.4772      70 -56.0087
      71 -56.5375      72 -56.5604      73 -78.2283      74 -78.3295      75 -78.3214
      76 -78.2311      77 -78.2937      78 -78.2754      79 -73.5345      80 -73.6809
      81 -73.7129      82 -73.7035      83 -73.7550      84 -73.7478      85 -89.3943
      86 -89.3777      87 -89.4161      88 -89.4525      89 -89.3920      90 -89.3034
```

The point-charge model gives +0.170 eV for the images. Beyond 4.79 Å the 56 far atoms' potentials differ from the model's by −0.029 V, with a scatter of 0.025 V. So E_corr = 0.170 − (−1)(−0.029) = +0.141 eV.

E_defect − E_perfect = −1411.9080 − (−1416.6984) = 4.790 eV.

With the second sampling of k the same atoms gave this.

```
   1 F= -.14119869E+04 E0= -.14119869E+04  d E =-.985953E-13
```

There the difference is −1411.9869 − (−1416.7814) = 4.794 eV. The error bar is √(0.004² + 0.025² + 0.001²), which is rounded to 0.03 eV.

Against the pure elements, with E_F = 0, E_f = 4.790 + (0.141) + (−5.676) − (−8.919) + (−1)(3.884) = 4.29 ± 0.03 eV. It becomes 4.29 + (−0.32) − (0.00) = 3.97 eV when O-rich and 4.29 + (−1.19) − (0.00) = 3.10 eV when O-poor.

##### Its transition levels

Its lowest states cross where E_F = (4.29 − (3.56))/1 = 0.73 eV, from 0 to −1.

#### The F-on-O substitute, on site O6

##### Charge +1

VASP printed this energy after each step of the relaxation, in eV, and then these last iterations.

```
   1 F= -.14182224E+04 E0= -.14182224E+04  d E =-.636087E-34
   1 F= -.14183398E+04 E0= -.14183398E+04  d E =-.141834E+04
   2 F= -.14190805E+04 E0= -.14190805E+04  d E =-.141908E+04
   3 F= -.14189657E+04 E0= -.14189657E+04  d E =-.141897E+04
   4 F= -.14192664E+04 E0= -.14192664E+04  d E =-.141927E+04
   5 F= -.14192286E+04 E0= -.14192286E+04  d E =-.141923E+04
   6 F= -.14193264E+04 E0= -.14193264E+04  d E =-.141933E+04
   7 F= -.14193151E+04 E0= -.14193151E+04  d E =-.141932E+04
   8 F= -.14193367E+04 E0= -.14193367E+04  d E =-.141934E+04
   9 F= -.14193327E+04 E0= -.14193327E+04  d E =-.141933E+04
  10 F= -.14193407E+04 E0= -.14193407E+04  d E =-.141934E+04
  11 F= -.14193386E+04 E0= -.14193386E+04  d E =-.141934E+04
  12 F= -.14193414E+04 E0= -.14193414E+04  d E =-.141934E+04
   1 F= -.14193407E+04 E0= -.14193407E+04  d E =-.527839E-26

       N       E                     dE             d eps       ncg     rms          rms(c)
...
DAV:   2    -0.141935454287E+04    0.26198E-01   -0.16635E-01   664   0.109E+00    0.683E-01
DAV:   3    -0.141934257531E+04    0.11968E-01   -0.29940E-02   704   0.537E-01    0.356E-01
DAV:   4    -0.141934094260E+04    0.16327E-02   -0.24914E-02   816   0.448E-01    0.190E-01
DAV:   5    -0.141934083967E+04    0.10293E-03   -0.51915E-03   800   0.178E-01    0.123E-01
DAV:   6    -0.141934071851E+04    0.12116E-03   -0.19824E-03   656   0.117E-01    0.473E-02
DAV:   7    -0.141934069392E+04    0.24588E-04   -0.19597E-04   360   0.372E-02
   1 F= -.14193407E+04 E0= -.14193407E+04  d E =-.527839E-26

  free  energy   TOTEN  =     -1419.34069392 eV
  energy  without entropy=    -1419.34069392  energy(sigma->0) =    -1419.34069392
```

At this charge every ion could keep its nominal one. It started from the perfect crystal's positions, slightly shaken. In 14 steps F fell by 1.12 eV, E0 ended at −1419.3407 eV, and the largest force ended at 0.063 eV/Å. Its electrons are even in number, and this run had no unpaired spins. The relaxation and the second sampling of k took 16 min of wall time on 16 CPU cores.

Its atoms are O 1 to 53, F 54, As 55 to 72, Ag 73 to 78, Au 79 to 84 and Tl 85 to 90. These are the relaxed atoms nearest to the defect, and any others that moved far.

| Atom | From the defect (Å) | Offset x, y, z (Å) | Moved (Å) |
|---|---|---|---|
| F54 (the defect's) | 0.00 | 0.00 0.00 0.00 | 0.11 |
| As66 | 2.03 | 0.67 1.50 −1.19 | 0.13 |
| As59 | 2.03 | 0.67 −1.50 −1.19 | 0.13 |
| O34 | 2.38 | 1.18 0.00 −2.06 | 0.13 |
| O38 | 2.64 | −0.26 −2.62 −0.04 | 0.02 |
| O9 | 2.64 | −0.27 2.62 −0.04 | 0.02 |
| O26 | 2.70 | 2.13 1.64 −0.17 | 0.03 |
| O15 | 2.70 | 2.13 −1.64 −0.17 | 0.03 |
| O17 | 2.77 | −0.86 1.61 −2.09 | 0.03 |
| O42 | 2.78 | −0.86 −1.61 −2.09 | 0.03 |
| Tl90 | 2.86 | −2.08 0.00 1.96 | 0.16 |
| Tl85 | 2.86 | 1.81 −0.01 2.21 | 0.07 |
| O39 | 3.19 | −2.75 −1.61 −0.09 | 0.01 |
| O49 | 3.20 | −2.76 1.62 −0.09 | 0.01 |

VASP's levels round the last filled one were these, in eV.

```
 k-point     1 :       0.2300   -0.2300    0.2500
  band No.  band energies     occupation
    307       3.5491      2.00000
    308       3.5799      2.00000
    309       3.5993      2.00000
    310       3.7248      2.00000
    311       4.0282      2.00000
    312       4.1875      2.00000
    313       6.1350      0.00000
    314       6.7315      0.00000
    315       6.9330      0.00000
    316       7.0453      0.00000
    317       7.1572      0.00000
    318       7.1874      0.00000
```

The mean potential at the atoms differs from the perfect cell's so that +0.034 eV is added to each, and the perfect cell's highest filled level, 4.176 eV, is taken away. The shares are from VASP's projections on the atoms.

| Band | Level (eV) | Filling | Atoms spanned | Largest shares |
|---|---|---|---|---|
| 312 | 0.05 | 1.00 | 29.9 | Ag75 7%, Ag78 7%, Ag77 6% |
| 313 | 1.99 | 0.00 | 54.6 | Au82 5%, Au81 5%, Au79 4% |

VASP's potentials at the atoms were these, in eV.

```
       1 -74.9971       2 -75.2152       3 -74.4816       4 -74.9751       5 -75.5582
       6 -74.5159       7 -74.9570       8 -74.5337       9 -75.4133      10 -74.9654
      11 -74.5034      12 -75.1737      13 -74.4721      14 -74.5915      15 -74.7597
      16 -74.4971      17 -74.8233      18 -74.5521      19 -74.9839      20 -75.1642
      21 -74.5610      22 -74.9803      23 -75.1679      24 -74.5587      25 -74.9290
      26 -74.7453      27 -75.2150      28 -74.9565      29 -74.5134      30 -75.5564
      31 -74.4602      32 -74.4421      33 -74.5234      34 -75.0483      35 -74.5201
      36 -74.5279      37 -74.9276      38 -75.4129      39 -74.4471      40 -74.9114
      41 -75.1605      42 -74.8186      43 -74.9714      44 -74.5102      45 -75.1709
      46 -74.9473      47 -74.4764      48 -75.1425      49 -74.4725      50 -74.5121
      51 -74.4642      52 -74.5559      53 -74.4386      54 -80.4975      55 -56.5306
      56 -56.6613      57 -56.5985      58 -56.5247      59 -57.0258      60 -56.4902
      61 -56.6506      62 -56.5103      63 -56.5341      64 -56.5314      65 -56.4785
      66 -57.0221      67 -56.4917      68 -56.5051      69 -56.5081      70 -56.5808
      71 -56.4830      72 -56.4745      73 -78.1824      74 -78.1930      75 -78.1891
      76 -78.2161      77 -78.2513      78 -78.1788      79 -73.6424      80 -73.6054
      81 -73.7046      82 -73.6566      83 -73.6248      84 -73.7096      85 -89.3566
      86 -89.3469      87 -89.3780      88 -89.2312      89 -89.2247      90 -89.3629
```

The point-charge model gives +0.170 eV for the images. Beyond 4.79 Å the 61 far atoms' potentials differ from the model's by +0.041 V, with a scatter of 0.038 V. So E_corr = 0.170 − (+1)(0.041) = +0.129 eV.

E_defect − E_perfect = −1419.3407 − (−1416.6984) = −2.642 eV.

With the second sampling of k the same atoms gave this.

```
   1 F= -.14194219E+04 E0= -.14194219E+04  d E =-.111607E-29
```

There the difference is −1419.4219 − (−1416.7814) = −2.641 eV. The error bar is √(0.002² + 0.038² + 0.002²), which is rounded to 0.04 eV.

Against the pure elements, with E_F = 0, E_f = −2.642 + (0.129) + (−5.676) − (−2.857) + (+1)(3.884) = −1.45 ± 0.04 eV. It becomes −1.45 + (−0.32) − (−1.95) = 0.18 eV when O-rich and −1.45 + (−1.19) − (−2.50) = −0.15 eV when O-poor.

##### Charge 0

VASP printed this energy after each step of the relaxation, in eV, and then these last iterations.

```
   1 F= -.14125275E+04 E0= -.14125270E+04  d E =-.860188E-03  mag=     0.9767
   1 F= -.14124569E+04 E0= -.14124565E+04  d E =-.141246E+04  mag=     0.9804
   2 F= -.14131214E+04 E0= -.14131210E+04  d E =-.141312E+04  mag=     0.9801
   3 F= -.14129997E+04 E0= -.14129994E+04  d E =-.141300E+04  mag=     0.9810
   4 F= -.14132145E+04 E0= -.14132141E+04  d E =-.141321E+04  mag=     0.9797
   5 F= -.14131616E+04 E0= -.14131612E+04  d E =-.141316E+04  mag=     0.9803
   6 F= -.14132306E+04 E0= -.14132302E+04  d E =-.141323E+04  mag=     0.9803
   7 F= -.14132108E+04 E0= -.14132104E+04  d E =-.141321E+04  mag=     0.9809
   8 F= -.14132316E+04 E0= -.14132313E+04  d E =-.141323E+04  mag=     0.9810
   9 F= -.14131856E+04 E0= -.14131852E+04  d E =-.141319E+04  mag=     0.9807
  10 F= -.14132364E+04 E0= -.14132360E+04  d E =-.141324E+04  mag=     0.9809
  11 F= -.14132284E+04 E0= -.14132281E+04  d E =-.141323E+04  mag=     0.9804
  12 F= -.14132322E+04 E0= -.14132319E+04  d E =-.141323E+04  mag=     0.9804
  13 F= -.14132326E+04 E0= -.14132322E+04  d E =-.141323E+04  mag=     0.9803
   1 F= -.14132331E+04 E0= -.14132328E+04  d E =-.744829E-03  mag=     0.9803

       N       E                     dE             d eps       ncg     rms          rms(c)
DAV:   1    -0.141323313039E+04   -0.14132E+04   -0.68157E-06   704   0.418E-03    0.354E-03
DAV:   2    -0.141323313096E+04   -0.56564E-06   -0.21153E-06   704   0.226E-03    0.217E-03
DAV:   3    -0.141323313091E+04    0.45940E-07   -0.83249E-07   704   0.113E-03
   1 F= -.14132331E+04 E0= -.14132328E+04  d E =-.744829E-03  mag=     0.9803

  free  energy   TOTEN  =     -1413.23313091 eV
  energy  without entropy=    -1413.23238608  energy(sigma->0) =    -1413.23275850
```

It started from PET-MAD's structure, with the bonds round one or two ions bent to hold the extra charge, slightly shaken. In 15 steps F fell by 0.71 eV, E0 ended at −1413.2328 eV, and the largest force ended at 0.118 eV/Å. The cell's moment is 0.98 μB. The relaxation and the second sampling of k took 39 min of wall time on 16 CPU cores.

Its atoms are O 1 to 53, F 54, As 55 to 72, Ag 73 to 78, Au 79 to 84 and Tl 85 to 90. These are the relaxed atoms nearest to the defect, and any others that moved far or hold much spin, with the moments that VASP found in their spheres.

| Atom | From the defect (Å) | Offset x, y, z (Å) | Moved (Å) | Moment (μB) |
|---|---|---|---|---|
| F54 (the defect's) | 0.00 | 0.00 0.00 0.00 | 0.12 | 0.01 |
| As59 | 2.03 | 0.69 −1.50 −1.18 | 0.13 | 0.01 |
| As66 | 2.04 | 0.69 1.51 −1.19 | 0.13 | 0.01 |
| O34 | 2.38 | 1.20 0.00 −2.05 | 0.13 | 0.01 |
| O9 | 2.64 | −0.26 2.63 −0.05 | 0.02 | 0.01 |
| O38 | 2.64 | −0.26 −2.63 −0.05 | 0.01 | 0.01 |
| O15 | 2.70 | 2.14 −1.63 −0.15 | 0.03 | 0.01 |
| O26 | 2.70 | 2.14 1.65 −0.15 | 0.03 | 0.01 |
| O42 | 2.77 | −0.85 −1.61 −2.10 | 0.03 | 0.01 |
| O17 | 2.78 | −0.85 1.61 −2.10 | 0.04 | 0.01 |
| Tl90 | 2.83 | −2.04 0.01 1.96 | 0.14 | 0.01 |
| Tl85 | 2.86 | 1.80 0.00 2.22 | 0.08 | 0.01 |
| O39 | 3.18 | −2.74 −1.61 −0.08 | 0.01 | 0.01 |
| O49 | 3.19 | −2.74 1.62 −0.09 | 0.01 | 0.00 |

VASP's levels round the last filled one were these, in eV.

```
 spin component 1
 k-point     1 :       0.2300   -0.2300    0.2500
  band No.  band energies     occupation
    308       3.5928      1.00000
    309       3.6152      1.00000
    310       3.7258      1.00000
    311       4.0343      1.00000
    312       4.1823      1.00000
    313       6.0727      0.99014
    314       6.6727      0.00000
    315       6.8877      0.00000
    316       7.0316      0.00000
    317       7.1078      0.00000
    318       7.1266      0.00000
    319       7.2502      0.00000
 spin component 2
 k-point     1 :       0.2300   -0.2300    0.2500
  band No.  band energies     occupation
    307       3.5725      1.00000
    308       3.6102      1.00000
    309       3.6413      1.00000
    310       3.7423      1.00000
    311       4.0600      1.00000
    312       4.2056      1.00000
    313       6.1387      0.00986
    314       6.7300      0.00000
    315       6.9350      0.00000
    316       7.0601      0.00000
    317       7.1510      0.00000
    318       7.1745      0.00000
```

The mean potential at the atoms differs from the perfect cell's so that +0.008 eV is added to each, and the perfect cell's highest filled level, 4.176 eV, is taken away. The shares are from VASP's projections on the atoms.

| Spin | Band | Level (eV) | Filling | Atoms spanned | Largest shares |
|---|---|---|---|---|---|
| up | 313 | 1.91 | 0.99 | 51.6 | Au82 5%, Au81 5%, Au79 4% |
| up | 314 | 2.51 | 0.00 | 48.8 | Au79 5%, As59 4%, Au84 4% |
| down | 312 | 0.04 | 1.00 | 28.8 | Ag75 7%, Ag78 7%, Ag77 5% |
| down | 313 | 1.97 | 0.01 | 52.6 | Au82 5%, Au81 5%, Au79 4% |

The orbital that holds the electron, or part of it, spans 51.6 atoms and lies near the conduction band's edge, so the electron has gone to the band. From this start the defect doesn't localise that carrier, so this isn't counted as a charge state of its own. The carrier is taken as free, which leaves out any weaker binding.

##### Its transition levels

Only charge +1 counts as a state of its own, so no level is found.

#### The Mo-on-As substitute, on site As2

##### Charge +1

VASP printed this energy after each step of the relaxation, in eV, and then these last iterations.

```
   1 F= -.14339820E+04 E0= -.14339820E+04  d E =-.302959E-23
   1 F= -.14341879E+04 E0= -.14341879E+04  d E =-.143419E+04
   2 F= -.14347946E+04 E0= -.14347946E+04  d E =-.143479E+04
   3 F= -.14346702E+04 E0= -.14346702E+04  d E =-.143467E+04
   4 F= -.14350227E+04 E0= -.14350227E+04  d E =-.143502E+04
   5 F= -.14349640E+04 E0= -.14349640E+04  d E =-.143496E+04
   6 F= -.14350710E+04 E0= -.14350710E+04  d E =-.143507E+04
   7 F= -.14350556E+04 E0= -.14350556E+04  d E =-.143506E+04
   8 F= -.14350769E+04 E0= -.14350769E+04  d E =-.143508E+04
   9 F= -.14350727E+04 E0= -.14350727E+04  d E =-.143507E+04
  10 F= -.14350783E+04 E0= -.14350783E+04  d E =-.143508E+04
   1 F= -.14350767E+04 E0= -.14350767E+04  d E =-.418267E-41
   1 F= -.14350786E+04 E0= -.14350786E+04  d E =-.112969E-41

       N       E                     dE             d eps       ncg     rms          rms(c)
...
DAV:   2    -0.143508717012E+04    0.18857E-01   -0.11548E-01   672   0.823E-01    0.604E-01
DAV:   3    -0.143507919783E+04    0.79723E-02   -0.23151E-02   704   0.429E-01    0.307E-01
DAV:   4    -0.143507884642E+04    0.35142E-03   -0.14699E-02   768   0.284E-01    0.179E-01
DAV:   5    -0.143507871549E+04    0.13093E-03   -0.23670E-03   656   0.119E-01    0.112E-01
DAV:   6    -0.143507866973E+04    0.45761E-04   -0.18811E-03   664   0.999E-02    0.506E-02
DAV:   7    -0.143507862434E+04    0.45391E-04   -0.18455E-04   360   0.411E-02
   1 F= -.14350786E+04 E0= -.14350786E+04  d E =-.112969E-41

  free  energy   TOTEN  =     -1435.07862434 eV
  energy  without entropy=    -1435.07862434  energy(sigma->0) =    -1435.07862434
```

At this charge every ion could keep its nominal one. It started from the perfect crystal's positions, slightly shaken. In 13 steps F fell by 1.10 eV, E0 ended at −1435.0786 eV, and the largest force ended at 0.021 eV/Å. Its electrons are even in number, and this run had no unpaired spins. The relaxation and the second sampling of k took 16 min of wall time on 16 CPU cores.

Its atoms are O 1 to 54, As 55 to 71, Mo 72, Ag 73 to 78, Au 79 to 84 and Tl 85 to 90. These are the relaxed atoms nearest to the defect, and any others that moved far.

| Atom | From the defect (Å) | Offset x, y, z (Å) | Moved (Å) |
|---|---|---|---|
| Mo72 (the defect's) | 0.00 | 0.00 0.00 0.00 | 0.05 |
| O24 | 1.87 | −1.52 −0.41 −1.00 | 0.12 |
| O51 | 1.87 | 1.52 −0.40 1.01 | 0.12 |
| O31 | 1.88 | −0.56 1.45 1.06 | 0.12 |
| O16 | 1.88 | 0.56 1.46 −1.05 | 0.12 |
| O20 | 2.00 | −1.02 −1.27 1.16 | 0.13 |
| O41 | 2.00 | 1.03 −1.27 −1.15 | 0.13 |
| As60 | 2.89 | 0.00 2.89 0.01 | 0.16 |
| As68 | 2.97 | 2.56 −1.52 −0.04 | 0.10 |
| As64 | 2.98 | −2.56 −1.52 0.04 | 0.11 |
| O53 | 3.49 | −1.51 3.01 −0.95 | 0.04 |
| O8 | 3.50 | 1.51 3.01 0.96 | 0.04 |
| Au83 | 3.53 | −0.79 −1.35 3.16 | 0.08 |
| Au79 | 3.53 | 0.80 −1.34 −3.17 | 0.09 |

VASP's levels round the last filled one were these, in eV.

```
 k-point     1 :       0.2300   -0.2300    0.2500
  band No.  band energies     occupation
    310       3.5803      2.00000
    311       3.6307      2.00000
    312       3.6723      2.00000
    313       3.7880      2.00000
    314       4.1055      2.00000
    315       4.2189      2.00000
    316       5.0821      0.00000
    317       5.7765      0.00000
    318       6.3238      0.00000
    319       6.4567      0.00000
    320       6.9437      0.00000
    321       7.1325      0.00000
```

The mean potential at the atoms differs from the perfect cell's so that −0.037 eV is added to each, and the perfect cell's highest filled level, 4.176 eV, is taken away. The shares are from VASP's projections on the atoms.

| Band | Level (eV) | Filling | Atoms spanned | Largest shares |
|---|---|---|---|---|
| 315 | 0.01 | 1.00 | 29.6 | Ag73 8%, Ag76 6%, Tl86 6% |
| 316 | 0.87 | 0.00 | 2.4 | Mo72 64%, O20 3%, O41 3% |
| 317 | 1.56 | 0.00 | 2.3 | Mo72 66%, O20 5%, O41 5% |

VASP's potentials at the atoms were these, in eV.

```
       1 -74.8581       2 -75.0782       3 -74.4192       4 -74.8492       5 -75.0906
       6 -74.4309       7 -74.8570       8 -74.6060       9 -75.1278      10 -74.8870
      11 -74.4032      12 -75.2152      13 -74.4023      14 -74.3866      15 -74.4276
      16 -74.9594      17 -74.4437      18 -74.5130      19 -74.8730      20 -75.3146
      21 -74.4900      22 -74.8400      23 -75.1141      24 -74.9656      25 -74.9338
      26 -74.4468      27 -75.1301      28 -74.9660      29 -74.4441      30 -75.1170
      31 -74.9584      32 -74.4195      33 -74.4222      34 -74.3919      35 -74.5012
      36 -74.3734      37 -74.9890      38 -75.1317      39 -74.4423      40 -74.9514
      41 -75.3240      42 -74.4371      43 -74.8494      44 -74.4997      45 -75.2303
      46 -74.8839      47 -74.4713      48 -75.1492      49 -74.4135      50 -74.5105
      51 -74.9560      52 -74.4196      53 -74.6055      54 -74.4771      55 -56.4603
      56 -56.4089      57 -56.4508      58 -56.4389      59 -56.4023      60 -56.6388
      61 -56.4390      62 -56.4453      63 -56.4485      64 -56.5788      65 -56.3943
      66 -56.4085      67 -56.4826      68 -56.6028      69 -56.4845      70 -56.4454
      71 -56.4389      72 -75.9049      73 -78.1371      74 -78.1774      75 -78.1418
      76 -78.1307      77 -78.1527      78 -78.1275      79 -73.6711      80 -73.6081
      81 -73.5505      82 -73.5748      83 -73.6617      84 -73.5760      85 -89.2933
      86 -89.1663      87 -89.1719      88 -89.2822      89 -89.3308      90 -89.3387
```

The point-charge model gives +0.170 eV for the images. Beyond 4.79 Å the 54 far atoms' potentials differ from the model's by −0.034 V, with a scatter of 0.026 V. So E_corr = 0.170 − (+1)(−0.034) = +0.204 eV.

E_defect − E_perfect = −1435.0786 − (−1416.6984) = −18.380 eV.

With the second sampling of k the same atoms gave this.

```
   1 F= -.14351274E+04 E0= -.14351274E+04  d E =-.481480E-51
```

There the difference is −1435.1274 − (−1416.7814) = −18.346 eV. The error bar is √(0.034² + 0.026² + 0.000²), which is rounded to 0.05 eV.

Against the pure elements, with E_F = 0, E_f = −18.380 + (0.204) + (−14.596) − (−25.887) + (+1)(3.884) = −3.00 ± 0.05 eV. It becomes −3.00 + (−3.84) − (−7.63) = 0.79 eV when O-rich and −3.00 + (−1.46) − (−5.01) = 0.55 eV when O-poor.

##### Charge 0

VASP printed this energy after each step of the relaxation, in eV, and then these last iterations.

```
   1 F= -.14291056E+04 E0= -.14291056E+04  d E =-.842788E-54  mag=     1.0001
   1 F= -.14286118E+04 E0= -.14286118E+04  d E =-.142861E+04  mag=     0.9991
   2 F= -.14298507E+04 E0= -.14298507E+04  d E =-.142985E+04  mag=     1.0014
   3 F= -.14297400E+04 E0= -.14297400E+04  d E =-.142974E+04  mag=     1.0003
   4 F= -.14300814E+04 E0= -.14300814E+04  d E =-.143008E+04  mag=     0.9994
   5 F= -.14300577E+04 E0= -.14300577E+04  d E =-.143006E+04  mag=     0.9990
   6 F= -.14301134E+04 E0= -.14301134E+04  d E =-.143011E+04  mag=     1.0000
   7 F= -.14301039E+04 E0= -.14301039E+04  d E =-.143010E+04  mag=     1.0004
   8 F= -.14301220E+04 E0= -.14301220E+04  d E =-.143012E+04  mag=     1.0000
   9 F= -.14301152E+04 E0= -.14301152E+04  d E =-.143012E+04  mag=     0.9998
  10 F= -.14301241E+04 E0= -.14301241E+04  d E =-.143012E+04  mag=     1.0002
  11 F= -.14301215E+04 E0= -.14301215E+04  d E =-.143012E+04  mag=     1.0000
  12 F= -.14301248E+04 E0= -.14301248E+04  d E =-.143012E+04  mag=     1.0000
   1 F= -.14301240E+04 E0= -.14301240E+04  d E =-.321403E-34  mag=     1.0000

       N       E                     dE             d eps       ncg     rms          rms(c)
DAV:   1    -0.143016889798E+04   -0.14302E+04   -0.25703E+00  1360   0.356E+00    0.110E+00
DAV:   2    -0.143013756460E+04    0.31333E-01   -0.16670E-01  1344   0.101E+00    0.717E-01
DAV:   3    -0.143012458652E+04    0.12978E-01   -0.46605E-02  1456   0.620E-01    0.340E-01
DAV:   4    -0.143012431974E+04    0.26678E-03   -0.20317E-02  1448   0.339E-01    0.205E-01
DAV:   5    -0.143012401786E+04    0.30188E-03   -0.37332E-03  1480   0.156E-01    0.110E-01
DAV:   6    -0.143012400117E+04    0.16684E-04   -0.11323E-03  1304   0.875E-02
   1 F= -.14301240E+04 E0= -.14301240E+04  d E =-.321403E-34  mag=     1.0000

  free  energy   TOTEN  =     -1430.12400117 eV
  energy  without entropy=    -1430.12400117  energy(sigma->0) =    -1430.12400117
```

It has 1 electron more than the nominal charges would give. It started from PET-MAD's structure, with the bonds round one or two ions bent to hold the extra charge, slightly shaken. In 14 steps F fell by 1.02 eV, E0 ended at −1430.1240 eV, and the largest force ended at 0.085 eV/Å. The cell's moment is 1.00 μB. The relaxation and the second sampling of k took 31 min of wall time on 16 CPU cores.

Its atoms are O 1 to 54, As 55 to 71, Mo 72, Ag 73 to 78, Au 79 to 84 and Tl 85 to 90. These are the relaxed atoms nearest to the defect, and any others that moved far or hold much spin, with the moments that VASP found in their spheres.

| Atom | From the defect (Å) | Offset x, y, z (Å) | Moved (Å) | Moment (μB) |
|---|---|---|---|---|
| Mo72 (the defect's) | 0.00 | 0.00 0.00 0.00 | 0.04 | 0.81 |
| O24 | 1.90 | −1.55 −0.43 −1.01 | 0.16 | −0.01 |
| O51 | 1.90 | 1.56 −0.43 1.01 | 0.15 | −0.01 |
| O31 | 1.93 | −0.53 1.50 1.09 | 0.16 | 0.00 |
| O16 | 1.93 | 0.53 1.50 −1.09 | 0.17 | 0.00 |
| O41 | 2.02 | 1.07 −1.27 −1.16 | 0.16 | 0.01 |
| O20 | 2.03 | −1.07 −1.28 1.16 | 0.17 | 0.01 |
| As60 | 2.87 | 0.00 2.87 0.00 | 0.13 | 0.02 |
| As64 | 2.97 | −2.55 −1.51 0.04 | 0.11 | 0.01 |
| As68 | 2.97 | 2.56 −1.50 −0.04 | 0.10 | 0.01 |
| Au83 | 3.53 | −0.82 −1.34 3.16 | 0.10 | 0.00 |
| O53 | 3.53 | −1.52 3.04 −0.96 | 0.06 | 0.01 |
| Au79 | 3.53 | 0.83 −1.33 −3.16 | 0.11 | 0.00 |
| O8 | 3.53 | 1.52 3.04 0.97 | 0.06 | 0.01 |

VASP's levels round the last filled one were these, in eV.

```
 spin component 1
 k-point     1 :       0.2300   -0.2300    0.2500
  band No.  band energies     occupation
    311       3.6046      1.00000
    312       3.6537      1.00000
    313       3.7511      1.00000
    314       4.0920      1.00000
    315       4.1868      1.00000
    316       4.9337      1.00000
    317       6.1394      0.00000
    318       6.3280      0.00000
    319       6.7475      0.00000
    320       6.9433      0.00000
    321       7.1071      0.00000
    322       7.1762      0.00000
 spin component 2
 k-point     1 :       0.2300   -0.2300    0.2500
  band No.  band energies     occupation
    310       3.5564      1.00000
    311       3.6118      1.00000
    312       3.6569      1.00000
    313       3.7563      1.00000
    314       4.0959      1.00000
    315       4.2063      1.00000
    316       6.2431      0.00000
    317       6.5373      0.00000
    318       6.5956      0.00000
    319       6.9495      0.00000
    320       7.0649      0.00000
    321       7.1558      0.00000
```

The mean potential at the atoms differs from the perfect cell's so that −0.069 eV is added to each, and the perfect cell's highest filled level, 4.176 eV, is taken away. The shares are from VASP's projections on the atoms.

| Spin | Band | Level (eV) | Filling | Atoms spanned | Largest shares |
|---|---|---|---|---|---|
| up | 316 | 0.69 | 1.00 | 2.4 | Mo72 64%, O20 3%, O31 3% |
| up | 317 | 1.89 | 0.00 | 2.6 | Mo72 61%, O41 4%, O20 3% |
| down | 315 | −0.04 | 1.00 | 31.1 | Ag73 7%, Ag76 6%, Ag74 6% |
| down | 316 | 2.00 | 0.00 | 32.4 | Mo72 13%, Au81 4%, Au80 4% |

E_defect − E_perfect = −1430.1240 − (−1416.6984) = −13.426 eV.

With the second sampling of k the same atoms gave this.

```
   1 F= -.14301906E+04 E0= -.14301906E+04  d E =-.640395E-19  mag=     1.0000
```

There the difference is −1430.1906 − (−1416.7814) = −13.409 eV. The error bar is √(0.016² + 0.002²), which is rounded to 0.02 eV.

Against the pure elements, with E_F = 0, E_f = −13.426 + (−14.596) − (−25.887) = −2.13 ± 0.02 eV. It becomes −2.13 + (−3.84) − (−7.63) = 1.65 eV when O-rich and −2.13 + (−1.46) − (−5.01) = 1.42 eV when O-poor.

##### Charge −1, with two parallel spins

VASP printed this energy after each step of the relaxation, in eV, and then these last iterations.

```
   1 F= -.14239082E+04 E0= -.14239082E+04  d E =-.904070E-07  mag=     2.0000
   1 F= -.14240170E+04 E0= -.14240170E+04  d E =-.142402E+04  mag=     2.0000
   2 F= -.14240510E+04 E0= -.14240510E+04  d E =-.142405E+04  mag=     2.0000
   3 F= -.14240860E+04 E0= -.14240860E+04  d E =-.142409E+04  mag=     2.0000
   4 F= -.14240830E+04 E0= -.14240830E+04  d E =-.142408E+04  mag=     2.0000
   5 F= -.14241087E+04 E0= -.14241087E+04  d E =-.142411E+04  mag=     2.0000
   6 F= -.14241065E+04 E0= -.14241065E+04  d E =-.142411E+04  mag=     2.0000
   7 F= -.14241127E+04 E0= -.14241127E+04  d E =-.142411E+04  mag=     2.0000
   8 F= -.14241108E+04 E0= -.14241108E+04  d E =-.142411E+04  mag=     2.0000
   9 F= -.14241141E+04 E0= -.14241141E+04  d E =-.142411E+04  mag=     2.0000
  10 F= -.14241133E+04 E0= -.14241133E+04  d E =-.142411E+04  mag=     2.0000
  11 F= -.14241143E+04 E0= -.14241143E+04  d E =-.142411E+04  mag=     2.0000
   1 F= -.14241138E+04 E0= -.14241138E+04  d E =-.324788E-11  mag=     2.0000

       N       E                     dE             d eps       ncg     rms          rms(c)
...
DAV:   2    -0.142412672738E+04    0.24702E-01   -0.14497E-01  1368   0.103E+00    0.644E-01
DAV:   3    -0.142411550707E+04    0.11220E-01   -0.28598E-02  1408   0.521E-01    0.323E-01
DAV:   4    -0.142411414043E+04    0.13666E-02   -0.22511E-02  1640   0.417E-01    0.187E-01
DAV:   5    -0.142411395721E+04    0.18322E-03   -0.44513E-03  1600   0.164E-01    0.120E-01
DAV:   6    -0.142411384635E+04    0.11086E-03   -0.18989E-03  1328   0.112E-01    0.488E-02
DAV:   7    -0.142411383034E+04    0.16016E-04   -0.16338E-04   752   0.333E-02
   1 F= -.14241138E+04 E0= -.14241138E+04  d E =-.324788E-11  mag=     2.0000

  free  energy   TOTEN  =     -1424.11383034 eV
  energy  without entropy=    -1424.11383034  energy(sigma->0) =    -1424.11383034
```

It has 2 electrons more than the nominal charges would give. It started from the neutral state's atoms. In 13 steps F fell by 0.21 eV, E0 ended at −1424.1138 eV, and the largest force ended at 0.055 eV/Å. The cell's moment was held at 2.00 μB. The relaxation and the second sampling of k took 32 min of wall time on 16 CPU cores.

Its atoms are O 1 to 54, As 55 to 71, Mo 72, Ag 73 to 78, Au 79 to 84 and Tl 85 to 90. These are the relaxed atoms nearest to the defect, and any others that moved far or hold much spin, with the moments that VASP found in their spheres.

| Atom | From the defect (Å) | Offset x, y, z (Å) | Moved (Å) | Moment (μB) |
|---|---|---|---|---|
| Mo72 (the defect's) | 0.00 | 0.00 0.00 0.00 | 0.07 | 1.58 |
| O24 | 1.94 | −1.57 −0.48 −1.04 | 0.19 | 0.00 |
| O51 | 1.95 | 1.57 −0.48 1.04 | 0.19 | 0.00 |
| O31 | 1.97 | −0.61 1.52 1.08 | 0.21 | 0.01 |
| O16 | 1.97 | 0.60 1.53 −1.09 | 0.21 | 0.01 |
| O41 | 2.10 | 1.04 −1.42 −1.15 | 0.17 | 0.03 |
| O20 | 2.10 | −1.03 −1.43 1.15 | 0.17 | 0.03 |
| As60 | 2.84 | 0.00 2.84 0.00 | 0.14 | 0.03 |
| As64 | 2.94 | −2.51 −1.54 0.05 | 0.07 | 0.02 |
| As68 | 2.95 | 2.51 −1.54 −0.04 | 0.07 | 0.02 |
| O8 | 3.53 | 1.51 3.04 0.99 | 0.08 | 0.01 |
| Au79 | 3.54 | 0.83 −1.38 −3.15 | 0.11 | 0.01 |
| Au83 | 3.54 | −0.82 −1.40 3.15 | 0.11 | 0.00 |
| O53 | 3.54 | −1.52 3.04 −0.99 | 0.09 | 0.01 |

VASP's levels round the last filled one were these, in eV.

```
 spin component 1
 k-point     1 :       0.2300   -0.2300    0.2500
  band No.  band energies     occupation
    312       3.6373      1.00000
    313       3.7241      1.00000
    314       4.0774      1.00000
    315       4.1587      1.00000
    316       5.3988      1.00000
    317       5.9660      1.00000
    318       6.2914      0.00000
    319       6.9116      0.00000
    320       7.0622      0.00000
    321       7.1545      0.00000
    322       7.2334      0.00000
    323       7.2586      0.00000
 spin component 2
 k-point     1 :       0.2300   -0.2300    0.2500
  band No.  band energies     occupation
    310       3.5669      1.00000
    311       3.5820      1.00000
    312       3.6468      1.00000
    313       3.7341      1.00000
    314       4.0847      1.00000
    315       4.1769      1.00000
    316       6.2706      0.00000
    317       6.9073      0.00000
    318       7.0763      0.00000
    319       7.1141      0.00000
    320       7.2539      0.00000
    321       7.2986      0.00000
```

The mean potential at the atoms differs from the perfect cell's so that −0.095 eV is added to each, and the perfect cell's highest filled level, 4.176 eV, is taken away. The shares are from VASP's projections on the atoms.

| Spin | Band | Level (eV) | Filling | Atoms spanned | Largest shares |
|---|---|---|---|---|---|
| up | 316 | 1.13 | 1.00 | 2 | Mo72 70%, O20 3%, O41 3% |
| up | 317 | 1.69 | 1.00 | 2 | Mo72 70%, O16 4%, O31 4% |
| up | 318 | 2.02 | 0.00 | 51.2 | Au82 5%, Au81 5%, Au84 4% |
| down | 315 | −0.09 | 1.00 | 29.4 | Ag74 7%, Ag73 7%, Ag76 6% |
| down | 316 | 2.00 | 0.00 | 50.7 | Au81 5%, Au82 5%, Au84 4% |

VASP's potentials at the atoms were these, in eV.

```
       1 -74.9219       2 -75.1840       3 -74.4759       4 -74.9095       5 -75.1953
       6 -74.5123       7 -74.9401       8 -74.4391       9 -75.1500      10 -74.9113
      11 -74.5059      12 -75.0526      13 -74.4875      14 -74.4563      15 -74.5100
      16 -74.0132      17 -74.5073      18 -74.3656      19 -74.9213      20 -74.4239
      21 -74.3694      22 -74.8930      23 -75.1581      24 -73.9860      25 -74.7291
      26 -74.4827      27 -75.1427      28 -74.7715      29 -74.2706      30 -75.1494
      31 -74.0187      32 -74.4938      33 -74.5184      34 -74.4874      35 -74.4890
      36 -74.4433      37 -74.7738      38 -75.1660      39 -74.4284      40 -74.7430
      41 -74.4138      42 -74.5251      43 -74.8783      44 -74.5058      45 -75.0436
      46 -74.9263      47 -74.4301      48 -75.1281      49 -74.4635      50 -74.2552
      51 -73.9896      52 -74.4624      53 -74.4256      54 -74.4615      55 -56.4967
      56 -56.5167      57 -56.4645      58 -56.5641      59 -56.5214      60 -56.1772
      61 -56.4639      62 -56.5472      63 -56.4504      64 -56.1779      65 -56.5141
      66 -56.5033      67 -56.4489      68 -56.1816      69 -56.4879      70 -56.5068
      71 -56.5102      72 -73.0019      73 -78.2407      74 -78.2040      75 -78.2550
      76 -78.1826      77 -78.1900      78 -78.2895      79 -73.6116      80 -73.6277
      81 -73.7208      82 -73.6536      83 -73.6164      84 -73.6874      85 -89.3212
      86 -89.3985      87 -89.3742      88 -89.3299      89 -89.3998      90 -89.3673
```

The point-charge model gives +0.170 eV for the images. Beyond 4.79 Å the 54 far atoms' potentials differ from the model's by −0.087 V, with a scatter of 0.025 V. So E_corr = 0.170 − (−1)(−0.087) = +0.083 eV.

E_defect − E_perfect = −1424.1138 − (−1416.6984) = −7.415 eV.

With the second sampling of k the same atoms gave this.

```
   1 F= -.14241792E+04 E0= -.14241792E+04  d E =-.664108E-35  mag=     2.0000
```

There the difference is −1424.1792 − (−1416.7814) = −7.398 eV. The error bar is √(0.018² + 0.025² + 0.001²), which is rounded to 0.03 eV.

Against the pure elements, with E_F = 0, E_f = −7.415 + (0.083) + (−14.596) − (−25.887) + (−1)(3.884) = 0.08 ± 0.03 eV. It becomes 0.08 + (−3.84) − (−7.63) = 3.86 eV when O-rich and 0.08 + (−1.46) − (−5.01) = 3.62 eV when O-poor.

##### Charge −1, another start

VASP printed this energy after each step of the relaxation, in eV, and then these last iterations.

```
   1 F= -.14237768E+04 E0= -.14237768E+04  d E =-.487280E-12
   1 F= -.14237787E+04 E0= -.14237787E+04  d E =-.142378E+04
   2 F= -.14238207E+04 E0= -.14238207E+04  d E =-.142382E+04
   3 F= -.14238094E+04 E0= -.14238094E+04  d E =-.142381E+04
   4 F= -.14238377E+04 E0= -.14238377E+04  d E =-.142384E+04
   5 F= -.14238316E+04 E0= -.14238316E+04  d E =-.142383E+04
   6 F= -.14238410E+04 E0= -.14238410E+04  d E =-.142384E+04
   7 F= -.14238387E+04 E0= -.14238387E+04  d E =-.142384E+04
   8 F= -.14238416E+04 E0= -.14238416E+04  d E =-.142384E+04
   1 F= -.14238410E+04 E0= -.14238410E+04  d E =-.137824E-23

       N       E                     dE             d eps       ncg     rms          rms(c)
...
DAV:   3    -0.142385038225E+04    0.11313E+00   -0.47925E-01   736   0.108E+00    0.917E-01
DAV:   4    -0.142384237224E+04    0.80100E-02   -0.98901E-02   896   0.688E-01    0.550E-01
DAV:   5    -0.142384136807E+04    0.10042E-02   -0.40360E-02   736   0.375E-01    0.337E-01
DAV:   6    -0.142384101441E+04    0.35366E-03   -0.92336E-03   688   0.167E-01    0.164E-01
DAV:   7    -0.142384106170E+04   -0.47294E-04   -0.33705E-03   664   0.102E-01    0.120E-01
DAV:   8    -0.142384096933E+04    0.92368E-04   -0.61811E-04   376   0.465E-02
   1 F= -.14238410E+04 E0= -.14238410E+04  d E =-.137824E-23

  free  energy   TOTEN  =     -1423.84096933 eV
  energy  without entropy=    -1423.84096933  energy(sigma->0) =    -1423.84096933
```

It has 2 electrons more than the nominal charges would give. It started from the neutral state's atoms. In 10 steps F fell by 0.06 eV, E0 ended at −1423.8410 eV, and the largest force ended at 0.041 eV/Å. Its electrons are even in number, and this run had no unpaired spins. The relaxation and the second sampling of k took 13 min of wall time on 16 CPU cores.

Its atoms are O 1 to 54, As 55 to 71, Mo 72, Ag 73 to 78, Au 79 to 84 and Tl 85 to 90. These are the relaxed atoms nearest to the defect, and any others that moved far.

| Atom | From the defect (Å) | Offset x, y, z (Å) | Moved (Å) |
|---|---|---|---|
| Mo72 (the defect's) | 0.00 | 0.00 0.00 0.00 | 0.03 |
| O51 | 1.91 | 1.56 −0.43 1.01 | 0.18 |
| O24 | 1.92 | −1.56 −0.42 −1.04 | 0.17 |
| O31 | 1.93 | −0.51 1.50 1.10 | 0.16 |
| O16 | 1.93 | 0.50 1.49 −1.12 | 0.17 |
| O20 | 2.03 | −1.08 −1.28 1.14 | 0.18 |
| O41 | 2.04 | 1.09 −1.26 −1.17 | 0.19 |
| As60 | 2.87 | −0.01 2.87 −0.01 | 0.12 |
| As64 | 2.96 | −2.56 −1.49 0.02 | 0.10 |
| As68 | 2.96 | 2.56 −1.49 −0.05 | 0.10 |
| Au83 | 3.51 | −0.85 −1.33 3.14 | 0.13 |
| Au79 | 3.53 | 0.83 −1.31 −3.17 | 0.11 |
| O8 | 3.55 | 1.53 3.06 0.97 | 0.07 |
| O53 | 3.57 | −1.54 3.06 −0.99 | 0.08 |

VASP's levels round the last filled one were these, in eV.

```
 k-point     1 :       0.2300   -0.2300    0.2500
  band No.  band energies     occupation
    311       3.6038      2.00000
    312       3.6608      2.00000
    313       3.7442      2.00000
    314       4.0967      2.00000
    315       4.1923      2.00000
    316       6.0232      2.00000
    317       6.3354      0.00000
    318       6.7373      0.00000
    319       6.9556      0.00000
    320       7.0847      0.00000
    321       7.1589      0.00000
    322       7.2459      0.00000
```

The mean potential at the atoms differs from the perfect cell's so that −0.093 eV is added to each, and the perfect cell's highest filled level, 4.176 eV, is taken away. The shares are from VASP's projections on the atoms.

| Band | Level (eV) | Filling | Atoms spanned | Largest shares |
|---|---|---|---|---|
| 316 | 1.75 | 1.00 | 3.1 | Mo72 56%, As60 4% |
| 317 | 2.07 | 0.00 | 22.9 | Mo72 18%, Au82 4%, Au84 4% |

VASP's potentials at the atoms were these, in eV.

```
       1 -74.8851       2 -75.1404       3 -74.4265       4 -74.8642       5 -75.1590
       6 -74.4634       7 -74.8832       8 -74.3905       9 -75.1365      10 -74.8811
      11 -74.4603      12 -75.0569      13 -74.4716      14 -74.4520      15 -74.4811
      16 -74.3071      17 -74.4673      18 -74.3872      19 -74.8926      20 -74.7668
      21 -74.3873      22 -74.8700      23 -75.1311      24 -74.2342      25 -74.7889
      26 -74.4530      27 -75.1667      28 -74.8307      29 -74.3335      30 -75.1359
      31 -74.3166      32 -74.4578      33 -74.4675      34 -74.4729      35 -74.5055
      36 -74.4381      37 -74.7963      38 -75.1502      39 -74.4217      40 -74.7938
      41 -74.7217      42 -74.4831      43 -74.8456      44 -74.4981      45 -75.0481
      46 -74.8798      47 -74.4394      48 -75.1383      49 -74.4447      50 -74.3107
      51 -74.2802      52 -74.4357      53 -74.3808      54 -74.4241      55 -56.4487
      56 -56.4867      57 -56.4282      58 -56.4998      59 -56.4922      60 -56.1306
      61 -56.4422      62 -56.4942      63 -56.4671      64 -56.2543      65 -56.4724
      66 -56.4641      67 -56.4559      68 -56.2307      69 -56.4462      70 -56.4819
      71 -56.5044      72 -73.7588      73 -78.2128      74 -78.1695      75 -78.1965
      76 -78.1740      77 -78.1683      78 -78.2122      79 -73.5994      80 -73.5950
      81 -73.6229      82 -73.6031      83 -73.6064      84 -73.6453      85 -89.3482
      86 -89.3535      87 -89.3311      88 -89.3543      89 -89.3538      90 -89.3316
```

The point-charge model gives +0.170 eV for the images. Beyond 4.79 Å the 54 far atoms' potentials differ from the model's by −0.118 V, with a scatter of 0.021 V. So E_corr = 0.170 − (−1)(−0.118) = +0.052 eV.

E_defect − E_perfect = −1423.8410 − (−1416.6984) = −7.143 eV.

With the second sampling of k the same atoms gave this.

```
   1 F= -.14238660E+04 E0= -.14238660E+04  d E =-.237042E-13
```

There the difference is −1423.8660 − (−1416.7814) = −7.085 eV. The error bar is √(0.058² + 0.021² + 0.002²), which is rounded to 0.06 eV.

Against the pure elements, with E_F = 0, E_f = −7.143 + (0.052) + (−14.596) − (−25.887) + (−1)(3.884) = 0.32 ± 0.06 eV. It becomes 0.32 + (−3.84) − (−7.63) = 4.10 eV when O-rich and 0.32 + (−1.46) − (−5.01) = 3.87 eV when O-poor. The first start shown for this charge has a formation energy lower by 0.241 eV, and that one counts.

##### Its transition levels

Its lowest states cross where E_F = (−2.13 − (−3.00))/1 = 0.87 eV, from +1 to 0 and E_F = (0.08 − (−2.13))/1 = 2.21 eV, from 0 to −1.

#### The H interstitial, from void 3

##### Charge +1

VASP printed this energy after each step of the relaxation, in eV, and then these last iterations.

```
   1 F= -.14249971E+04 E0= -.14249971E+04  d E =-.408525E-16
   1 F= -.14249466E+04 E0= -.14249466E+04  d E =-.142495E+04
   2 F= -.14252482E+04 E0= -.14252482E+04  d E =-.142525E+04
   3 F= -.14251932E+04 E0= -.14251932E+04  d E =-.142519E+04
   4 F= -.14253109E+04 E0= -.14253109E+04  d E =-.142531E+04
   5 F= -.14253048E+04 E0= -.14253048E+04  d E =-.142530E+04
   6 F= -.14253303E+04 E0= -.14253303E+04  d E =-.142533E+04
   7 F= -.14253261E+04 E0= -.14253261E+04  d E =-.142533E+04
   8 F= -.14253367E+04 E0= -.14253367E+04  d E =-.142534E+04
   9 F= -.14253340E+04 E0= -.14253340E+04  d E =-.142533E+04
  10 F= -.14253379E+04 E0= -.14253379E+04  d E =-.142534E+04
  11 F= -.14253368E+04 E0= -.14253368E+04  d E =-.142534E+04
  12 F= -.14253383E+04 E0= -.14253383E+04  d E =-.142534E+04
   1 F= -.14253377E+04 E0= -.14253377E+04  d E =-.109839E-14

       N       E                     dE             d eps       ncg     rms          rms(c)
...
DAV:   2    -0.142535645762E+04    0.26847E-01   -0.19769E-01   672   0.121E+00    0.730E-01
DAV:   3    -0.142534125883E+04    0.15199E-01   -0.28171E-02   696   0.596E-01    0.398E-01
DAV:   4    -0.142533784591E+04    0.34129E-02   -0.37674E-02   864   0.633E-01    0.204E-01
DAV:   5    -0.142533805661E+04   -0.21071E-03   -0.96225E-03   672   0.224E-01    0.174E-01
DAV:   6    -0.142533773121E+04    0.32540E-03   -0.39094E-03   664   0.146E-01    0.607E-02
DAV:   7    -0.142533769031E+04    0.40910E-04   -0.31883E-04   360   0.459E-02
   1 F= -.14253377E+04 E0= -.14253377E+04  d E =-.109839E-14

  free  energy   TOTEN  =     -1425.33769031 eV
  energy  without entropy=    -1425.33769031  energy(sigma->0) =    -1425.33769031
```

At this charge every ion could keep its nominal one. It started from PET-MAD's structure, slightly shaken. In 14 steps F fell by 0.34 eV, E0 ended at −1425.3377 eV, and the largest force ended at 0.049 eV/Å. Its electrons are even in number, and this run had no unpaired spins. The relaxation and the second sampling of k took 16 min of wall time on 16 CPU cores.

Its atoms are H 1, O 2 to 55, As 56 to 73, Ag 74 to 79, Au 80 to 85 and Tl 86 to 91. These are the relaxed atoms nearest to the defect, and any others that moved far.

| Atom | From the defect (Å) | Offset x, y, z (Å) | Moved (Å) |
|---|---|---|---|
| H1 (the defect's) | 0.00 | 0.00 0.00 0.00 |  |
| O44 | 0.99 | 0.97 0.01 0.18 | 0.22 |
| O34 | 2.21 | −1.53 −1.60 0.05 | 0.07 |
| O45 | 2.22 | −1.54 1.61 0.04 | 0.07 |
| As71 | 2.52 | 1.79 1.52 −0.92 | 0.11 |
| As70 | 2.52 | 1.80 −1.52 −0.91 | 0.11 |
| O55 | 2.57 | 0.33 −1.64 −1.96 | 0.04 |
| O48 | 2.58 | 0.32 1.64 −1.97 | 0.05 |
| Ag77 | 2.59 | 1.08 0.01 2.36 | 0.07 |
| O33 | 2.79 | 0.87 −2.64 0.13 | 0.06 |
| O40 | 2.79 | 0.86 2.65 0.12 | 0.07 |
| O47 | 2.96 | 2.37 0.00 −1.77 | 0.08 |
| As63 | 3.04 | −0.62 −2.83 −0.93 | 0.05 |
| As68 | 3.05 | −0.63 2.83 −0.95 | 0.06 |

VASP's levels round the last filled one were these, in eV.

```
 k-point     1 :       0.2300   -0.2300    0.2500
  band No.  band energies     occupation
    307       3.5871      2.00000
    308       3.6122      2.00000
    309       3.6374      2.00000
    310       3.7658      2.00000
    311       4.0813      2.00000
    312       4.2187      2.00000
    313       6.1341      0.00000
    314       6.7825      0.00000
    315       6.9560      0.00000
    316       7.0761      0.00000
    317       7.1714      0.00000
    318       7.2742      0.00000
```

The mean potential at the atoms differs from the perfect cell's so that +0.006 eV is added to each, and the perfect cell's highest filled level, 4.176 eV, is taken away. The shares are from VASP's projections on the atoms.

| Band | Level (eV) | Filling | Atoms spanned | Largest shares |
|---|---|---|---|---|
| 312 | 0.05 | 1.00 | 28.8 | Ag75 8%, Ag78 7%, Ag74 6% |
| 313 | 1.96 | 0.00 | 51.8 | Au81 5%, Au80 5%, Au82 4% |

VASP's potentials at the atoms were these, in eV.

```
       1 -37.7066       2 -74.9278       3 -75.1504       4 -74.4175       5 -74.8826
       6 -75.2054       7 -74.4764       8 -74.8314       9 -74.5988      10 -75.1405
      11 -74.8530      12 -74.4013      13 -75.1910      14 -74.4653      15 -74.4535
      16 -74.5806      17 -74.4711      18 -74.4445      19 -74.3898      20 -74.9231
      21 -75.1448      22 -74.4225      23 -74.9039      24 -75.2177      25 -74.4717
      26 -74.8500      27 -74.4761      28 -75.1572      29 -74.9046      30 -74.4356
      31 -75.1206      32 -74.4839      33 -74.6512      34 -74.6247      35 -74.4958
      36 -74.4964      37 -74.4486      38 -74.9281      39 -75.3133      40 -74.6518
      41 -74.9604      42 -75.1306      43 -74.8203      44 -76.3867      45 -74.6491
      46 -75.3190      47 -75.3421      48 -74.6630      49 -75.2358      50 -74.4695
      51 -74.4015      52 -74.5143      53 -74.4481      54 -74.8219      55 -74.6689
      56 -56.4870      57 -56.4962      58 -56.4331      59 -56.4498      60 -56.5891
      61 -56.5840      62 -56.4705      63 -56.5703      64 -56.4712      65 -56.4517
      66 -56.4872      67 -56.4503      68 -56.5885      69 -56.4803      70 -56.8620
      71 -56.8645      72 -56.4637      73 -56.5029      74 -78.1621      75 -78.1105
      76 -78.1462      77 -78.3069      78 -78.1373      79 -78.1927      80 -73.6534
      81 -73.6703      82 -73.6209      83 -73.6063      84 -73.5993      85 -73.5938
      86 -89.1926      87 -89.1881      88 -89.3028      89 -89.2579      90 -89.3136
      91 -89.2478
```

The point-charge model gives +0.170 eV for the images. Beyond 4.79 Å the 53 far atoms' potentials differ from the model's by −0.002 V, with a scatter of 0.048 V. So E_corr = 0.170 − (+1)(−0.002) = +0.172 eV.

E_defect − E_perfect = −1425.3377 − (−1416.6984) = −8.639 eV.

With the second sampling of k the same atoms gave this.

```
   1 F= -.14254203E+04 E0= -.14254203E+04  d E =-.155761E-27
```

There the difference is −1425.4203 − (−1416.7814) = −8.639 eV. The error bar is √(0.000² + 0.048² + 0.001²), which is rounded to 0.05 eV.

Against the pure elements, with E_F = 0, E_f = −8.639 + (0.172) − (−3.410) + (+1)(3.884) = −1.17 ± 0.05 eV. It becomes −1.17 − (−1.46) = 0.29 eV when O-rich and −1.17 − (−1.02) = −0.15 eV when O-poor.

##### Charge 0

VASP printed this energy after each step of the relaxation, in eV, and then these last iterations.

```
   1 F= -.14184434E+04 E0= -.14184430E+04  d E =-.748223E-03  mag=     0.9813
   1 F= -.14188294E+04 E0= -.14188292E+04  d E =-.141883E+04  mag=     0.9923
   2 F= -.14187168E+04 E0= -.14187167E+04  d E =-.141872E+04  mag=     0.9936
   3 F= -.14190923E+04 E0= -.14190921E+04  d E =-.141909E+04  mag=     0.9912
   4 F= -.14192149E+04 E0= -.14192147E+04  d E =-.141921E+04  mag=     0.9906
   5 F= -.14192141E+04 E0= -.14192139E+04  d E =-.141921E+04  mag=     0.9910
   6 F= -.14192325E+04 E0= -.14192323E+04  d E =-.141923E+04  mag=     0.9910
   7 F= -.14192305E+04 E0= -.14192303E+04  d E =-.141923E+04  mag=     0.9914
   8 F= -.14192392E+04 E0= -.14192390E+04  d E =-.141924E+04  mag=     0.9910
   9 F= -.14192370E+04 E0= -.14192368E+04  d E =-.141924E+04  mag=     0.9909
  10 F= -.14192405E+04 E0= -.14192403E+04  d E =-.141924E+04  mag=     0.9912
  11 F= -.14192395E+04 E0= -.14192393E+04  d E =-.141924E+04  mag=     0.9910
  12 F= -.14192407E+04 E0= -.14192406E+04  d E =-.141924E+04  mag=     0.9910
   1 F= -.14192404E+04 E0= -.14192402E+04  d E =-.364177E-03  mag=     0.9912

       N       E                     dE             d eps       ncg     rms          rms(c)
DAV:   1    -0.141926738845E+04   -0.14193E+04   -0.18406E+00  1312   0.294E+00    0.920E-01
DAV:   2    -0.141924919870E+04    0.18190E-01   -0.10814E-01  1344   0.787E-01    0.597E-01
DAV:   3    -0.141924076792E+04    0.84308E-02   -0.22958E-02  1416   0.468E-01    0.284E-01
DAV:   4    -0.141924055589E+04    0.21203E-03   -0.16151E-02  1496   0.320E-01    0.165E-01
DAV:   5    -0.141924040158E+04    0.15431E-03   -0.26203E-03  1480   0.133E-01    0.105E-01
DAV:   6    -0.141924037814E+04    0.23437E-04   -0.13185E-03  1320   0.859E-02
   1 F= -.14192404E+04 E0= -.14192402E+04  d E =-.364177E-03  mag=     0.9912

  free  energy   TOTEN  =     -1419.24037814 eV
  energy  without entropy=    -1419.24001397  energy(sigma->0) =    -1419.24019605
```

It started from PET-MAD's structure, with the bonds round one or two ions bent to hold the extra charge, slightly shaken. In 14 steps F fell by 0.80 eV, E0 ended at −1419.2402 eV, and the largest force ended at 0.032 eV/Å. The cell's moment is 0.99 μB. The relaxation and the second sampling of k took 29 min of wall time on 16 CPU cores.

Its atoms are H 1, O 2 to 55, As 56 to 73, Ag 74 to 79, Au 80 to 85 and Tl 86 to 91. These are the relaxed atoms nearest to the defect, and any others that moved far or hold much spin, with the moments that VASP found in their spheres.

| Atom | From the defect (Å) | Offset x, y, z (Å) | Moved (Å) | Moment (μB) |
|---|---|---|---|---|
| H1 (the defect's) | 0.00 | 0.00 0.00 0.00 |  | 0.00 |
| O44 | 0.99 | 0.98 0.00 0.17 | 0.22 | 0.01 |
| O45 | 2.20 | −1.52 1.60 0.07 | 0.06 | 0.01 |
| O34 | 2.21 | −1.52 −1.61 0.07 | 0.06 | 0.01 |
| As71 | 2.53 | 1.80 1.52 −0.93 | 0.13 | 0.02 |
| As70 | 2.54 | 1.80 −1.53 −0.93 | 0.13 | 0.02 |
| O48 | 2.58 | 0.32 1.65 −1.96 | 0.06 | 0.01 |
| O55 | 2.58 | 0.32 −1.66 −1.96 | 0.06 | 0.01 |
| Ag77 | 2.60 | 1.10 0.00 2.35 | 0.05 | 0.02 |
| O40 | 2.79 | 0.88 2.65 0.13 | 0.07 | 0.01 |
| O33 | 2.80 | 0.88 −2.65 0.14 | 0.06 | 0.01 |
| O47 | 2.97 | 2.37 0.00 −1.80 | 0.07 | 0.01 |
| As68 | 3.04 | −0.62 2.83 −0.92 | 0.05 | 0.01 |
| As63 | 3.04 | −0.61 −2.84 −0.91 | 0.05 | 0.01 |

VASP's levels round the last filled one were these, in eV.

```
 spin component 1
 k-point     1 :       0.2300   -0.2300    0.2500
  band No.  band energies     occupation
    308       3.6158      1.00000
    309       3.6434      1.00000
    310       3.7636      1.00000
    311       4.0843      1.00000
    312       4.2092      1.00000
    313       6.0630      0.99561
    314       6.7209      0.00000
    315       6.9212      0.00000
    316       7.0543      0.00000
    317       7.0923      0.00000
    318       7.2322      0.00000
    319       7.3054      0.00000
 spin component 2
 k-point     1 :       0.2300   -0.2300    0.2500
  band No.  band energies     occupation
    307       3.6146      1.00000
    308       3.6342      1.00000
    309       3.6657      1.00000
    310       3.7793      1.00000
    311       4.1094      1.00000
    312       4.2316      1.00000
    313       6.1371      0.00439
    314       6.7835      0.00000
    315       6.9652      0.00000
    316       7.0870      0.00000
    317       7.1520      0.00000
    318       7.2689      0.00000
```

The mean potential at the atoms differs from the perfect cell's so that −0.020 eV is added to each, and the perfect cell's highest filled level, 4.176 eV, is taken away. The shares are from VASP's projections on the atoms.

| Spin | Band | Level (eV) | Filling | Atoms spanned | Largest shares |
|---|---|---|---|---|---|
| up | 313 | 1.87 | 1.00 | 47.3 | Au81 7%, Au80 6%, Au82 4% |
| up | 314 | 2.53 | 0.00 | 51.8 | Au84 5%, Au81 5%, Au80 4% |
| down | 312 | 0.04 | 1.00 | 28.8 | Ag75 8%, Ag78 7%, Ag74 6% |
| down | 313 | 1.94 | 0.00 | 50 | Au81 6%, Au80 6%, Au82 4% |

The orbital that holds the electron, or part of it, spans 47.3 atoms and lies near the conduction band's edge, so the electron has gone to the band. From this start the defect doesn't localise that carrier, so this isn't counted as a charge state of its own. The carrier is taken as free, which leaves out any weaker binding.

##### Charge −1, started in void 1, away from the host's anions

VASP printed this energy after each step of the relaxation, in eV, and then these last iterations.

```
   1 F= -.14121370E+04 E0= -.14121370E+04  d E =-.336915E-32
   1 F= -.14126328E+04 E0= -.14126328E+04  d E =-.141263E+04
   2 F= -.14129161E+04 E0= -.14129161E+04  d E =-.141292E+04
   3 F= -.14131497E+04 E0= -.14131497E+04  d E =-.141315E+04
   4 F= -.14130787E+04 E0= -.14130787E+04  d E =-.141308E+04
   5 F= -.14132418E+04 E0= -.14132418E+04  d E =-.141324E+04
   6 F= -.14132881E+04 E0= -.14132881E+04  d E =-.141329E+04
   7 F= -.14132884E+04 E0= -.14132884E+04  d E =-.141329E+04
   8 F= -.14133090E+04 E0= -.14133090E+04  d E =-.141331E+04
   9 F= -.14133038E+04 E0= -.14133038E+04  d E =-.141330E+04
  10 F= -.14133132E+04 E0= -.14133132E+04  d E =-.141331E+04
  11 F= -.14133107E+04 E0= -.14133107E+04  d E =-.141331E+04
  12 F= -.14133142E+04 E0= -.14133142E+04  d E =-.141331E+04
   1 F= -.14133133E+04 E0= -.14133133E+04  d E =-.221856E-16

       N       E                     dE             d eps       ncg     rms          rms(c)
...
DAV:   2    -0.141333893303E+04    0.53658E-01   -0.29169E-01   664   0.143E+00    0.912E-01
DAV:   3    -0.141331503613E+04    0.23897E-01   -0.69480E-02   736   0.813E-01    0.432E-01
DAV:   4    -0.141331395297E+04    0.10832E-02   -0.45482E-02   728   0.549E-01    0.265E-01
DAV:   5    -0.141331347582E+04    0.47715E-03   -0.73399E-03   744   0.222E-01    0.175E-01
DAV:   6    -0.141331337786E+04    0.97966E-04   -0.46190E-03   680   0.163E-01    0.706E-02
DAV:   7    -0.141331330746E+04    0.70395E-04   -0.51225E-04   376   0.637E-02
   1 F= -.14133133E+04 E0= -.14133133E+04  d E =-.221856E-16

  free  energy   TOTEN  =     -1413.31330746 eV
  energy  without entropy=    -1413.31330746  energy(sigma->0) =    -1413.31330746
```

It has 2 electrons more than the nominal charges would give. It started from the perfect crystal's positions, slightly shaken. In 14 steps F fell by 1.18 eV, E0 ended at −1413.3133 eV, and the largest force ended at 0.061 eV/Å. Its electrons are even in number, and this run had no unpaired spins. The relaxation and the second sampling of k took 15 min of wall time on 16 CPU cores.

Its atoms are H 1, O 2 to 55, As 56 to 73, Ag 74 to 79, Au 80 to 85 and Tl 86 to 91. These are the relaxed atoms nearest to the defect, and any others that moved far.

| Atom | From the defect (Å) | Offset x, y, z (Å) | Moved (Å) |
|---|---|---|---|
| H1 (the defect's) | 0.00 | 0.00 0.00 0.00 |  |
| Ag76 | 1.81 | −0.99 −1.51 0.01 | 0.65 |
| Ag77 | 1.81 | 0.99 1.51 0.00 | 0.63 |
| O33 | 2.54 | 1.07 −0.57 −2.23 | 0.19 |
| O37 | 2.54 | −1.08 0.56 2.23 | 0.19 |
| O34 | 2.67 | −1.40 0.48 −2.22 | 0.08 |
| O36 | 2.67 | 1.39 −0.50 2.22 | 0.07 |
| Tl88 | 2.80 | −1.84 2.11 0.18 | 0.07 |
| Tl89 | 2.81 | 1.82 −2.13 −0.17 | 0.07 |
| O29 | 3.22 | 1.08 2.09 2.20 | 0.04 |
| O20 | 3.23 | −1.09 −2.10 −2.20 | 0.04 |
| O44 | 3.26 | 1.31 2.07 −2.15 | 0.08 |
| O5 | 3.28 | −1.32 −2.08 2.16 | 0.08 |
| As64 | 3.32 | 0.44 0.70 3.22 | 0.07 |

These pairs are much closer than any of their kind in the perfect crystal: Ag–Ag at 3.62 Å.

VASP's levels round the last filled one were these, in eV.

```
 k-point     1 :       0.2300   -0.2300    0.2500
  band No.  band energies     occupation
    308       3.5661      2.00000
    309       3.6149      2.00000
    310       3.7180      2.00000
    311       4.0560      2.00000
    312       4.1400      2.00000
    313       5.1353      2.00000
    314       6.2649      0.00000
    315       6.7906      0.00000
    316       7.0093      0.00000
    317       7.0822      0.00000
    318       7.1905      0.00000
    319       7.2679      0.00000
```

The mean potential at the atoms differs from the perfect cell's so that −0.016 eV is added to each, and the perfect cell's highest filled level, 4.176 eV, is taken away. The shares are from VASP's projections on the atoms.

| Band | Level (eV) | Filling | Atoms spanned | Largest shares |
|---|---|---|---|---|
| 313 | 0.94 | 1.00 | 7.1 | Ag77 24%, Ag76 24%, H1 13% |
| 314 | 2.07 | 0.00 | 49.9 | Au82 6%, Au81 5%, Au83 5% |

VASP's potentials at the atoms were these, in eV.

```
       1 -31.9074       2 -74.9823       3 -75.1917       4 -74.5309       5 -74.7271
       6 -75.1362       7 -74.6078       8 -75.0481       9 -74.5558      10 -75.2466
      11 -75.0222      12 -74.4779      13 -75.2295      14 -74.4741      15 -74.4349
      16 -74.5801      17 -74.5228      18 -74.5898      19 -74.5590      20 -74.6600
      21 -75.1587      22 -74.4353      23 -74.8650      24 -75.1921      25 -74.5138
      26 -74.8608      27 -74.5297      28 -75.1802      29 -74.6584      30 -74.4283
      31 -75.1669      32 -74.5054      33 -74.3673      34 -74.5147      35 -74.5150
      36 -74.5141      37 -74.3755      38 -75.0363      39 -75.2343      40 -74.4930
      41 -75.0566      42 -75.2462      43 -74.5516      44 -74.7287      45 -74.6030
      46 -75.1383      47 -74.9712      48 -74.5205      49 -75.1862      50 -74.5377
      51 -74.5630      52 -74.5828      53 -74.4773      54 -74.5703      55 -74.4386
      56 -56.5403      57 -56.5135      58 -56.6408      59 -56.6082      60 -56.5688
      61 -56.5643      62 -56.4858      63 -56.4924      64 -56.4927      65 -56.4840
      66 -56.5518      67 -56.5630      68 -56.6136      69 -56.6431      70 -56.5095
      71 -56.5378      72 -56.5579      73 -56.5512      74 -78.3418      75 -78.2793
      76 -77.7371      77 -77.7369      78 -78.2782      79 -78.3361      80 -73.5973
      81 -73.7339      82 -73.7358      83 -73.5927      84 -73.6580      85 -73.6576
      86 -89.3559      87 -89.4121      88 -89.2157      89 -89.2151      90 -89.4118
      91 -89.3565
```

The point-charge model gives +0.170 eV for the images. Beyond 4.79 Å the 52 far atoms' potentials differ from the model's by −0.029 V, with a scatter of 0.038 V. So E_corr = 0.170 − (−1)(−0.029) = +0.141 eV.

E_defect − E_perfect = −1413.3133 − (−1416.6984) = 3.385 eV.

With the second sampling of k the same atoms gave this.

```
   1 F= -.14133575E+04 E0= -.14133575E+04  d E =-.130200E-23
```

There the difference is −1413.3575 − (−1416.7814) = 3.424 eV. The error bar is √(0.039² + 0.038² + 0.002²), which is rounded to 0.06 eV.

Against the pure elements, with E_F = 0, E_f = 3.385 + (0.141) − (−3.410) + (−1)(3.884) = 3.05 ± 0.06 eV. It becomes 3.05 − (−1.46) = 4.51 eV when O-rich and 3.05 − (−1.02) = 4.08 eV when O-poor.

##### Charge −1, another start

VASP printed this energy after each step of the relaxation, in eV, and then these last iterations.

```
   1 F= -.14127263E+04 E0= -.14127263E+04  d E =-.186576E-29
   1 F= -.14127022E+04 E0= -.14127022E+04  d E =-.141270E+04
   2 F= -.14130133E+04 E0= -.14130133E+04  d E =-.141301E+04
   3 F= -.14129951E+04 E0= -.14129951E+04  d E =-.141300E+04
   4 F= -.14131163E+04 E0= -.14131163E+04  d E =-.141312E+04
   5 F= -.14130904E+04 E0= -.14130904E+04  d E =-.141309E+04
   6 F= -.14131385E+04 E0= -.14131385E+04  d E =-.141314E+04
   7 F= -.14131342E+04 E0= -.14131342E+04  d E =-.141313E+04
   8 F= -.14131421E+04 E0= -.14131421E+04  d E =-.141314E+04
   9 F= -.14131407E+04 E0= -.14131407E+04  d E =-.141314E+04
  10 F= -.14131426E+04 E0= -.14131426E+04  d E =-.141314E+04
   1 F= -.14131421E+04 E0= -.14131421E+04  d E =-.406626E-28

       N       E                     dE             d eps       ncg     rms          rms(c)
...
DAV:   2    -0.141315797175E+04    0.44339E-01   -0.30295E-01   680   0.171E+00    0.927E-01
DAV:   3    -0.141314550316E+04    0.12469E-01   -0.39081E-02   696   0.588E-01    0.509E-01
DAV:   4    -0.141314217342E+04    0.33297E-02   -0.32497E-02   872   0.522E-01    0.237E-01
DAV:   5    -0.141314224362E+04   -0.70199E-04   -0.76487E-03   768   0.207E-01    0.158E-01
DAV:   6    -0.141314208603E+04    0.15758E-03   -0.25186E-03   672   0.114E-01    0.652E-02
DAV:   7    -0.141314207635E+04    0.96861E-05   -0.20919E-04   376   0.467E-02
   1 F= -.14131421E+04 E0= -.14131421E+04  d E =-.406626E-28

  free  energy   TOTEN  =     -1413.14207635 eV
  energy  without entropy=    -1413.14207635  energy(sigma->0) =    -1413.14207635
```

It started from PET-MAD's structure, slightly shaken. In 12 steps F fell by 0.42 eV, E0 ended at −1413.1421 eV, and the largest force ended at 0.048 eV/Å. Its electrons are even in number, and this run had no unpaired spins. The relaxation and the second sampling of k took 15 min of wall time on 16 CPU cores.

Its atoms are H 1, O 2 to 55, As 56 to 73, Ag 74 to 79, Au 80 to 85 and Tl 86 to 91. These are the relaxed atoms nearest to the defect, and any others that moved far.

| Atom | From the defect (Å) | Offset x, y, z (Å) | Moved (Å) |
|---|---|---|---|
| H1 (the defect's) | 0.00 | 0.00 0.00 0.00 |  |
| O44 | 0.99 | 0.98 −0.01 0.16 | 0.23 |
| O45 | 2.18 | −1.51 1.57 0.11 | 0.07 |
| O34 | 2.22 | −1.52 −1.61 0.09 | 0.06 |
| As71 | 2.54 | 1.81 1.52 −0.94 | 0.16 |
| As70 | 2.55 | 1.81 −1.54 −0.94 | 0.16 |
| O48 | 2.58 | 0.31 1.65 −1.95 | 0.08 |
| O55 | 2.60 | 0.31 −1.68 −1.96 | 0.09 |
| Ag77 | 2.60 | 1.11 0.00 2.35 | 0.04 |
| O40 | 2.79 | 0.89 2.64 0.14 | 0.08 |
| O33 | 2.81 | 0.88 −2.67 0.14 | 0.08 |
| O47 | 2.98 | 2.36 −0.01 −1.82 | 0.08 |
| As68 | 3.02 | −0.62 2.83 −0.88 | 0.05 |
| As63 | 3.05 | −0.61 −2.85 −0.89 | 0.05 |

VASP's levels round the last filled one were these, in eV.

```
 k-point     1 :       0.2300   -0.2300    0.2500
  band No.  band energies     occupation
    308       3.6575      2.00000
    309       3.6810      2.00000
    310       3.7806      2.00000
    311       4.1196      2.00000
    312       4.2223      2.00000
    313       6.0578      2.00000
    314       6.7139      0.00000
    315       6.9328      0.00000
    316       7.0509      0.00000
    317       7.0691      0.00000
    318       7.2295      0.00000
    319       7.3058      0.00000
```

The mean potential at the atoms differs from the perfect cell's so that −0.045 eV is added to each, and the perfect cell's highest filled level, 4.176 eV, is taken away. The shares are from VASP's projections on the atoms.

| Band | Level (eV) | Filling | Atoms spanned | Largest shares |
|---|---|---|---|---|
| 313 | 1.84 | 1.00 | 42.3 | Au81 8%, Au80 7%, Au82 4% |
| 314 | 2.49 | 0.00 | 48.7 | Au81 6%, Au80 5%, Au84 5% |

The orbital that holds the electron, or part of it, spans 42.3 atoms and lies near the conduction band's edge, so the electron has gone to the band. Another start for this charge left no carrier in a band, and that one counts as the defect's own state. Its cell's energy is 0.17 eV lower than this.

##### Its transition levels

Its lowest states cross where E_F = (3.05 − (−1.17))/2 = 2.11 eV, from +1 to −1.

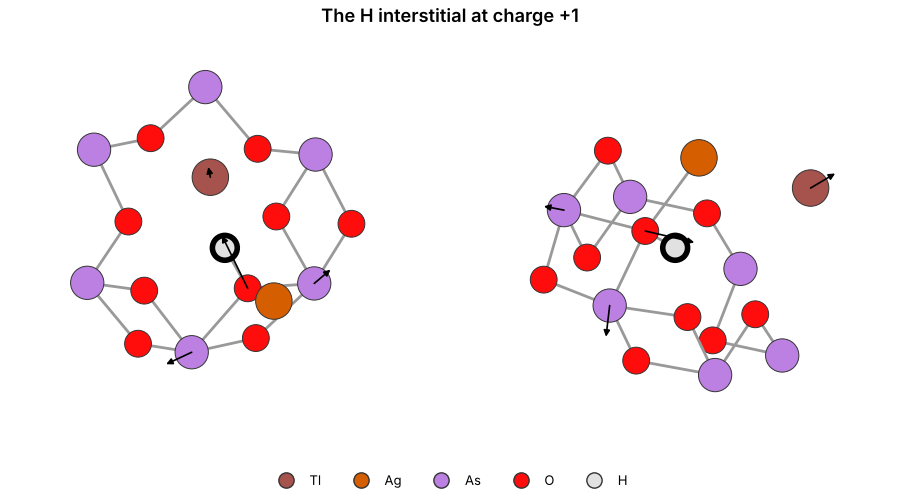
The relaxed atoms within 3.5 Å of the H interstitial at charge +1, in two views. The defect's own atom has a thick black ring. An arrow starts at an atom's new place and shows the move that brought it there, 6 times enlarged, where that is over 0.1 Å.

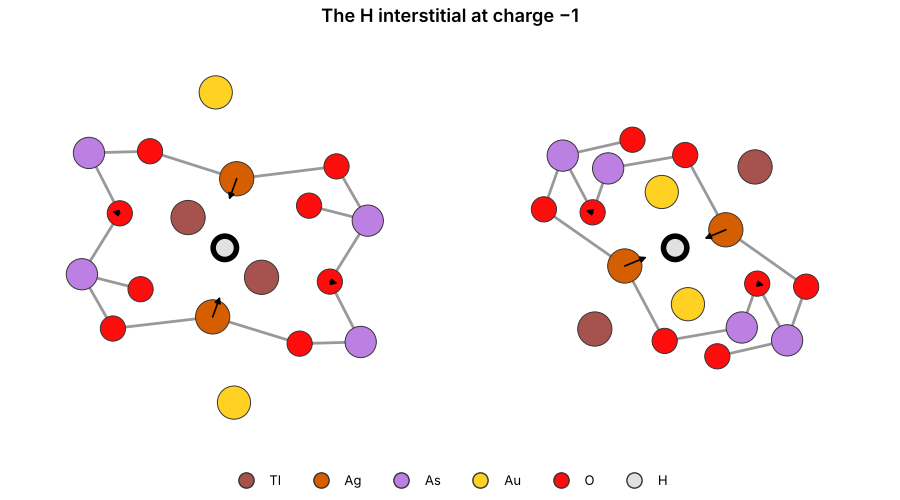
The relaxed atoms within 3.8 Å of the H interstitial at charge −1, in two views. The defect's own atom has a thick black ring. An arrow starts at an atom's new place and shows the move that brought it there, at true scale, where that is over 0.1 Å.

### All the dopants' energies

| Dopant | Charge | O-rich (eV) | O-poor (eV) | Error bar (eV) |
|---|---|---|---|---|
| Ba-on-Au substitute | +1 | −0.71 | −2.13 | 0.08 |
| Sr-on-Ag substitute | +1 | −0.63 | −1.41 | 0.06 |
| Si-on-As substitute | −1 | 1.69 | 2.32 | 0.03 |
| N-on-O substitute | 0 | 3.24 | 2.37 | 0.01 |
| N-on-O substitute | −1 | 3.97 | 3.10 | 0.03 |
| F-on-O substitute | +1 | 0.18 | −0.15 | 0.04 |
| Mo-on-As substitute | +1 | 0.79 | 0.55 | 0.05 |
| Mo-on-As substitute | 0 | 1.65 | 1.42 | 0.02 |
| Mo-on-As substitute | −1 | 3.86 | 3.62 | 0.03 |
| H interstitial | +1 | 0.29 | −0.15 | 0.05 |
| H interstitial | −1 | 4.51 | 4.08 | 0.06 |

These are for a Fermi level at the valence band's top. A value that stays negative at the crystal's own Fermi level means that the dopant would alloy with it, or form a compound that wasn't counted.

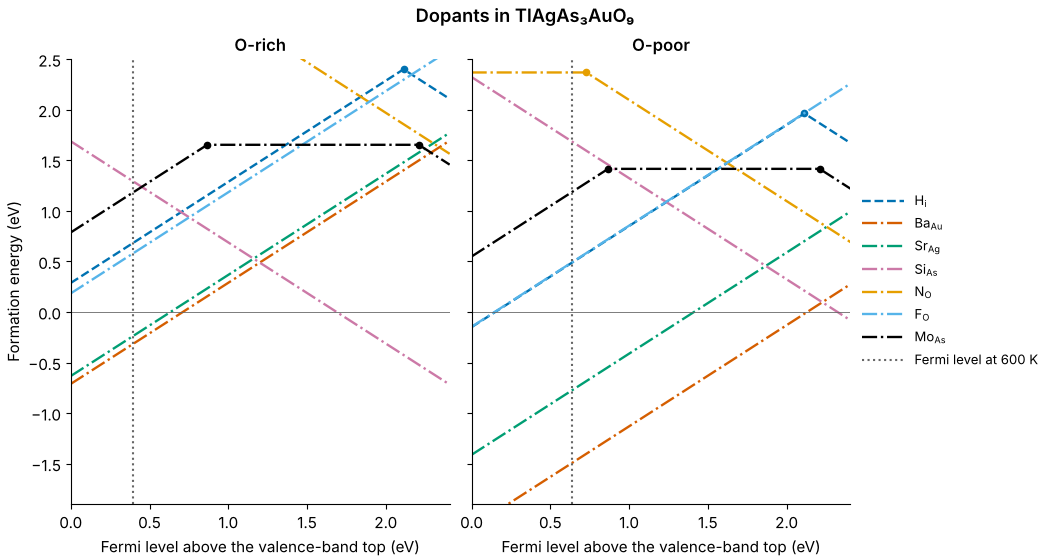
Each dopant's formation energy against the Fermi level, in the lowest of the charge states that gave an energy, under O-rich and O-poor conditions. A line's slope is the charge, and a dot is a transition level. Each dopant is as rich as its element and the binaries that were calculated allow, and its subscript is the site that it takes, or i between the sites. The dotted line is the Fermi level at which the undoped crystal is neutral at 600 K. Lines above 2.5 eV or below −1.9 eV are cut off.

| Dopant | Transition levels (eV above the valence band's top) |
|---|---|
| Ba-on-Au substitute | +1 throughout, of the charges tried |
| Sr-on-Ag substitute | +1 throughout, of the charges tried |
| Si-on-As substitute | −1 throughout, of the charges tried |
| N-on-O substitute | (0/−1) at 0.73 ± 0.03 |
| F-on-O substitute | +1 throughout, of the charges tried |
| Mo-on-As substitute | (+1/0) at 0.87 ± 0.03; (0/−1) at 2.21 ± 0.03 |
| H interstitial | (+1/−1) at 2.11 ± 0.04 |

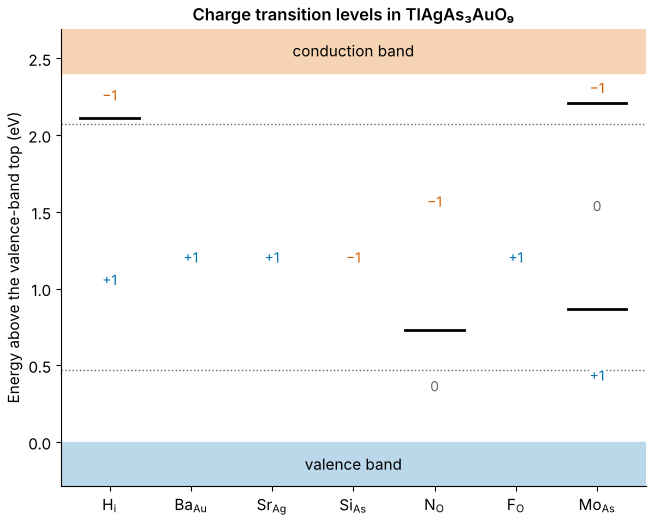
Each dopant's transition levels in the gap, as black bars, with the charge that it takes for a Fermi level between them. Only some charges were tried, so a level can be missing, most of all for a dear defect. One without a bar keeps one of those charges across the gap, and a range too narrow for a label has none. The band edges are HSE06's, and the dotted lines are those of r²SCAN+rVV10.

### What doping would give

For each dopant the neutrality of the crystal was solved again, with 1.0×10¹⁸ of its atoms per cm³ put in whether or not they would dissolve. The native defects reach equilibrium with them at 600 K, and all are then frozen and cooled to 300 K. Where native defects are cheap they take up a dopant's charge, and the carriers stay near the undoped crystal's, which has 3.3×10¹⁶ holes and under 1 electrons per cm³ when O-rich and 3.2×10¹⁴ holes and under 1 electrons per cm³ when O-poor.

| Dopant | Condition | Fermi level at 600 K (eV) | Commonest native defect (cm⁻³) | Fermi level at 300 K (eV) | Free holes (cm⁻³) | Free electrons (cm⁻³) | Self-trapped carriers (cm⁻³) | The sought free carrier, middle 68% of 150 draws from the error bars |
|---|---|---|---|---|---|---|---|---|
| Ba-on-Au substitute | O-rich | 0.41 | Ag-on-Tl antisite, 5.1×10²¹ | 0.18 | 2.5×10¹⁶ | under 1 | under 1 | electrons, under 1 |
| Ba-on-Au substitute | O-poor | 0.65 | Ag-on-Au antisite, 4.8×10²¹ | 0.30 | 2.4×10¹⁴ | under 1 | under 1 | electrons, under 1 |
| Sr-on-Ag substitute | O-rich | 0.41 | Ag-on-Tl antisite, 5.1×10²¹ | 0.18 | 2.5×10¹⁶ | under 1 | under 1 | electrons, under 1 |
| Sr-on-Ag substitute | O-poor | 0.65 | Ag-on-Au antisite, 4.8×10²¹ | 0.30 | 2.4×10¹⁴ | under 1 | under 1 | electrons, under 1 |
| Si-on-As substitute | O-rich | 0.38 | Ag-on-Tl antisite, 5.1×10²¹ | 0.17 | 4.2×10¹⁶ | under 1 | under 1 | holes, 3.0×10¹⁶ to 6.0×10¹⁶ |
| Si-on-As substitute | O-poor | 0.62 | Ag-on-Au antisite, 4.8×10²¹ | 0.28 | 4.3×10¹⁴ | under 1 | under 1 | holes, 2.9×10¹⁴ to 6.9×10¹⁴ |
| N-on-O substitute | O-rich | 0.40 | Ag-on-Tl antisite, 5.1×10²¹ | 0.17 | 3.1×10¹⁶ | under 1 | under 1 | holes, 2.1×10¹⁶ to 4.7×10¹⁶ |
| N-on-O substitute | O-poor | 0.63 | Ag-on-Au antisite, 4.8×10²¹ | 0.68 | 9.0×10⁷ | under 1 | under 1 | holes, 4.8×10⁷ to 1.7×10⁸ |
| F-on-O substitute | O-rich | 0.41 | Ag-on-Tl antisite, 5.1×10²¹ | 0.18 | 2.5×10¹⁶ | under 1 | under 1 | electrons, under 1 |
| F-on-O substitute | O-poor | 0.65 | Ag-on-Au antisite, 4.8×10²¹ | 0.30 | 2.4×10¹⁴ | under 1 | under 1 | electrons, under 1 |
| Mo-on-As substitute | O-rich | 0.41 | Ag-on-Tl antisite, 5.1×10²¹ | 0.18 | 2.5×10¹⁶ | under 1 | under 1 | electrons, under 1 |
| Mo-on-As substitute | O-poor | 0.65 | Ag-on-Au antisite, 4.8×10²¹ | 0.76 | 4.5×10⁶ | under 1 | under 1 | electrons, under 1 |
| H interstitial | O-rich | 0.41 | Ag-on-Tl antisite, 5.1×10²¹ | 0.18 | 2.5×10¹⁶ | under 1 | under 1 | electrons, under 1 |
| H interstitial | O-poor | 0.65 | Ag-on-Au antisite, 4.8×10²¹ | 0.30 | 2.4×10¹⁴ | under 1 | under 1 | electrons, under 1 |

### Limits

Each dopant was tried on one site, from one start for each charge, or from two spin states for a second carrier on an anion or in a d shell, and all of hydrogen's charges started from its neutral structure, and −1 was also started in the void furthest from the anions, where it may have bonded to a cation. One that would rather sit elsewhere, or pair with a native defect, could compensate itself, and that wasn't tested. The error bars leave out the cell's size and the functional.

